# Simulated properties of Ti2Sn3S7O28, polymorph F1 (part 4 of 4)

The nominal charges in Ti2Sn3S7O28 are Ti +4, Sn +2, S +6 and O -2. A structure search gave the polymorphs and their orderings their names. “The learned potential” is the interatomic potential of that search. PET-MAD and PET-OMat are open learned potentials, and are named wherever they're used. These logs supplement a report on the compound, whose other calculations supply the inputs that aren't derived here.

F1-1, one ordering of polymorph F1, as relaxed in r²SCAN+rVV10 with no U, in fractional coordinates:
P1; a 4.930, b 9.474, c 12.263, α 104.1, β 95.9, γ 94.8
Ti 0.515 0.470 0.739
Ti 0.125 0.633 0.410
Sn 0.358 0.546 0.145
Sn 0.139 0.199 0.488
Sn 0.751 0.008 0.888
S 0.623 0.826 0.360
S 0.311 0.280 0.923
S 0.055 0.680 0.695
S 0.704 0.144 0.660
S 0.842 0.651 0.008
S 0.590 0.409 0.358
S 0.154 0.031 0.163
O 0.584 0.238 0.946
O 0.153 0.681 0.585
O 0.722 0.974 0.367
O 0.371 0.813 0.416
O 0.988 0.823 0.752
O 0.113 0.152 0.868
O 0.700 0.544 0.064
O 0.503 0.261 0.361
O 0.515 0.124 0.555
O 0.599 0.043 0.724
O 0.880 0.451 0.410
O 0.766 0.796 0.045
O 0.284 0.638 0.767
O 0.825 0.752 0.419
O 0.311 0.388 0.854
O 0.810 0.567 0.670
O 0.207 0.351 0.033
O 0.568 0.744 0.239
O 0.566 0.421 0.239
O 0.978 0.112 0.630
O 0.146 0.652 0.043
O 0.430 0.517 0.427
O 0.789 0.589 0.886
O 0.727 0.298 0.730
O 0.306 0.388 0.618
O 0.102 0.576 0.262
O 0.943 0.128 0.172
O 0.281 0.008 0.060
Ti has 6 O at 1.69–2.15 Å; Sn has 3 to 6 O at 1.99–2.56 Å (uncounted ones from 2.61); S has 2 or 4 O at 1.42–1.52 Å.
By those neighbours, no two Ti share an anion; no two Sn share an anion; no two S share an anion. All the bonds between cations and anions together form isolated groups and a three-dimensional network.

A calculation below may use another cell or other axes, or relax the structure again.

## Native point defects in polymorph F1 of Ti₂Sn₃S₇O₂₈

### The set-up

The host is state F1-1, which belongs to polymorph F1. Its space group is P1, with 40 atoms in its smallest cell. Only one of the polymorph's orderings was used, and it stands for orderings with 59% of the weight at 300 K.

Each defect is put in a supercell of 80 atoms, whose edges are 9.86, 10.31 and 12.26 Å and whose angles are 105.8°, 95.9° and 66.3°. A defect lies 9.86 Å from its nearest image. The supercell's vectors are the rows (2, 0, 0), (1, 1, 0) and (0, 0, 1) in the small cell's. The cell is held at the perfect crystal's size and shape, as suits a dilute defect, and all the atoms move, with no symmetry imposed.

The energies are from VASP in r²SCAN+rVV10, with plane waves to 420 eV and lighter PAW datasets than the crystal's own relaxation had, as is usual for supercells. The supercell has one k-point, (0.230, 0.312, 0.333), chosen so that the waves of the shortest lattice vectors are small there, which is meant to average a defect level's dispersion. A second point, (0.188, 0.437, −0.125), is used to measure the error of that choice. VASP's output for the small cell, with these settings, ended as follows.

```
       N       E                     dE             d eps       ncg     rms          rms(c)
...
DAV:   2    -0.383279489988E+03    0.11753E+00   -0.11608E+00  7900   0.567E+00    0.371E+00
DAV:   3    -0.383215128572E+03    0.64361E-01   -0.19245E-01  7720   0.240E+00    0.199E+00
DAV:   4    -0.383216805515E+03   -0.16769E-02   -0.66442E-02  8150   0.960E-01    0.849E-01
DAV:   5    -0.383216758629E+03    0.46886E-04   -0.10526E-02  8140   0.475E-01    0.559E-01
DAV:   6    -0.383216352507E+03    0.40612E-03   -0.22562E-03  8090   0.241E-01    0.437E-01
DAV:   7    -0.383216228980E+03    0.12353E-03   -0.66982E-04  8270   0.145E-01    0.207E-01
DAV:   8    -0.383216139699E+03    0.89281E-04   -0.33319E-04  8060   0.812E-02    0.409E-02
DAV:   9    -0.383216141722E+03   -0.20222E-05   -0.11298E-04  6730   0.397E-02
   1 F= -.38321614E+03 E0= -.38321614E+03  d E =-.305450E-45

  free  energy   TOTEN  =      -383.21614172 eV
  energy  without entropy=     -383.21614172  energy(sigma->0) =     -383.21614172
```

The perfect supercell's runs took 16 min of wall time on 16 CPU cores. VASP's last iterations for it, and its energy in eV, were these.

```
       N       E                     dE             d eps       ncg     rms          rms(c)
DAV:   1    -0.766444618899E+03   -0.76644E+03   -0.27697E-03   656   0.206E-01    0.108E-01
DAV:   2    -0.766444433225E+03    0.18567E-03   -0.20381E-03   660   0.140E-01    0.641E-02
DAV:   3    -0.766444368887E+03    0.64338E-04   -0.32291E-04   356   0.613E-02    0.264E-02
DAV:   4    -0.766444373425E+03   -0.45375E-05   -0.14412E-04   284   0.375E-02
   1 F= -.76644437E+03 E0= -.76644437E+03  d E =-.538411E-16

  free  energy   TOTEN  =      -766.44437342 eV
  energy  without entropy=     -766.44437342  energy(sigma->0) =     -766.44437342
```

With the second sampling of k, which measures the error of the first, it gave this.

```
   1 F= -.76641525E+03 E0= -.76641525E+03  d E =-.222090E-15
```

Its levels round the gap, in eV, were these.

```
 k-point     1 :       0.2300    0.3120    0.3330
  band No.  band energies     occupation
    267       0.4994      2.00000
    268       0.5359      2.00000
    269       1.1207      2.00000
    270       1.1389      2.00000
    271       1.4601      2.00000
    272       1.5864      2.00000
    273       3.8210      0.00000
    274       3.9539      0.00000
    275       4.1413      0.00000
    276       4.2606      0.00000
    277       4.2615      0.00000
    278       4.2818      0.00000
```

It printed this electrostatic potential at each atom, as an electron's energy in eV. Its atoms are O 1 to 56, S 57 to 70, Ti 71 to 74 and Sn 75 to 80.

```
       1 -76.7286       2 -76.8303       3 -76.5849       4 -77.4056       5 -76.3888
       6 -77.0208       7 -77.3849       8 -76.9126       9 -76.8088      10 -76.9114
      11 -77.4836      12 -76.3404      13 -76.8694      14 -77.5338      15 -77.0907
      16 -76.9365      17 -77.4607      18 -77.4929      19 -77.6141      20 -76.6639
      21 -77.3540      22 -77.5627      23 -76.7973      24 -77.0030      25 -76.0915
      26 -76.5346      27 -77.1430      28 -77.1998      29 -76.7281      30 -76.8299
      31 -76.5783      32 -77.4062      33 -76.3923      34 -77.0264      35 -77.3815
      36 -76.9165      37 -76.8243      38 -76.9079      39 -77.4866      40 -76.3390
      41 -76.8693      42 -77.5336      43 -77.0924      44 -76.9358      45 -77.4615
      46 -77.4925      47 -77.6126      48 -76.6584      49 -77.3537      50 -77.5642
      51 -76.7949      52 -77.0079      53 -76.1010      54 -76.5369      55 -77.1440
      56 -77.1998      57 -96.9689      58 -96.9076      59 -96.6067      60 -96.6470
      61 -96.7366      62 -97.1525      63 -94.9361      64 -96.9667      65 -96.9096
      66 -96.6056      67 -96.6493      68 -96.7351      69 -97.1543      70 -94.9355
      71 -60.4128      72 -60.9424      73 -60.4159      74 -60.9433      75-110.6659
      76-108.9696      77-109.4379      78-110.6651      79-108.9677      80-109.4395
```

With these settings the largest force in the small cell was 0.608 eV/Å, so its atoms were relaxed again, which left 0.019 eV/Å on a 5×3×2 mesh. All the work on the small cell took 25 min of wall time on 60 CPU cores. The perfect supercell's energy is −766.4444 eV, or −9.5806 eV per atom, against −383.2161/40 = −9.5804 from the small cell on that mesh. Defects are compared with the perfect supercell, and the second sampling shows how much of that difference cancels.

A defect's formation energy is

E_f = E_defect − E_perfect + E_corr − Σ n_i μ_i + q (E_v + E_F),

where n_i atoms of element i are added from a reservoir at the chemical potential μ_i, q is the defect's charge, E_v is the top of the valence band, E_F is the Fermi level above it, and E_corr removes what the charge owes to the cell's finite size. The sections that follow find each term.

### The band edges and the screening

These are the small cell's levels, in eV, at the k-points that hold the valence band's top and the conduction band's bottom.

```
 k-point    12 :       0.0000    0.3333    0.5000
  band No.  band energies     occupation
    133       0.4802      2.00000
    134       0.5844      2.00000
    135       1.1582      2.00000
    136       1.6033      2.00000
    137       3.7715      0.00000
    138       4.2527      0.00000
    139       4.2721      0.00000

 k-point     2 :       0.0000    0.3333    0.0000
  band No.  band energies     occupation
    134       0.5818      2.00000
    135       1.1649      2.00000
    136       1.6012      2.00000
    137       3.7700      0.00000
    138       4.2546      0.00000
    139       4.2764      0.00000
    140       4.3063      0.00000
```

In the small cell the valence band's top is at 1.603 eV and the conduction band's bottom at 3.770 eV, from the cell's mean electrostatic potential. That is a gap of 2.17 eV, against 2.26 eV with the fuller PAW datasets and cutoff of the crystal's own relaxation.

A semilocal gap is too narrow, and it's mostly the edges that are wrong, while a localised level stays nearly put against the mean potential. So the edges were also calculated in HSE06, at the same geometry, and both functionals were given the same 2×1×1 mesh. Together the two took 4 min of wall time on 60 CPU cores.

r²SCAN+rVV10 gave these levels at the two edges.

```
 k-point     1 :       0.0000    0.0000    0.0000
  band No.  band energies     occupation
    133       0.4812      2.00000
    134       0.5370      2.00000
    135       1.1020      2.00000
    136       1.5770      2.00000
    137       3.7649      0.00000
    138       4.2482      0.00000
    139       4.2712      0.00000
    140       4.3042      0.00000
```

HSE06 gave these levels at the two edges.

```
 k-point     1 :       0.0000    0.0000    0.0000
  band No.  band energies     occupation
    133      -0.3284      2.00000
    134      -0.2591      2.00000
    135       0.6072      2.00000
    136       1.1538      2.00000
    137       4.2388      0.00000
    138       4.6783      0.00000
    139       4.7533      0.00000
    140       4.8143      0.00000
```

| Edge on that mesh | r²SCAN+rVV10 (eV) | HSE06 (eV) | Shift (eV) |
|---|---|---|---|
| Valence top | 1.577 | 1.154 | −0.423 |
| Conduction bottom | 3.765 | 4.239 | +0.474 |

With those shifts E_v = 1.603 + (−0.423) = 1.180 eV, and the gap is 3.770 + (0.474) − (1.180) = 3.06 eV. All Fermi levels and transition levels below are measured from this E_v. The defects' own energies stay those of r²SCAN+rVV10. Spin–orbit coupling is left out.

In the supercell the conduction bottom is a level on one or two Ti ions. So the electrons that are called free below sit on such ions and would hop between them, and a band's count of states is only a rough guide to their number.

A charged defect is screened by both the electrons and the relaxed ions, so its correction needs the static permittivity.

The tensor is the one that DFT gave for this polymorph's dielectric response, and its principal values are 8.6, 9.1 and 12.8.

| Static permittivity | x | y | z |
|---|---|---|---|
| x | 11.11 | −1.34 | −1.27 |
| y | −1.34 | 9.93 | 1.00 |
| z | −1.27 | 1.00 | 9.42 |

### The chemical potentials

The potentials must add up to the crystal's energy, and mustn't be so high that another phase would grow instead. From the competing phases that the structure search had relaxed in its learned potential, those that bound this region were picked, with the pure elements, and calculated with the supercells' settings. Each takes the form that that potential puts lowest at 0 K, or a nearly equal one, so molecular elements are solids or lone molecules with no thermal energy. A phase whose cell had already been relaxed in DFT, for the crystal's stability, keeps that cell, and only its atoms move.

VASP's last line for each phase is this, with the cell that it's for.

```
O64S16Sn8       1 F= -.82030138E+03 E0= -.82030138E+03  d E =-.238408E-40
S2O4            1 F= -.45179920E+02 E0= -.45179920E+02  d E =-.178966E-33
Sn2O4           1 F= -.83340218E+02 E0= -.83340218E+02  d E =-.624533E-23
O20S4Ti4        1 F= -.26043889E+03 E0= -.26043889E+03  d E =-.191965E-51
Ti2             1 F= -.25395693E+02 E0= -.25391303E+02  d E =-.878019E-02
S32             1 F= -.25209725E+03 E0= -.25209725E+03  d E =-.267840E-29
O2              1 F= -.11352063E+02 E0= -.11352063E+02  d E =-.307837E-23  mag=     2.0000
Sn2             1 F= -.48676828E+02 E0= -.48676575E+02  d E =-.505333E-03
```

A phase's energy is its E0 over its atoms, and its formation energy is that less the pure elements' in the same proportions. For the crystal that is −9.5804 − (0.0500 × (−12.6957) + 0.0750 × (−24.3383) + 0.1750 × (−7.8780) + 0.7000 × (−5.6760)) = −1.768 eV per atom.

| Phase | Space group | Energy (eV/atom) | Formation energy (eV/atom) | In the learned potential | Source | Wall time |
|---|---|---|---|---|---|---|
| SnS₂O₈ | Pbca | −9.3216 | −1.549 | −1.518 | DFT | 93 min on 60 CPU cores, with the cell held |
| SO₂ | Aea2 | −7.5300 | −1.120 | −1.134 | DFT | 3 min on 16 CPU cores, with the cell's relaxation |
| SnO₂ | P4_2/mnm | −13.8900 | −1.993 | −1.961 | DFT | 2 min on 16 CPU cores, with the cell's relaxation |
| TiSO₅ | C2/c | −9.3014 | −2.308 | −2.221 | DFT | 17 min on 60 CPU cores, with the cell held |
| Ti | P6_3/mmc | −12.6957 | 0.000 | 0.000 | DFT | 56 s on 16 CPU cores, with the cell's relaxation |
| S | Fddd | −7.8780 | 0.000 | 0.000 | DFT | 8 min on 60 CPU cores, with the cell's relaxation |
| O | a lone molecule | −5.6760 | 0.000 | 0.000 | DFT | 9 min on 16 CPU cores, with the cell held |
| Sn | Fd-3m | −24.3383 | 0.000 | 0.000 | DFT | 2 min on 16 CPU cores, with the cell's relaxation |
| Ti₂Sn₃S₇O₂₈ | P1 | −9.5804 | −1.768 |  | DFT |  |

With these settings the crystal lies 41 meV per atom above a mixture of SnS₂O₈, SnO₂, TiSO₅ and S, so no chemical potentials make it stable. A choice has to be made, and the one made here is to raise every other phase by those 41 meV per atom. The crystal then just touches that mixture, and the potentials can move only as far as the mixture's own can. This describes a metastable crystal that is kept from splitting, and a potential can exceed its pure element's by that much.

Writing Δμ for a potential less the pure element's, the crystal requires 0.0500 Δμ(Ti) + 0.0750 Δμ(Sn) + 0.1750 Δμ(S) + 0.7000 Δμ(O) = −1.768 eV. The region's corners are these, in eV.

| Δμ(Ti) | Δμ(Sn) | Δμ(S) | Δμ(O) | Phases that it touches |
|---|---|---|---|---|
| −6.90 | −2.26 | 0.04 | −1.80 | SnS₂O₈, SnO₂, TiSO₅, S |

So the neighbouring phases leave the potentials no room, and there is only one condition, fixed by those rival phases.

### Choosing each defect's site

The small cell has 40 distinct sites, and the widest corners of the atoms' Voronoi cells give 8 distinct voids. Its vectors are (4.930, 0.003, 0.008), (−0.794, 9.440, −0.016) and (−1.270, −3.084, 11.801) Å.

| Site | Fractional coordinates | In the small cell | Nearest atom (Å) |
|---|---|---|---|
| Ti1 | 0.515 0.470 0.739 | 1 |  |
| Ti2 | 0.125 0.633 0.410 | 1 |  |
| Sn1 | 0.358 0.546 0.145 | 1 |  |
| Sn2 | 0.139 0.199 0.488 | 1 |  |
| Sn3 | 0.751 0.008 0.888 | 1 |  |
| S1 | 0.623 0.826 0.360 | 1 |  |
| S2 | 0.311 0.280 0.923 | 1 |  |
| S3 | 0.055 0.680 0.695 | 1 |  |
| S4 | 0.704 0.144 0.660 | 1 |  |
| S5 | 0.842 0.651 0.008 | 1 |  |
| S6 | 0.590 0.409 0.358 | 1 |  |
| S7 | 0.154 0.031 0.163 | 1 |  |
| O1 | 0.584 0.238 0.946 | 1 |  |
| O2 | 0.153 0.681 0.585 | 1 |  |
| O3 | 0.722 0.974 0.367 | 1 |  |
| O4 | 0.371 0.813 0.416 | 1 |  |
| O5 | 0.988 0.823 0.752 | 1 |  |
| O6 | 0.113 0.152 0.868 | 1 |  |
| O7 | 0.700 0.544 0.064 | 1 |  |
| O8 | 0.503 0.261 0.361 | 1 |  |
| O9 | 0.515 0.124 0.555 | 1 |  |
| O10 | 0.599 0.043 0.724 | 1 |  |
| O11 | 0.880 0.451 0.410 | 1 |  |
| O12 | 0.766 0.796 0.045 | 1 |  |
| O13 | 0.284 0.638 0.767 | 1 |  |
| O14 | 0.825 0.752 0.419 | 1 |  |
| O15 | 0.311 0.388 0.854 | 1 |  |
| O16 | 0.810 0.567 0.670 | 1 |  |
| O17 | 0.207 0.351 0.033 | 1 |  |
| O18 | 0.568 0.744 0.239 | 1 |  |
| O19 | 0.566 0.421 0.239 | 1 |  |
| O20 | 0.978 0.112 0.630 | 1 |  |
| O21 | 0.146 0.652 0.043 | 1 |  |
| O22 | 0.430 0.517 0.427 | 1 |  |
| O23 | 0.789 0.589 0.886 | 1 |  |
| O24 | 0.727 0.298 0.730 | 1 |  |
| O25 | 0.306 0.388 0.618 | 1 |  |
| O26 | 0.102 0.576 0.262 | 1 |  |
| O27 | 0.943 0.128 0.172 | 1 |  |
| O28 | 0.281 0.008 0.060 | 1 |  |
| void 1 | 0.057 0.829 0.252 | 1 | 2.46 |
| void 2 | 0.620 0.801 0.597 | 1 | 2.45 |
| void 3 | 0.185 0.994 0.344 | 1 | 2.33 |
| void 4 | 0.787 0.334 0.550 | 1 | 2.32 |
| void 5 | 0.428 0.837 0.917 | 1 | 2.3 |
| void 6 | 0.244 0.924 0.588 | 1 | 2.29 |
| void 7 | 0.173 0.797 0.922 | 1 | 2.26 |
| void 8 | 0.144 0.347 0.279 | 1 | 2.26 |

Every vacancy, interstitial and antisite was first relaxed, shaken and neutral, in the potential PET-MAD, with the far atoms held, and the lowest site of each kind went on to DFT. Cations and anions were put on one another's sites only where their electronegativities are close. Such a potential knows no charge states, so a charged defect may prefer another site. The table gives the energy that it returned for each, in eV, with a star where the relaxation hadn't ended. The perfect supercell's was −565.653.

| Defect | Sites | Chosen |
|---|---|---|
| Ti vacancy | Ti1 −545.813*; Ti2 −545.901* | Ti2 |
| Ti interstitial | void 1 −573.298; void 2 −573.092; void 3 −574.208*; void 4 −574.152; void 5 −574.376; void 6 −574.464; void 7 −574.385; void 8 −573.917 | void 6 |
| Ti-on-Sn antisite | Sn1 −573.512; Sn2 −571.777; Sn3 −571.071* | Sn1 |
| Ti-on-S antisite | S1 −572.632; S2 −571.553*; S3 −570.912; S4 −570.125; S5 −571.313*; S6 −572.215; S7 −571.808* | S1 |
| Sn vacancy | Sn1 −552.300*; Sn2 −555.999; Sn3 −556.111 | Sn3 |
| Sn interstitial | void 1 −569.033*; void 2 −569.207; void 3 −569.030*; void 4 −568.502; void 5 −569.593; void 6 −569.497; void 7 −569.596; void 8 −569.503* | void 7 |
| Sn-on-Ti antisite | Ti1 −557.187; Ti2 −557.448 | Ti2 |
| Sn-on-S antisite | S1 −564.155; S2 −563.073*; S3 −562.657*; S4 −562.148*; S5 −562.782*; S6 −563.694; S7 −563.299* | S1 |
| S vacancy | S1 −552.816*; S2 −551.673; S3 −551.718; S4 −552.012; S5 −543.900*; S6 −552.959*; S7 −556.367* | S7 |
| S interstitial | void 1 −568.515; void 2 −566.823; void 3 −568.512; void 4 −566.089; void 5 −567.698*; void 6 −567.146; void 7 −567.458; void 8 −567.782 | void 1 |
| S-on-Ti antisite | Ti1 −553.637; Ti2 −553.130 | Ti1 |
| S-on-Sn antisite | Sn1 −561.131; Sn2 −562.452; Sn3 −561.252 | Sn2 |
| O vacancy | O1 −557.607; O2 −556.936; O3 −558.122; O4 −556.900; O5 −557.615; O6 −557.292; O7 −556.873; O8 −557.830; O9 −557.490; O10 −557.371; O11 −557.141; O12 −557.873; O13 −556.885; O14 −557.037; O15 −556.996; O16 −556.784; O17 −556.851; O18 −557.275; O19 −557.001; O20 −557.421; O21 −556.939; O22 −557.044; O23 −557.267; O24 −556.837; O25 −556.896; O26 −556.721; O27 −556.412; O28 −556.341 | O3 |
| O interstitial | void 1 −572.506; void 2 −568.880; void 3 −570.466*; void 4 −569.833*; void 5 −570.074; void 6 −569.162; void 7 −569.040; void 8 −569.561 | void 1 |

Together these 96 relaxations took 6 min of wall time on 60 CPU cores.

### How a charged supercell is read

A charged supercell has a neutralising background, and its charge meets its own images. The correction is that of Kumagai and Oba: the energy of a point charge's lattice in the permittivity above is taken away, and so is q times the constant by which the potential at the far atoms differs from that point charge's. The scatter about that constant, to which strain, shifted layers and any carrier held far from the defect also add, goes into the error bar. One thing is added to their method. A host atom whose potential misses the far atoms' median by over 1.5 V, and five times their median miss, has usually changed its charge or its bonds. So it and its nearest neighbours aren't counted among the far atoms.

Each defect's orbitals are measured from the perfect supercell's highest filled level, 1.586 eV, after aligning the two cells' mean potentials. Those well inside its gap, which ends at 2.24 eV on this scale, are listed, with the last filled and first empty ones. That highest level isn't E_v, since the supercell's one k-point misses the true band edges. In the same functional those lie at 0.02 and 2.18 eV on this scale. Atoms are numbered as in each supercell.

An orbital spans 1/Σw² atoms, where w are its shares in the atoms' spheres. The perfect supercell's highest filled and lowest empty orbitals span 7.8 and 2.4. A carrier counts as gone to a band if its orbital spans over 40% as many atoms as that band's, and lies no more than 0.35 eV into the gap from it. If the orbital closely resembles the band's own, twice that depth is allowed. An orbital that spans at most 12 atoms, and is centred within 3.2 Å of the defect, always counts as the defect's own. So does one that is mostly on a single ion, or whose band's edge is itself a level of single ions.

### The defects, one by one

Each energy's error bar adds these in quadrature, in this order: its change with the second sampling of k, the charge times the scatter of the far atoms' potentials, and the energy that the optimiser still expected to gain, or that of the last three steps where a large force was left. The sum goes up to the next 0.01 eV, unless it's within 0.003 eV of the one below, and is never under 0.01 eV. In VASP's lines F is the free energy and E0 the energy without smearing, which is the one used, and the count of steps starts again whenever the program did. Each defect's first charges were guessed from its ions' nominal charges or valence electrons, and go up to three steps towards neutral or just past it. The cheaper defects at least got a further charge where the last had a half-filled level or lost a carrier to a band, and some a second start where two charges had relaxed to different structures. Where a cation can lose or gain a lone pair, a charge two away from the nominal one was also started that way, though its carriers may have ended elsewhere, as its orbitals show. A transition level's error bar is found in the same way, from the difference of its two states' changes with k and from their other parts, over the change of charge.

The nominal charges, +4 for Ti, +2 for Sn, +6 for S and −2 for O, balance the formula and choose the charges and dopants that are tried. They needn't be the ions' real ones.

#### The Ti vacancy, on site Ti2

##### Charge 0

VASP printed this energy after each step of the relaxation, in eV, and then these last iterations.

```
   1 F= -.73947751E+03 E0= -.73947751E+03  d E =-.485866E-12  mag=     0.0003
   1 F= -.74060578E+03 E0= -.74060578E+03  d E =-.740606E+03  mag=     0.0000
   2 F= -.74046518E+03 E0= -.74046518E+03  d E =-.740465E+03  mag=    -0.0000
   3 F= -.74148019E+03 E0= -.74148019E+03  d E =-.741480E+03  mag=    -0.0000
   4 F= -.74137265E+03 E0= -.74137265E+03  d E =-.741373E+03  mag=    -0.0000
   5 F= -.74177121E+03 E0= -.74177121E+03  d E =-.741771E+03  mag=     0.0000
   6 F= -.74169832E+03 E0= -.74169832E+03  d E =-.741698E+03  mag=    -0.0000
   7 F= -.74191700E+03 E0= -.74191700E+03  d E =-.741917E+03  mag=     0.0000
   8 F= -.74177137E+03 E0= -.74177137E+03  d E =-.741771E+03  mag=     0.0000
   9 F= -.74198584E+03 E0= -.74198584E+03  d E =-.741986E+03  mag=    -0.0000
  10 F= -.74188421E+03 E0= -.74188421E+03  d E =-.741884E+03  mag=    -0.0000
  11 F= -.74202122E+03 E0= -.74202122E+03  d E =-.742021E+03  mag=    -0.0000
  12 F= -.74196455E+03 E0= -.74196455E+03  d E =-.741965E+03  mag=    -0.0000
  13 F= -.74204548E+03 E0= -.74204548E+03  d E =-.742045E+03  mag=    -0.0000
  14 F= -.74201423E+03 E0= -.74201423E+03  d E =-.742014E+03  mag=    -0.0000
  15 F= -.74206199E+03 E0= -.74206199E+03  d E =-.742062E+03  mag=     0.0000
  16 F= -.74206691E+03 E0= -.74206691E+03  d E =-.742067E+03  mag=     0.0000
  17 F= -.74205617E+03 E0= -.74205617E+03  d E =-.742056E+03  mag=    -0.0000
  18 F= -.74206848E+03 E0= -.74206848E+03  d E =-.742068E+03  mag=     0.0000
  19 F= -.74201840E+03 E0= -.74201840E+03  d E =-.742018E+03  mag=    -0.0000
  20 F= -.74209180E+03 E0= -.74209180E+03  d E =-.742092E+03  mag=     0.0000
  21 F= -.74210216E+03 E0= -.74210216E+03  d E =-.742102E+03  mag=    -0.0000
  22 F= -.74209198E+03 E0= -.74209198E+03  d E =-.742092E+03  mag=    -0.0000
  23 F= -.74210354E+03 E0= -.74210354E+03  d E =-.742104E+03  mag=    -0.0000
  24 F= -.74207527E+03 E0= -.74207527E+03  d E =-.742075E+03  mag=    -0.0000
  25 F= -.74212099E+03 E0= -.74212099E+03  d E =-.742121E+03  mag=     0.0000
  26 F= -.74213643E+03 E0= -.74213643E+03  d E =-.742136E+03  mag=     0.0000
  27 F= -.74214784E+03 E0= -.74214784E+03  d E =-.742148E+03  mag=     0.0000
  28 F= -.74215237E+03 E0= -.74215237E+03  d E =-.742152E+03  mag=    -0.0000
  29 F= -.74215973E+03 E0= -.74215973E+03  d E =-.742160E+03  mag=    -0.0000
  30 F= -.74216092E+03 E0= -.74216092E+03  d E =-.742161E+03  mag=     0.0000
  31 F= -.74215116E+03 E0= -.74215116E+03  d E =-.742151E+03  mag=     0.0000
  32 F= -.74203841E+03 E0= -.74203841E+03  d E =-.742038E+03  mag=     0.0000
  33 F= -.74219116E+03 E0= -.74219116E+03  d E =-.742191E+03  mag=    -0.0000
  34 F= -.74226842E+03 E0= -.74226842E+03  d E =-.742268E+03  mag=     0.0000
  35 F= -.74231269E+03 E0= -.74231269E+03  d E =-.742313E+03  mag=    -0.0000
  36 F= -.74211200E+03 E0= -.74211200E+03  d E =-.742112E+03  mag=     0.0000
  37 F= -.74237410E+03 E0= -.74237410E+03  d E =-.742374E+03  mag=    -0.0000
  38 F= -.74240027E+03 E0= -.74240027E+03  d E =-.742400E+03  mag=    -0.0000
  39 F= -.74227379E+03 E0= -.74227379E+03  d E =-.742274E+03  mag=    -0.0000
  40 F= -.74247463E+03 E0= -.74247463E+03  d E =-.742475E+03  mag=    -0.0000
  41 F= -.74250156E+03 E0= -.74250156E+03  d E =-.742502E+03  mag=     0.0000
  42 F= -.74169877E+03 E0= -.74169877E+03  d E =-.741699E+03  mag=     0.0000
  43 F= -.74240884E+03 E0= -.74240884E+03  d E =-.742409E+03  mag=     0.0000
  44 F= -.74255123E+03 E0= -.74255123E+03  d E =-.742551E+03  mag=    -0.0000
  45 F= -.74255801E+03 E0= -.74255801E+03  d E =-.742558E+03  mag=    -0.0000
  46 F= -.74243751E+03 E0= -.74243751E+03  d E =-.742438E+03  mag=    -0.0000
  47 F= -.74259021E+03 E0= -.74259021E+03  d E =-.742590E+03  mag=     0.0000
  48 F= -.74252498E+03 E0= -.74252498E+03  d E =-.742525E+03  mag=    -0.0000
  49 F= -.74259031E+03 E0= -.74259031E+03  d E =-.742590E+03  mag=    -0.0000
  50 F= -.74253549E+03 E0= -.74253549E+03  d E =-.742535E+03  mag=     0.0000
  51 F= -.74259999E+03 E0= -.74259999E+03  d E =-.742600E+03  mag=    -0.0000
  52 F= -.74254660E+03 E0= -.74254660E+03  d E =-.742547E+03  mag=    -0.0000
  53 F= -.74262124E+03 E0= -.74262124E+03  d E =-.742621E+03  mag=    -0.0000
  54 F= -.74259260E+03 E0= -.74259260E+03  d E =-.742593E+03  mag=    -0.0000
  55 F= -.74263244E+03 E0= -.74263244E+03  d E =-.742632E+03  mag=     0.0000
  56 F= -.74261520E+03 E0= -.74261520E+03  d E =-.742615E+03  mag=     0.0000
  57 F= -.74262629E+03 E0= -.74262629E+03  d E =-.742626E+03  mag=    -0.0000
  58 F= -.74256704E+03 E0= -.74256704E+03  d E =-.742567E+03  mag=     0.0000
  59 F= -.74263381E+03 E0= -.74263381E+03  d E =-.742634E+03  mag=    -0.0000
   1 F= -.74263384E+03 E0= -.74263384E+03  d E =-.175253E-51  mag=     0.0000

       N       E                     dE             d eps       ncg     rms          rms(c)
DAV:   1    -0.742633927893E+03   -0.74263E+03   -0.11683E-03  1072   0.137E-01    0.582E-02
DAV:   2    -0.742633849889E+03    0.78005E-04   -0.35857E-04   704   0.760E-02    0.405E-02
DAV:   3    -0.742633835395E+03    0.14494E-04   -0.22746E-04   608   0.478E-02    0.234E-02
DAV:   4    -0.742633843742E+03   -0.83468E-05   -0.12179E-04   592   0.335E-02
   1 F= -.74263384E+03 E0= -.74263384E+03  d E =-.175253E-51  mag=     0.0000

  free  energy   TOTEN  =      -742.63384374 eV
  energy  without entropy=     -742.63384374  energy(sigma->0) =     -742.63384374
```

It has 4 holes more than the nominal charges would give. It started from PET-MAD's structure, with the bonds round one or two ions bent to hold the extra charge, slightly shaken. In 61 steps F fell by 3.16 eV, E0 ended at −742.6338 eV, and the largest force ended at 0.353 eV/Å. The relaxation hadn't ended, with about 0.10 eV still to gain, so the energy is an upper bound. The cell's moment is 0.00 μB. The relaxation and the second sampling of k took 100 min of wall time on 16 CPU cores.

Its atoms are O 1 to 56, S 57 to 70, Ti 71 to 73 and Sn 74 to 79. These are the relaxed atoms nearest to the defect, and any others that moved far or hold much spin, with the moments that VASP found in their spheres.

| Atom | From the defect (Å) | Offset x, y, z (Å) | Moved (Å) | Moment (μB) |
|---|---|---|---|---|
| O26 | 1.55 | 0.62 0.03 −1.42 | 0.61 | 0.00 |
| O42 | 1.57 | −0.87 1.28 0.27 | 0.74 | 0.00 |
| O2 | 2.45 | −0.37 −0.12 2.41 | 0.49 | 0.00 |
| S64 | 2.78 | −1.93 1.97 −0.34 | 0.68 | 0.00 |
| O8 | 2.84 | 1.45 −2.43 −0.01 | 1.36 | 0.00 |
| O39 | 2.97 | −1.41 −2.59 0.34 | 1.03 | 0.00 |
| O46 | 3.27 | −2.20 1.63 −1.78 | 0.49 | 0.00 |
| O47 | 3.34 | −2.39 −1.63 −1.66 | 0.44 | 0.00 |
| Sn74 | 3.37 | 1.54 −0.11 −3.00 | 0.21 | 0.00 |
| S69 | 3.46 | −2.67 −2.17 −0.31 | 0.51 | 0.00 |
| O22 | 3.58 | 3.43 −1.02 0.25 | 1.81 | 0.00 |
| O50 | 3.59 | −3.35 −1.18 0.53 | 0.39 | 0.00 |
| S62 | 3.60 | 2.84 −2.15 −0.48 | 0.37 | 0.00 |
| O32 | 3.69 | −3.27 1.67 0.36 | 0.67 | 0.00 |
| S59 | 3.78 | −0.99 −0.56 3.60 | 0.43 | 0.00 |
| O25 | 3.85 | 0.62 −2.76 2.61 | 0.39 | 0.00 |
| O31 | 3.88 | −1.69 3.48 −0.35 | 0.55 | 0.00 |
| Sn75 | 3.90 | 0.24 −3.77 1.00 | 0.62 | 0.00 |
| O19 | 3.95 | 2.84 −1.96 −1.92 | 0.56 | 0.00 |
| O4 | 4.10 | 2.39 3.02 −1.40 | 2.34 | 0.00 |
| O35 | 4.15 | −1.47 0.13 −3.88 | 0.30 | 0.00 |
| O44 | 4.16 | −2.00 −1.66 3.25 | 0.39 | 0.00 |
| Sn77 | 4.29 | −3.20 0.07 −2.86 | 0.36 | 0.00 |
| O37 | 4.35 | 1.00 3.98 1.43 | 0.48 | 0.00 |

VASP's levels round the last filled one were these, in eV. The second spin's were the same.

```
 spin component 1
 k-point     1 :       0.2300    0.3120    0.3330
  band No.  band energies     occupation
    262       0.6436      1.00000
    263       0.7513      1.00000
    264       0.8400      1.00000
    265       0.9906      1.00000
    266       1.9229      1.00000
    267       2.0491      1.00000
    268       3.4981      0.00000
    269       3.5654      0.00000
    270       3.7377      0.00000
    271       3.7699      0.00000
    272       3.8371      0.00000
    273       3.9426      0.00000
```

The mean potential at the atoms differs from the perfect cell's so that +0.279 eV is added to each, and the perfect cell's highest filled level, 1.586 eV, is taken away. The shares are from VASP's projections on the atoms.

| Band | Level (eV) | Filling | Atoms spanned | Largest shares |
|---|---|---|---|---|
| 266 | 0.62 | 1.00 | 1.4 | O26 85%, Sn74 9% |
| 267 | 0.74 | 1.00 | 1.4 | O26 85%, Sn74 7% |
| 268 | 2.19 | 0.00 | 1.3 | Ti73 86%, O14 3%, O32 3% |

E_defect − E_perfect = −742.6338 − (−766.4444) = 23.811 eV.

With the second sampling of k the same atoms gave this.

```
   1 F= -.74263114E+03 E0= -.74263114E+03  d E =-.104203E-12  mag=     0.0000
```

There the difference is −742.6311 − (−766.4153) = 23.784 eV. The error bar is √(0.026² + 0.101²), which is rounded to 0.11 eV.

Against the pure elements, with E_F = 0, E_f = 23.811 + (−12.696) = 11.11 ± 0.11 eV. It becomes 11.11 + (−6.90) = 4.21 eV when fixed by the rival phases.

##### Charge 0, another start, started with one Sn oxidised by two

VASP printed this energy after each step of the relaxation, in eV, and then these last iterations.

```
   1 F= -.72513967E+03 E0= -.72513924E+03  d E =-.866301E-03
   1 F= -.73483142E+03 E0= -.73483127E+03  d E =-.734831E+03
   2 F= -.73746169E+03 E0= -.73746131E+03  d E =-.737462E+03
   3 F= -.73859585E+03 E0= -.73859585E+03  d E =-.738596E+03
   4 F= -.73976490E+03 E0= -.73976490E+03  d E =-.739765E+03
   5 F= -.74024092E+03 E0= -.74024092E+03  d E =-.740241E+03
   6 F= -.73869544E+03 E0= -.73869544E+03  d E =-.738695E+03
   7 F= -.74076942E+03 E0= -.74076942E+03  d E =-.740769E+03
   8 F= -.74022383E+03 E0= -.74022383E+03  d E =-.740224E+03
   9 F= -.74103267E+03 E0= -.74103267E+03  d E =-.741033E+03
  10 F= -.74129085E+03 E0= -.74129085E+03  d E =-.741291E+03
  11 F= -.74086391E+03 E0= -.74086391E+03  d E =-.740864E+03
  12 F= -.74130650E+03 E0= -.74130650E+03  d E =-.741307E+03
  13 F= -.74114605E+03 E0= -.74114605E+03  d E =-.741146E+03
  14 F= -.74141675E+03 E0= -.74141675E+03  d E =-.741417E+03
  15 F= -.74144221E+03 E0= -.74144221E+03  d E =-.741442E+03
  16 F= -.74112413E+03 E0= -.74112413E+03  d E =-.741124E+03
  17 F= -.74147979E+03 E0= -.74147979E+03  d E =-.741480E+03
  18 F= -.74135822E+03 E0= -.74135822E+03  d E =-.741358E+03
  19 F= -.74150904E+03 E0= -.74150904E+03  d E =-.741509E+03
  20 F= -.74144764E+03 E0= -.74144764E+03  d E =-.741448E+03
  21 F= -.74152813E+03 E0= -.74152813E+03  d E =-.741528E+03
  22 F= -.74153180E+03 E0= -.74153180E+03  d E =-.741532E+03
  23 F= -.74151814E+03 E0= -.74151814E+03  d E =-.741518E+03
  24 F= -.74153307E+03 E0= -.74153307E+03  d E =-.741533E+03
  25 F= -.74150074E+03 E0= -.74150074E+03  d E =-.741501E+03
  26 F= -.74154963E+03 E0= -.74154963E+03  d E =-.741550E+03
  27 F= -.74154284E+03 E0= -.74154284E+03  d E =-.741543E+03
  28 F= -.74154038E+03 E0= -.74154038E+03  d E =-.741540E+03
  29 F= -.74153083E+03 E0= -.74153083E+03  d E =-.741531E+03
  30 F= -.74152438E+03 E0= -.74152438E+03  d E =-.741524E+03
  31 F= -.74149743E+03 E0= -.74149743E+03  d E =-.741497E+03
  32 F= -.74155714E+03 E0= -.74155714E+03  d E =-.741557E+03
  33 F= -.74154927E+03 E0= -.74154927E+03  d E =-.741549E+03
  34 F= -.74153161E+03 E0= -.74153161E+03  d E =-.741532E+03
  35 F= -.74153585E+03 E0= -.74153585E+03  d E =-.741536E+03
  36 F= -.74150286E+03 E0= -.74150286E+03  d E =-.741503E+03
  37 F= -.74157036E+03 E0= -.74157036E+03  d E =-.741570E+03
  38 F= -.74157948E+03 E0= -.74157948E+03  d E =-.741579E+03
  39 F= -.74154967E+03 E0= -.74154967E+03  d E =-.741550E+03
  40 F= -.74158247E+03 E0= -.74158247E+03  d E =-.741582E+03
  41 F= -.74156084E+03 E0= -.74156084E+03  d E =-.741561E+03
  42 F= -.74158981E+03 E0= -.74158981E+03  d E =-.741590E+03
  43 F= -.74156956E+03 E0= -.74156956E+03  d E =-.741570E+03
  44 F= -.74159315E+03 E0= -.74159315E+03  d E =-.741593E+03
  45 F= -.74158050E+03 E0= -.74158050E+03  d E =-.741581E+03
  46 F= -.74158907E+03 E0= -.74158907E+03  d E =-.741589E+03
  47 F= -.74155640E+03 E0= -.74155640E+03  d E =-.741556E+03
  48 F= -.74159061E+03 E0= -.74159061E+03  d E =-.741591E+03
  49 F= -.74157505E+03 E0= -.74157505E+03  d E =-.741575E+03
   1 F= -.74157501E+03 E0= -.74157501E+03  d E =-.111093E-51
   1 F= -.74159322E+03 E0= -.74159322E+03  d E =-.240644E-48

       N       E                     dE             d eps       ncg     rms          rms(c)
...
DAV:   5    -0.741602509350E+03    0.13253E-01   -0.18434E-01   760   0.127E+00    0.106E+00
DAV:   6    -0.741597401576E+03    0.51078E-02   -0.42240E-02   776   0.655E-01    0.576E-01
DAV:   7    -0.741594444975E+03    0.29566E-02   -0.82551E-03   680   0.394E-01    0.276E-01
DAV:   8    -0.741593163983E+03    0.12810E-02   -0.68940E-03   784   0.393E-01    0.130E-01
DAV:   9    -0.741593274882E+03   -0.11090E-03   -0.42387E-03   768   0.191E-01    0.128E-01
DAV:  10    -0.741593221110E+03    0.53771E-04   -0.35179E-04   376   0.601E-02
   1 F= -.74159322E+03 E0= -.74159322E+03  d E =-.240644E-48

  free  energy   TOTEN  =      -741.59322111 eV
  energy  without entropy=     -741.59322111  energy(sigma->0) =     -741.59322111
```

It has 4 holes more than the nominal charges would give. It started from the atoms of charge −2, with that cation's neighbours drawn in. In 52 steps F fell by 16.45 eV, E0 ended at −741.5932 eV, and the largest force ended at 0.329 eV/Å. Its electrons are even in number, and this run had no unpaired spins. The relaxation and the second sampling of k took 80 min of wall time on 16 CPU cores.

Its atoms are O 1 to 56, S 57 to 70, Ti 71 to 73 and Sn 74 to 79. These are the relaxed atoms nearest to the defect, and any others that moved far.

| Atom | From the defect (Å) | Offset x, y, z (Å) | Moved (Å) |
|---|---|---|---|
| O22 | 1.57 | 1.22 −0.95 0.29 | 0.40 |
| O2 | 2.36 | −0.46 0.20 2.31 | 0.51 |
| O26 | 2.44 | 1.31 1.27 −1.61 | 1.85 |
| S62 | 2.79 | 2.07 −1.81 −0.44 | 0.50 |
| O42 | 2.92 | −1.50 2.50 0.03 | 1.42 |
| O39 | 3.04 | −1.08 −2.83 0.13 | 1.12 |
| O46 | 3.06 | −2.14 1.18 −1.85 | 0.68 |
| O47 | 3.12 | −1.92 −1.67 −1.80 | 0.59 |
| O4 | 3.12 | 2.14 2.11 0.84 | 1.46 |
| O19 | 3.19 | 1.94 −1.62 −1.95 | 0.59 |
| S64 | 3.38 | −2.64 2.00 −0.67 | 0.06 |
| O32 | 3.48 | −3.34 0.94 0.23 | 0.94 |
| S69 | 3.53 | −2.32 −2.57 −0.68 | 0.60 |
| Sn74 | 3.56 | 1.65 0.01 −3.16 | 0.14 |
| O18 | 3.68 | 2.23 2.42 −1.65 | 0.97 |
| O8 | 3.72 | 1.71 −3.29 −0.29 | 0.56 |
| O50 | 3.77 | −3.28 −1.85 0.23 | 0.70 |
| S57 | 3.83 | 3.03 2.33 −0.22 | 0.90 |
| O11 | 3.90 | 3.51 −1.71 −0.10 | 0.32 |
| O35 | 4.18 | −1.28 0.02 −3.99 | 0.43 |
| O14 | 4.19 | 3.98 1.24 −0.44 | 0.86 |
| Sn77 | 4.29 | −3.05 −0.23 −3.00 | 0.45 |
| Ti73 | 4.68 | −4.67 −0.36 0.00 | 0.46 |
| O33 | 4.76 | −1.48 0.60 4.49 | 0.54 |

These pairs are much closer than any of their kind in the perfect crystal: O–O at 1.47 Å.

VASP's levels round the last filled one were these, in eV.

```
 k-point     1 :       0.2300    0.3120    0.3330
  band No.  band energies     occupation
    262       0.6592      2.00000
    263       0.6687      2.00000
    264       0.7661      2.00000
    265       0.8638      2.00000
    266       1.0546      2.00000
    267       1.0943      2.00000
    268       3.6764      0.00000
    269       3.6818      0.00000
    270       3.9411      0.00000
    271       3.9684      0.00000
    272       3.9819      0.00000
    273       4.0947      0.00000
```

The mean potential at the atoms differs from the perfect cell's so that +0.260 eV is added to each, and the perfect cell's highest filled level, 1.586 eV, is taken away. The shares are from VASP's projections on the atoms.

| Band | Level (eV) | Filling | Atoms spanned | Largest shares |
|---|---|---|---|---|
| 267 | −0.23 | 1.00 | 8.3 | Sn76 25%, O2 16%, O33 15% |
| 268 | 2.35 | 0.00 | 2.4 | Ti73 64%, Sn75 5%, Sn74 5% |

E_defect − E_perfect = −741.5932 − (−766.4444) = 24.851 eV.

With the second sampling of k the same atoms gave this.

```
   1 F= -.74158951E+03 E0= -.74158951E+03  d E =-.200892E-45
```

There the difference is −741.5895 − (−766.4153) = 24.826 eV. The error bar is √(0.025² + 0.006²), which is rounded to 0.03 eV.

Against the pure elements, with E_F = 0, E_f = 24.851 + (−12.696) = 12.16 ± 0.03 eV. It becomes 12.16 + (−6.90) = 5.25 eV when fixed by the rival phases. The first start shown for this charge has a formation energy lower by 1.041 eV, and that one counts.

##### Charge −1

VASP printed this energy after each step of the relaxation, in eV, and then these last iterations.

```
   1 F= -.73441801E+03 E0= -.73441561E+03  d E =-.480265E-02  mag=     3.0000
   1 F= -.73597952E+03 E0= -.73597665E+03  d E =-.735980E+03  mag=     3.0000
   2 F= -.73580927E+03 E0= -.73580927E+03  d E =-.735809E+03  mag=     3.0000
   3 F= -.73683599E+03 E0= -.73683549E+03  d E =-.736836E+03  mag=     3.0000
   4 F= -.73782042E+03 E0= -.73782042E+03  d E =-.737820E+03  mag=     3.0000
   5 F= -.73808553E+03 E0= -.73808553E+03  d E =-.738086E+03  mag=     3.0000
   6 F= -.73741533E+03 E0= -.73741533E+03  d E =-.737415E+03  mag=     3.0000
   7 F= -.73839732E+03 E0= -.73839732E+03  d E =-.738397E+03  mag=     3.0000
   8 F= -.73837909E+03 E0= -.73837909E+03  d E =-.738379E+03  mag=     3.0000
   9 F= -.73794646E+03 E0= -.73794646E+03  d E =-.737946E+03  mag=     3.0000
  10 F= -.73865046E+03 E0= -.73865046E+03  d E =-.738650E+03  mag=     3.0000
  11 F= -.73864714E+03 E0= -.73864714E+03  d E =-.738647E+03  mag=     3.0000
  12 F= -.73854862E+03 E0= -.73854862E+03  d E =-.738549E+03  mag=     3.0000
  13 F= -.73875362E+03 E0= -.73875362E+03  d E =-.738754E+03  mag=     3.0000
  14 F= -.73867076E+03 E0= -.73867076E+03  d E =-.738671E+03  mag=     3.0000
  15 F= -.73880023E+03 E0= -.73880023E+03  d E =-.738800E+03  mag=     3.0000
  16 F= -.73873589E+03 E0= -.73873589E+03  d E =-.738736E+03  mag=     3.0000
  17 F= -.73881955E+03 E0= -.73881955E+03  d E =-.738820E+03  mag=     3.0000
  18 F= -.73876956E+03 E0= -.73876956E+03  d E =-.738770E+03  mag=     3.0000
  19 F= -.73883972E+03 E0= -.73883972E+03  d E =-.738840E+03  mag=     3.0000
  20 F= -.73880798E+03 E0= -.73880798E+03  d E =-.738808E+03  mag=     3.0000
  21 F= -.73885365E+03 E0= -.73885365E+03  d E =-.738854E+03  mag=     3.0000
  22 F= -.73884823E+03 E0= -.73884823E+03  d E =-.738848E+03  mag=     3.0000
  23 F= -.73884204E+03 E0= -.73884204E+03  d E =-.738842E+03  mag=     3.0000
  24 F= -.73881518E+03 E0= -.73881518E+03  d E =-.738815E+03  mag=     3.0000
  25 F= -.73886408E+03 E0= -.73886408E+03  d E =-.738864E+03  mag=     3.0000
  26 F= -.73884879E+03 E0= -.73884879E+03  d E =-.738849E+03  mag=     3.0000
  27 F= -.73883674E+03 E0= -.73883674E+03  d E =-.738837E+03  mag=     3.0000
  28 F= -.73878806E+03 E0= -.73878806E+03  d E =-.738788E+03  mag=     3.0000
  29 F= -.73886017E+03 E0= -.73886017E+03  d E =-.738860E+03  mag=     3.0000
  30 F= -.73881485E+03 E0= -.73881485E+03  d E =-.738815E+03  mag=     3.0000
  31 F= -.73885859E+03 E0= -.73885859E+03  d E =-.738859E+03  mag=     3.0000
  32 F= -.73882928E+03 E0= -.73882928E+03  d E =-.738829E+03  mag=     3.0000
   1 F= -.73885945E+03 E0= -.73885945E+03  d E =-.345590E-15  mag=     3.0000

       N       E                     dE             d eps       ncg     rms          rms(c)
DAV:   1    -0.738859440659E+03   -0.73886E+03   -0.19065E-04   592   0.393E-02    0.266E-02
DAV:   2    -0.738859447472E+03   -0.68134E-05   -0.48988E-05   592   0.220E-02    0.185E-02
DAV:   3    -0.738859449589E+03   -0.21167E-05   -0.18211E-05   580   0.125E-02
   1 F= -.73885945E+03 E0= -.73885945E+03  d E =-.345590E-15  mag=     3.0000

  free  energy   TOTEN  =      -738.85944959 eV
  energy  without entropy=     -738.85944959  energy(sigma->0) =     -738.85944959
```

It has 3 holes more than the nominal charges would give. It started from the perfect crystal's positions, with the bonds round one or two ions bent to hold the extra charge, slightly shaken. In 34 steps F fell by 4.44 eV, E0 ended at −738.8595 eV, and the largest force ended at 0.566 eV/Å. The cell's moment is 3.00 μB. The relaxation and the second sampling of k took 123 min of wall time on 16 CPU cores.

Its atoms are O 1 to 56, S 57 to 70, Ti 71 to 73 and Sn 74 to 79. These are the relaxed atoms nearest to the defect, and any others that moved far or hold much spin, with the moments that VASP found in their spheres.

| Atom | From the defect (Å) | Offset x, y, z (Å) | Moved (Å) | Moment (μB) |
|---|---|---|---|---|
| O22 | 1.74 | 1.44 −0.97 0.01 | 0.27 | 0.04 |
| O42 | 1.78 | −1.39 1.11 0.01 | 0.22 | 0.00 |
| O26 | 2.03 | 0.01 −0.36 −2.00 | 0.35 | 0.76 |
| O2 | 2.36 | −0.22 0.13 2.34 | 0.40 | 0.00 |
| O4 | 2.69 | 1.30 2.35 −0.14 | 0.75 | 0.00 |
| O39 | 2.80 | −1.29 −2.48 0.07 | 0.79 | 0.06 |
| S62 | 3.09 | 2.44 −1.83 −0.53 | 0.20 | 0.00 |
| S64 | 3.12 | −2.38 1.95 −0.55 | 0.22 | 0.00 |
| S69 | 3.39 | −2.58 −2.14 −0.52 | 0.28 | 0.01 |
| Sn74 | 3.44 | 1.66 −0.06 −3.02 | 0.19 | −0.01 |
| S57 | 3.45 | 2.60 2.17 −0.68 | 0.32 | 0.01 |
| O47 | 3.49 | −2.41 −1.65 −1.91 | 0.21 | 0.02 |
| O50 | 3.50 | −3.29 −1.16 0.32 | 0.18 | 0.01 |
| O14 | 3.57 | 3.38 1.15 0.15 | 0.11 | 0.00 |
| Sn75 | 4.19 | 0.39 −4.10 0.81 | 0.29 | 0.44 |
| O33 | 4.71 | −1.31 0.62 4.48 | 0.50 | 0.00 |
| O20 | 4.79 | −1.46 3.88 2.40 | 0.15 | 0.11 |
| O36 | 4.85 | −3.42 −3.38 −0.62 | 0.70 | 0.09 |
| O3 | 4.87 | 3.43 3.36 −0.80 | 0.76 | 0.05 |
| Sn78 | 5.32 | −0.53 5.20 0.97 | 0.18 | 0.41 |
| O48 | 5.84 | 3.51 4.05 2.31 | 0.32 | 0.07 |
| O27 | 6.16 | −1.22 5.23 −3.03 | 0.35 | 0.00 |

VASP's levels round the last filled one were these, in eV.

```
 spin component 1
 k-point     1 :       0.2300    0.3120    0.3330
  band No.  band energies     occupation
    264       0.7443      1.00000
    265       0.8562      1.00000
    266       0.9403      1.00000
    267       0.9540      1.00000
    268       1.2223      1.00000
    269       1.5067      1.00000
    270       3.7547      0.00000
    271       3.7866      0.00000
    272       3.8315      0.00000
    273       3.9908      0.00000
    274       4.1472      0.00000
    275       4.1757      0.00000
 spin component 2
 k-point     1 :       0.2300    0.3120    0.3330
  band No.  band energies     occupation
    261       0.7042      1.00000
    262       0.7709      1.00000
    263       0.8152      1.00000
    264       0.9426      1.00000
    265       0.9861      1.00000
    266       1.0712      1.00000
    267       2.3359      0.00000
    268       2.5615      0.00000
    269       3.2689      0.00000
    270       3.7686      0.00000
    271       3.7913      0.00000
    272       3.8449      0.00000
```

The mean potential at the atoms differs from the perfect cell's so that +0.188 eV is added to each, and the perfect cell's highest filled level, 1.586 eV, is taken away. The shares are from VASP's projections on the atoms.

| Spin | Band | Level (eV) | Filling | Atoms spanned | Largest shares |
|---|---|---|---|---|---|
| up | 269 | 0.11 | 1.00 | 4.9 | Sn75 42%, O8 9%, O3 8% |
| up | 270 | 2.36 | 0.00 | 1.6 | Ti72 79%, Ti71 6% |
| down | 266 | −0.33 | 1.00 | 3.5 | O26 48%, O42 21%, O32 7% |
| down | 267 | 0.94 | 0.00 | 3.7 | Sn78 49%, O20 10%, O36 9% |
| down | 268 | 1.16 | 0.00 | 3.7 | Sn75 49%, O8 8%, O48 7% |
| down | 269 | 1.87 | 0.00 | 1.4 | O26 83%, O22 5%, Sn74 4% |

An extra carrier sits on Sn78, 5.3 Å away, so this state is a polaron at a distance from the defect, and a nearer ion might bind it more strongly.

VASP's potentials at the atoms were these, in eV.

```
       1 -76.9828       2 -75.8696       3 -76.3183       4 -75.8623       5 -77.0158
       6 -77.3516       7 -77.4966       8 -77.3238       9 -77.5559      10 -77.4803
      11 -77.2294      12 -76.5057      13 -77.1968      14 -77.1696      15 -77.4208
      16 -77.4781      17 -77.4553      18 -77.0390      19 -77.3682      20 -77.7185
      21 -77.4242      22 -76.3758      23 -77.0463      24 -77.5853      25 -76.7262
      26 -76.0034      27 -77.4299      28 -77.6665      29 -77.0899      30 -77.2196
      31 -76.2673      32 -76.9430      33 -76.7596      34 -77.3608      35 -77.6476
      36 -77.6312      37 -77.7991      38 -77.5106      39 -77.1259      40 -76.6552
      41 -77.4660      42 -75.5983      43 -77.3939      44 -77.2148      45 -77.6663
      46 -77.0310      47 -77.6685      48 -77.6046      49 -77.4483      50 -77.4170
      51 -77.1626      52 -77.6695      53 -76.7333      54 -76.5531      55 -77.5710
      56 -77.4889      57 -96.2826      58 -97.1516      59 -96.4572      60 -97.3953
      61 -96.9302      62 -96.7971      63 -95.3466      64 -96.0825      65 -97.2397
      66 -97.1575      67 -97.4531      68 -97.0203      69 -97.2699      70 -95.2569
      71 -61.0838      72 -61.1312      73 -60.7728      74-110.4776      75-110.5577
      76-109.7982      77-110.8486      78-110.7137      79-109.9630
```

The point-charge model gives +0.195 eV for the images. Beyond 4.93 Å the 39 far atoms' potentials differ from the model's by +0.371 V, with a scatter of 0.309 V. So E_corr = 0.195 − (−1)(0.371) = +0.567 eV.

E_defect − E_perfect = −738.8595 − (−766.4444) = 27.585 eV.

With the second sampling of k the same atoms gave this.

```
   1 F= -.73883551E+03 E0= -.73883551E+03  d E =-.102062E-13  mag=     3.0000
```

There the difference is −738.8355 − (−766.4153) = 27.580 eV. The error bar is √(0.005² + 0.309² + 0.011²), which is rounded to 0.31 eV.

Against the pure elements, with E_F = 0, E_f = 27.585 + (0.567) + (−12.696) + (−1)(1.180) = 14.28 ± 0.31 eV. It becomes 14.28 + (−6.90) = 7.37 eV when fixed by the rival phases.

##### Charge −2, started with one Sn oxidised by two

VASP printed this energy after each step of the relaxation, in eV, and then these last iterations.

```
   1 F= -.73217318E+03 E0= -.73217299E+03  d E =-.380726E-03
   1 F= -.73525611E+03 E0= -.73525605E+03  d E =-.735256E+03
   1 F= -.73302053E+03 E0= -.73302050E+03  d E =-.453211E-04
   1 F= -.73560594E+03 E0= -.73560592E+03  d E =-.294859E-04
   1 F= -.73540261E+03 E0= -.73540257E+03  d E =-.736530E-04
   1 F= -.73576566E+03 E0= -.73576564E+03  d E =-.366580E-04
   1 F= -.73564562E+03 E0= -.73564560E+03  d E =-.372156E-04
   1 F= -.73585398E+03 E0= -.73585396E+03  d E =-.409718E-04
   1 F= -.73572813E+03 E0= -.73572810E+03  d E =-.739067E-04
   1 F= -.73590142E+03 E0= -.73590140E+03  d E =-.565047E-04
   1 F= -.73592835E+03 E0= -.73592833E+03  d E =-.413146E-04
   1 F= -.73596292E+03 E0= -.73596291E+03  d E =-.161926E-04
   1 F= -.73602377E+03 E0= -.73602377E+03  d E =-.563406E-07
   1 F= -.73624516E+03 E0= -.73624516E+03  d E =-.636109E-17
   1 F= -.73587356E+03 E0= -.73587356E+03  d E =-.579906E-32
   1 F= -.73653868E+03 E0= -.73653868E+03  d E =-.183265E-22
   1 F= -.73620761E+03 E0= -.73620761E+03  d E =-.184207E-49
   1 F= -.73685908E+03 E0= -.73685908E+03  d E =-.390731E-19
   1 F= -.73690327E+03 E0= -.73690327E+03  d E =-.553300E-35
   1 F= -.73572595E+03 E0= -.73572595E+03  d E =-.295203E-16
   1 F= -.73706421E+03 E0= -.73706421E+03  d E =-.155374E-43
   1 F= -.73658105E+03 E0= -.73658105E+03  d E =-.236105E-30
   1 F= -.73704882E+03 E0= -.73704882E+03  d E =-.833170E-17
   1 F= -.73679150E+03 E0= -.73679150E+03  d E =-.108676E-48
   1 F= -.73715866E+03 E0= -.73715866E+03  d E =-.199312E-19
   1 F= -.73719596E+03 E0= -.73719596E+03  d E =-.728884E-47
   1 F= -.73693541E+03 E0= -.73693541E+03  d E =-.409808E-14
   1 F= -.73724128E+03 E0= -.73724128E+03  d E =-.576312E-22
   1 F= -.73702158E+03 E0= -.73702158E+03  d E =-.289095E-20
   1 F= -.73729132E+03 E0= -.73729132E+03  d E =-.108428E-11
   1 F= -.73718475E+03 E0= -.73718475E+03  d E =-.224807E-13
   1 F= -.73732484E+03 E0= -.73732484E+03  d E =-.665274E-47
   1 F= -.73733035E+03 E0= -.73733035E+03  d E =-.196924E-15
   1 F= -.73727539E+03 E0= -.73727539E+03  d E =-.119766E-22
   1 F= -.73735670E+03 E0= -.73735670E+03  d E =-.626248E-22
   1 F= -.73734891E+03 E0= -.73734891E+03  d E =-.990586E-44
   1 F= -.73732653E+03 E0= -.73732653E+03  d E =-.136791E-11
   1 F= -.73737450E+03 E0= -.73737450E+03  d E =-.111538E-12
   1 F= -.73734862E+03 E0= -.73734862E+03  d E =-.286530E-44
   1 F= -.73738779E+03 E0= -.73738779E+03  d E =-.111104E-51
   1 F= -.73739281E+03 E0= -.73739281E+03  d E =-.541276E-11
   1 F= -.73738349E+03 E0= -.73738349E+03  d E =-.131944E-34
   1 F= -.73739204E+03 E0= -.73739204E+03  d E =-.112703E-20
   1 F= -.73735835E+03 E0= -.73735835E+03  d E =-.250274E-15
   1 F= -.73740871E+03 E0= -.73740871E+03  d E =-.124197E-33
   1 F= -.73741941E+03 E0= -.73741941E+03  d E =-.378040E-29
   1 F= -.73739524E+03 E0= -.73739524E+03  d E =-.306947E-34
   1 F= -.73742785E+03 E0= -.73742785E+03  d E =-.644378E-30
   1 F= -.73742651E+03 E0= -.73742651E+03  d E =-.205650E-27
   1 F= -.73742896E+03 E0= -.73742896E+03  d E =-.324381E-30
   1 F= -.73740508E+03 E0= -.73740508E+03  d E =-.561844E-38
   1 F= -.73744143E+03 E0= -.73744143E+03  d E =-.106406E-30
   1 F= -.73744824E+03 E0= -.73744824E+03  d E =-.383071E-36
   1 F= -.73744012E+03 E0= -.73744012E+03  d E =-.873488E-31
   1 F= -.73745102E+03 E0= -.73745102E+03  d E =-.230035E-42
   1 F= -.73741632E+03 E0= -.73741632E+03  d E =-.496595E-22
   1 F= -.73745735E+03 E0= -.73745735E+03  d E =-.350610E-37
   1 F= -.73745762E+03 E0= -.73745762E+03  d E =-.610837E-36
   1 F= -.73745529E+03 E0= -.73745529E+03  d E =-.499044E-34
   1 F= -.73745544E+03 E0= -.73745544E+03  d E =-.184114E-32

       N       E                     dE             d eps       ncg     rms          rms(c)
...
DAV:   3    -0.737464433587E+03    0.16748E+00   -0.43283E-01   624   0.217E+00    0.140E+00
DAV:   4    -0.737458134739E+03    0.62988E-02   -0.20604E-01   744   0.125E+00    0.876E-01
DAV:   5    -0.737456280231E+03    0.18545E-02   -0.36903E-02   752   0.583E-01    0.553E-01
DAV:   6    -0.737456016781E+03    0.26345E-03   -0.13480E-02   792   0.340E-01    0.258E-01
DAV:   7    -0.737455498002E+03    0.51878E-03   -0.27027E-03   688   0.178E-01    0.151E-01
DAV:   8    -0.737455435531E+03    0.62471E-04   -0.80654E-04   456   0.102E-01
   1 F= -.73745544E+03 E0= -.73745544E+03  d E =-.184114E-32

  free  energy   TOTEN  =      -737.45543553 eV
  energy  without entropy=     -737.45543553  energy(sigma->0) =     -737.45543553
```

It has 2 holes more than the nominal charges would give. It started from the atoms of charge −3, with that cation's neighbours drawn in. In 60 steps F fell by 5.28 eV, E0 ended at −737.4554 eV, and the largest force ended at 0.239 eV/Å. Its electrons are even in number, and this run had no unpaired spins. The relaxation and the second sampling of k took 146 min of wall time on 16 CPU cores.

Its atoms are O 1 to 56, S 57 to 70, Ti 71 to 73 and Sn 74 to 79. These are the relaxed atoms nearest to the defect, and any others that moved far.

| Atom | From the defect (Å) | Offset x, y, z (Å) | Moved (Å) |
|---|---|---|---|
| O22 | 1.66 | 1.38 −0.88 0.28 | 0.38 |
| O26 | 2.15 | 0.44 0.98 −1.86 | 1.19 |
| O2 | 2.37 | −0.44 0.14 2.32 | 0.49 |
| O42 | 2.75 | −1.23 2.46 −0.04 | 1.48 |
| S62 | 2.89 | 2.26 −1.74 −0.41 | 0.43 |
| O39 | 2.91 | −1.08 −2.69 0.12 | 0.93 |
| O47 | 3.11 | −2.00 −1.55 −1.80 | 0.50 |
| O4 | 3.27 | 1.98 2.60 0.04 | 1.38 |
| O46 | 3.31 | −2.28 1.41 −1.95 | 0.42 |
| S64 | 3.33 | −2.49 2.12 −0.64 | 0.24 |
| O32 | 3.34 | −3.16 1.05 0.25 | 0.97 |
| O19 | 3.37 | 2.31 −1.56 −1.90 | 0.24 |
| Sn74 | 3.40 | 1.54 0.10 −3.04 | 0.23 |
| S69 | 3.43 | −2.36 −2.42 −0.62 | 0.40 |
| O50 | 3.67 | −3.26 −1.66 0.28 | 0.49 |
| O8 | 3.73 | 1.85 −3.23 −0.24 | 0.50 |
| S57 | 4.17 | 3.25 2.55 −0.57 | 1.13 |
| Sn75 | 4.22 | 0.36 −4.11 0.89 | 0.32 |
| Sn77 | 4.31 | −3.12 −0.12 −2.97 | 0.37 |
| O14 | 4.38 | 4.11 1.52 0.19 | 0.95 |
| O18 | 4.48 | 3.34 2.24 −1.97 | 1.31 |
| Ti73 | 4.68 | −4.68 −0.08 0.10 | 0.33 |
| O31 | 4.75 | −3.38 3.22 −0.87 | 1.15 |
| O33 | 4.75 | −1.51 0.53 4.47 | 0.54 |

VASP's levels round the last filled one were these, in eV.

```
 k-point     1 :       0.2300    0.3120    0.3330
  band No.  band energies     occupation
    263       0.8245      2.00000
    264       0.8617      2.00000
    265       0.9224      2.00000
    266       1.1079      2.00000
    267       2.1711      2.00000
    268       2.3737      2.00000
    269       3.7044      0.00000
    270       3.7559      0.00000
    271       3.8243      0.00000
    272       3.9179      0.00000
    273       3.9690      0.00000
    274       4.0214      0.00000
```

The mean potential at the atoms differs from the perfect cell's so that +0.162 eV is added to each, and the perfect cell's highest filled level, 1.586 eV, is taken away. The shares are from VASP's projections on the atoms.

| Band | Level (eV) | Filling | Atoms spanned | Largest shares |
|---|---|---|---|---|
| 267 | 0.75 | 1.00 | 1.4 | O26 83%, Sn74 9% |
| 268 | 0.95 | 1.00 | 1.4 | O26 84%, Sn74 6%, O21 3% |
| 269 | 2.28 | 0.00 | 1.4 | Ti71 86%, O13 4% |

VASP's potentials at the atoms were these, in eV.

```
       1 -77.1419       2 -75.9112       3 -77.3464       4 -75.8713       5 -77.0400
       6 -77.5243       7 -77.6760       8 -77.5405       9 -77.6395      10 -77.3412
      11 -77.0693      12 -76.7035      13 -77.2958      14 -77.2023      15 -77.6133
      16 -77.5704      17 -77.5839      18 -76.1980      19 -77.1896      20 -77.2194
      21 -77.0853      22 -76.0839      23 -77.1452      24 -77.5462      25 -76.9615
      26 -73.8818      27 -77.3007      28 -77.6534      29 -77.3432      30 -77.3821
      31 -75.8932      32 -77.1621      33 -76.6514      34 -77.5236      35 -77.6078
      36 -76.8274      37 -77.4816      38 -77.4976      39 -77.6266      40 -76.6485
      41 -77.4596      42 -76.0277      43 -77.4960      44 -77.0962      45 -77.8838
      46 -77.0791      47 -77.5122      48 -77.7941      49 -77.5659      50 -77.3296
      51 -77.0983      52 -77.6293      53 -76.2755      54 -76.8436      55 -77.6394
      56 -77.2882      57 -96.3177      58 -97.3367      59 -96.4745      60 -97.2643
      61 -97.1127      62 -96.7179      63 -95.3550      64 -96.2176      65 -97.4338
      66 -97.2359      67 -97.4211      68 -96.9074      69 -97.2078      70 -95.0954
      71 -61.2873      72 -60.6773      73 -61.1386      74-109.8789      75-111.2235
      76-109.9668      77-111.0102      78-109.6145      79-110.0912
```

Sn75, 4.2 Å away, lies 2.0 V from the far atoms' median. So the alignment leaves out O3, O9 and O48.

The point-charge model gives +0.781 eV for the images. Beyond 4.93 Å the 37 remaining far atoms' potentials differ from the model's by +0.275 V, with a scatter of 0.178 V. So E_corr = 0.781 − (−2)(0.275) = +1.332 eV.

E_defect − E_perfect = −737.4554 − (−766.4444) = 28.989 eV.

With the second sampling of k the same atoms gave this.

```
   1 F= -.73744590E+03 E0= -.73744590E+03  d E =-.449888E-36
```

There the difference is −737.4459 − (−766.4153) = 28.969 eV. The error bar is √(0.020² + 0.356² + 0.019²), which is rounded to 0.36 eV.

Against the pure elements, with E_F = 0, E_f = 28.989 + (1.332) + (−12.696) + (−2)(1.180) = 15.26 ± 0.36 eV. It becomes 15.26 + (−6.90) = 8.36 eV when fixed by the rival phases.

##### Charge −2, another start

VASP printed this energy after each step of the relaxation, in eV, and then these last iterations.

```
   1 F= -.73323837E+03 E0= -.73323810E+03  d E =-.556122E-03  mag=     2.0000
   1 F= -.73535280E+03 E0= -.73535278E+03  d E =-.735353E+03  mag=     2.0000
   2 F= -.73571769E+03 E0= -.73571769E+03  d E =-.735718E+03  mag=     2.0000
   3 F= -.73595900E+03 E0= -.73595900E+03  d E =-.735959E+03  mag=     2.0000
   4 F= -.73556068E+03 E0= -.73556068E+03  d E =-.735561E+03  mag=     2.0000
   5 F= -.73646070E+03 E0= -.73646070E+03  d E =-.736461E+03  mag=     2.0000
   6 F= -.73571265E+03 E0= -.73571265E+03  d E =-.735713E+03  mag=     2.0000
   7 F= -.73668018E+03 E0= -.73668018E+03  d E =-.736680E+03  mag=     2.0000
   8 F= -.73622537E+03 E0= -.73622537E+03  d E =-.736225E+03  mag=     2.0000
   9 F= -.73670716E+03 E0= -.73670716E+03  d E =-.736707E+03  mag=     2.0000
  10 F= -.73654925E+03 E0= -.73654925E+03  d E =-.736549E+03  mag=     2.0000
  11 F= -.73683471E+03 E0= -.73683471E+03  d E =-.736835E+03  mag=     2.0000
  12 F= -.73676261E+03 E0= -.73676261E+03  d E =-.736763E+03  mag=     2.0000
  13 F= -.73688794E+03 E0= -.73688794E+03  d E =-.736888E+03  mag=     2.0000
  14 F= -.73685562E+03 E0= -.73685562E+03  d E =-.736856E+03  mag=     2.0000
  15 F= -.73694401E+03 E0= -.73694401E+03  d E =-.736944E+03  mag=     2.0000
  16 F= -.73688033E+03 E0= -.73688033E+03  d E =-.736880E+03  mag=     2.0000
  17 F= -.73696027E+03 E0= -.73696027E+03  d E =-.736960E+03  mag=     2.0000
  18 F= -.73695415E+03 E0= -.73695415E+03  d E =-.736954E+03  mag=     2.0000
  19 F= -.73694554E+03 E0= -.73694554E+03  d E =-.736946E+03  mag=     2.0000
  20 F= -.73692471E+03 E0= -.73692471E+03  d E =-.736925E+03  mag=     2.0000
  21 F= -.73697919E+03 E0= -.73697919E+03  d E =-.736979E+03  mag=     2.0000
  22 F= -.73696734E+03 E0= -.73696734E+03  d E =-.736967E+03  mag=     2.0000
  23 F= -.73692579E+03 E0= -.73692579E+03  d E =-.736926E+03  mag=     2.0000
  24 F= -.73699564E+03 E0= -.73699564E+03  d E =-.736996E+03  mag=     2.0000
  25 F= -.73697718E+03 E0= -.73697718E+03  d E =-.736977E+03  mag=     2.0000
  26 F= -.73698337E+03 E0= -.73698337E+03  d E =-.736983E+03  mag=     2.0000
  27 F= -.73695232E+03 E0= -.73695232E+03  d E =-.736952E+03  mag=     2.0000
  28 F= -.73700230E+03 E0= -.73700230E+03  d E =-.737002E+03  mag=     2.0000
  29 F= -.73694618E+03 E0= -.73694618E+03  d E =-.736946E+03  mag=     2.0000
  30 F= -.73700534E+03 E0= -.73700534E+03  d E =-.737005E+03  mag=     2.0000
  31 F= -.73697965E+03 E0= -.73697965E+03  d E =-.736980E+03  mag=     2.0000
  32 F= -.73700934E+03 E0= -.73700934E+03  d E =-.737009E+03  mag=     2.0000
  33 F= -.73699585E+03 E0= -.73699585E+03  d E =-.736996E+03  mag=     2.0000
  34 F= -.73699906E+03 E0= -.73699906E+03  d E =-.736999E+03  mag=     2.0000
  35 F= -.73697654E+03 E0= -.73697654E+03  d E =-.736977E+03  mag=     2.0000
  36 F= -.73701200E+03 E0= -.73701200E+03  d E =-.737012E+03  mag=     2.0000
  37 F= -.73698251E+03 E0= -.73698251E+03  d E =-.736983E+03  mag=     2.0000
  38 F= -.73701383E+03 E0= -.73701383E+03  d E =-.737014E+03  mag=     2.0000
  39 F= -.73699668E+03 E0= -.73699668E+03  d E =-.736997E+03  mag=     2.0000
   1 F= -.73699764E+03 E0= -.73699764E+03  d E =-.386367E-11  mag=     2.0000
   1 F= -.73701433E+03 E0= -.73701433E+03  d E =-.134630E-13  mag=     2.0000

       N       E                     dE             d eps       ncg     rms          rms(c)
DAV:   1    -0.737014324515E+03   -0.73701E+03   -0.25957E-04   592   0.444E-02    0.294E-02
DAV:   2    -0.737014330149E+03   -0.56346E-05   -0.65090E-05   592   0.248E-02    0.206E-02
DAV:   3    -0.737014331841E+03   -0.16921E-05   -0.24838E-05   568   0.145E-02
   1 F= -.73701433E+03 E0= -.73701433E+03  d E =-.134630E-13  mag=     2.0000

  free  energy   TOTEN  =      -737.01433184 eV
  energy  without entropy=     -737.01433184  energy(sigma->0) =     -737.01433184
```

It has 2 holes more than the nominal charges would give. It started from the perfect crystal's positions, with the bonds round one or two ions bent to hold the extra charge, slightly shaken. In 42 steps F fell by 3.78 eV, E0 ended at −737.0143 eV, and the largest force ended at 0.292 eV/Å. The cell's moment is 2.00 μB. The relaxation and the second sampling of k took 121 min of wall time on 16 CPU cores.

Its atoms are O 1 to 56, S 57 to 70, Ti 71 to 73 and Sn 74 to 79. These are the relaxed atoms nearest to the defect, and any others that moved far or hold much spin, with the moments that VASP found in their spheres.

| Atom | From the defect (Å) | Offset x, y, z (Å) | Moved (Å) | Moment (μB) |
|---|---|---|---|---|
| O42 | 1.78 | −1.48 0.98 0.03 | 0.14 | 0.00 |
| O22 | 1.87 | 1.38 −1.25 −0.14 | 0.39 | 0.05 |
| O26 | 2.15 | −0.04 −0.59 −2.07 | 0.61 | 0.76 |
| O2 | 2.38 | −0.14 0.12 2.37 | 0.40 | 0.00 |
| O4 | 2.55 | 1.06 2.31 −0.18 | 0.68 | 0.01 |
| O39 | 2.74 | −1.45 −2.33 0.09 | 0.73 | 0.01 |
| S64 | 3.11 | −2.38 1.93 −0.52 | 0.21 | 0.01 |
| S62 | 3.26 | 2.56 −1.92 −0.62 | 0.06 | 0.00 |
| S57 | 3.31 | 2.36 2.20 −0.74 | 0.25 | 0.00 |
| S69 | 3.43 | −2.71 −2.03 −0.49 | 0.37 | 0.01 |
| Sn74 | 3.44 | 1.62 −0.15 −3.03 | 0.18 | −0.02 |
| O18 | 3.45 | 2.31 1.49 −2.08 | 0.07 | 0.00 |
| O14 | 3.48 | 3.23 1.28 0.14 | 0.24 | 0.00 |
| O47 | 3.58 | −2.58 −1.58 −1.92 | 0.26 | 0.02 |
| Sn75 | 4.20 | 0.49 −4.12 0.67 | 0.36 | 0.00 |
| O33 | 4.70 | −1.24 0.59 4.49 | 0.50 | 0.00 |
| O3 | 4.71 | 3.08 3.43 −0.95 | 0.54 | 0.00 |
| O20 | 4.81 | −1.31 3.86 2.56 | 0.07 | 0.10 |
| O36 | 4.88 | −3.57 −3.28 −0.60 | 0.88 | 0.09 |
| Sn78 | 5.16 | −0.42 5.05 0.99 | 0.13 | 0.42 |
| O27 | 6.16 | −1.16 5.24 −3.02 | 0.33 | 0.00 |

VASP's levels round the last filled one were these, in eV.

```
 spin component 1
 k-point     1 :       0.2300    0.3120    0.3330
  band No.  band energies     occupation
    264       0.7224      1.00000
    265       0.8035      1.00000
    266       0.9113      1.00000
    267       0.9848      1.00000
    268       1.2902      1.00000
    269       1.4444      1.00000
    270       3.7339      0.00000
    271       3.7466      0.00000
    272       3.8727      0.00000
    273       3.9929      0.00000
    274       4.1580      0.00000
    275       4.2619      0.00000
 spin component 2
 k-point     1 :       0.2300    0.3120    0.3330
  band No.  band energies     occupation
    262       0.7295      1.00000
    263       0.7800      1.00000
    264       0.9085      1.00000
    265       0.9884      1.00000
    266       1.0666      1.00000
    267       1.3139      1.00000
    268       2.5277      0.00000
    269       3.3524      0.00000
    270       3.7418      0.00000
    271       3.7562      0.00000
    272       3.8843      0.00000
    273       3.9947      0.00000
```

The mean potential at the atoms differs from the perfect cell's so that +0.131 eV is added to each, and the perfect cell's highest filled level, 1.586 eV, is taken away. The shares are from VASP's projections on the atoms.

| Spin | Band | Level (eV) | Filling | Atoms spanned | Largest shares |
|---|---|---|---|---|---|
| up | 269 | −0.01 | 1.00 | 5.6 | Sn78 38%, O20 9%, O36 9% |
| up | 270 | 2.28 | 0.00 | 2.4 | Ti72 62%, S63 13%, O55 7% |
| down | 267 | −0.14 | 1.00 | 5.2 | Sn75 40%, O8 11%, O3 9% |
| down | 268 | 1.07 | 0.00 | 3.7 | Sn78 49%, O20 10%, O36 9% |
| down | 269 | 1.90 | 0.00 | 1.5 | O26 82%, O22 5%, Sn74 4% |

An extra carrier sits on Sn78, 5.2 Å away, so this state is a polaron at a distance from the defect, and a nearer ion might bind it more strongly.

VASP's potentials at the atoms were these, in eV.

```
       1 -77.0765       2 -75.8852       3 -76.0369       4 -75.8992       5 -76.9716
       6 -77.4558       7 -77.5343       8 -76.7871       9 -77.1700      10 -77.3638
      11 -77.1139      12 -76.6037      13 -77.1425      14 -77.1059      15 -77.4561
      16 -77.3612      17 -77.5426      18 -77.0901      19 -77.2553      20 -77.5570
      21 -77.4962      22 -76.2768      23 -77.0729      24 -77.4533      25 -76.4671
      26 -75.9280      27 -77.5670      28 -77.6779      29 -77.1631      30 -77.1539
      31 -76.3220      32 -76.9391      33 -76.7121      34 -77.3978      35 -77.6349
      36 -77.4663      37 -77.6767      38 -77.4293      39 -76.6504      40 -76.7648
      41 -77.4548      42 -75.6754      43 -77.5076      44 -77.1932      45 -77.7149
      46 -77.0627      47 -77.5883      48 -77.0369      49 -77.5800      50 -77.2387
      51 -77.2263      52 -77.5985      53 -76.7391      54 -76.5663      55 -77.6366
      56 -77.6252      57 -96.2352      58 -97.2394      59 -96.4679      60 -97.1958
      61 -97.0164      62 -96.6014      63 -95.4247      64 -96.1595      65 -97.3274
      66 -97.1163      67 -97.2366      68 -97.1002      69 -97.0055      70 -95.3859
      71 -60.7332      72 -61.1426      73 -60.6957      74-110.4808      75-109.4055
      76-109.8888      77-110.8918      78-110.6124      79-110.0539
```

The point-charge model gives +0.781 eV for the images. Beyond 4.93 Å the 41 far atoms' potentials differ from the model's by +0.291 V, with a scatter of 0.252 V. So E_corr = 0.781 − (−2)(0.291) = +1.362 eV.

E_defect − E_perfect = −737.0143 − (−766.4444) = 29.430 eV.

With the second sampling of k the same atoms gave this.

```
   1 F= -.73698478E+03 E0= -.73698478E+03  d E =-.523962E-28  mag=     2.0000
```

There the difference is −736.9848 − (−766.4153) = 29.430 eV. The error bar is √(0.000² + 0.505² + 0.006²), which is rounded to 0.51 eV.

Against the pure elements, with E_F = 0, E_f = 29.430 + (1.362) + (−12.696) + (−2)(1.180) = 15.74 ± 0.51 eV. It becomes 15.74 + (−6.90) = 8.83 eV when fixed by the rival phases. The first start shown for this charge has a formation energy lower by 0.472 eV, and that one counts.

##### Charge −3

VASP printed this energy after each step of the relaxation, in eV, and then these last iterations.

```
   1 F= -.73165823E+03 E0= -.73165823E+03  d E =-.157245E-12  mag=     0.9930
   1 F= -.73407813E+03 E0= -.73407813E+03  d E =-.734078E+03  mag=     0.9999
   2 F= -.73433167E+03 E0= -.73433167E+03  d E =-.734332E+03  mag=     1.0000
   3 F= -.73369774E+03 E0= -.73369774E+03  d E =-.733698E+03  mag=     1.0000
   4 F= -.73468026E+03 E0= -.73468026E+03  d E =-.734680E+03  mag=     1.0000
   5 F= -.73433569E+03 E0= -.73433569E+03  d E =-.734336E+03  mag=     1.0000
   6 F= -.73485579E+03 E0= -.73485579E+03  d E =-.734856E+03  mag=     1.0000
   7 F= -.73462401E+03 E0= -.73462401E+03  d E =-.734624E+03  mag=     1.0000
   8 F= -.73496322E+03 E0= -.73496322E+03  d E =-.734963E+03  mag=     1.0000
   9 F= -.73476761E+03 E0= -.73476761E+03  d E =-.734768E+03  mag=     1.0000
  10 F= -.73500816E+03 E0= -.73500816E+03  d E =-.735008E+03  mag=     1.0000
  11 F= -.73490748E+03 E0= -.73490748E+03  d E =-.734907E+03  mag=     1.0000
  12 F= -.73500791E+03 E0= -.73500791E+03  d E =-.735008E+03  mag=     1.0000
  13 F= -.73497146E+03 E0= -.73497146E+03  d E =-.734971E+03  mag=     1.0000
  14 F= -.73503045E+03 E0= -.73503045E+03  d E =-.735030E+03  mag=     1.0000
  15 F= -.73497047E+03 E0= -.73497047E+03  d E =-.734970E+03  mag=     1.0000
  16 F= -.73505907E+03 E0= -.73505907E+03  d E =-.735059E+03  mag=     1.0000
  17 F= -.73501015E+03 E0= -.73501015E+03  d E =-.735010E+03  mag=     1.0000
  18 F= -.73506873E+03 E0= -.73506873E+03  d E =-.735069E+03  mag=     1.0000
  19 F= -.73505353E+03 E0= -.73505353E+03  d E =-.735054E+03  mag=     1.0000
  20 F= -.73506629E+03 E0= -.73506629E+03  d E =-.735066E+03  mag=     1.0000
  21 F= -.73502493E+03 E0= -.73502493E+03  d E =-.735025E+03  mag=     1.0000
  22 F= -.73507944E+03 E0= -.73507944E+03  d E =-.735079E+03  mag=     1.0000
  23 F= -.73507775E+03 E0= -.73507775E+03  d E =-.735078E+03  mag=     1.0000
  24 F= -.73508003E+03 E0= -.73508003E+03  d E =-.735080E+03  mag=     1.0000
  25 F= -.73507030E+03 E0= -.73507030E+03  d E =-.735070E+03  mag=     1.0000
  26 F= -.73507020E+03 E0= -.73507020E+03  d E =-.735070E+03  mag=     1.0000
  27 F= -.73505204E+03 E0= -.73505204E+03  d E =-.735052E+03  mag=     1.0000
  28 F= -.73506295E+03 E0= -.73506295E+03  d E =-.735063E+03  mag=     1.0000
  29 F= -.73501148E+03 E0= -.73501148E+03  d E =-.735011E+03  mag=     1.0000
   1 F= -.73506295E+03 E0= -.73506295E+03  d E =-.159460E-32  mag=     1.0000
   1 F= -.73508004E+03 E0= -.73508004E+03  d E =-.680163E-36  mag=     1.0000

       N       E                     dE             d eps       ncg     rms          rms(c)
...
DAV:   9    -0.735081744806E+03    0.20247E-02   -0.23389E-02  1600   0.495E-01    0.441E-01
DAV:  10    -0.735081313162E+03    0.43164E-03   -0.67862E-03  1608   0.285E-01    0.226E-01
DAV:  11    -0.735080701691E+03    0.61147E-03   -0.19828E-03  1392   0.216E-01    0.105E-01
DAV:  12    -0.735080064104E+03    0.63759E-03   -0.25851E-03  1240   0.284E-01    0.712E-02
DAV:  13    -0.735080056002E+03    0.81019E-05   -0.20249E-03  1344   0.144E-01    0.751E-02
DAV:  14    -0.735080043240E+03    0.12762E-04   -0.28026E-04   696   0.594E-02
   1 F= -.73508004E+03 E0= -.73508004E+03  d E =-.680163E-36  mag=     1.0000

  free  energy   TOTEN  =      -735.08004324 eV
  energy  without entropy=     -735.08004324  energy(sigma->0) =     -735.08004324
```

It has 1 hole more than the nominal charges would give. It started from the perfect crystal's positions, with the bonds round one or two ions bent to hold the extra charge, slightly shaken. In 32 steps F fell by 3.42 eV, E0 ended at −735.0800 eV, and the largest force ended at 0.542 eV/Å. The cell's moment is 1.00 μB. The relaxation and the second sampling of k took 63 min of wall time on 16 CPU cores.

Its atoms are O 1 to 56, S 57 to 70, Ti 71 to 73 and Sn 74 to 79. These are the relaxed atoms nearest to the defect, and any others that moved far or hold much spin, with the moments that VASP found in their spheres.

| Atom | From the defect (Å) | Offset x, y, z (Å) | Moved (Å) | Moment (μB) |
|---|---|---|---|---|
| O22 | 1.78 | 1.45 −1.03 −0.16 | 0.40 | 0.05 |
| O26 | 2.06 | −0.03 −0.43 −2.01 | 0.45 | 0.75 |
| O42 | 2.06 | −1.54 1.37 0.01 | 0.30 | 0.00 |
| O2 | 2.38 | −0.17 0.15 2.37 | 0.41 | 0.00 |
| O39 | 2.44 | −1.21 −2.12 0.03 | 0.42 | 0.00 |
| O4 | 2.57 | 1.14 2.29 −0.16 | 0.67 | 0.00 |
| S62 | 3.19 | 2.49 −1.89 −0.65 | 0.12 | 0.00 |
| S69 | 3.26 | −2.51 −2.00 −0.56 | 0.14 | 0.00 |
| S57 | 3.32 | 2.45 2.12 −0.71 | 0.21 | 0.00 |
| S64 | 3.38 | −2.60 2.08 −0.62 | 0.13 | 0.00 |
| O14 | 3.45 | 3.25 1.13 0.12 | 0.12 | 0.00 |
| Sn74 | 3.45 | 1.61 −0.11 −3.04 | 0.12 | −0.02 |
| O47 | 3.49 | −2.43 −1.52 −1.99 | 0.07 | 0.00 |
| O18 | 3.50 | 2.38 1.50 −2.09 | 0.09 | 0.00 |
| O31 | 4.37 | −2.51 3.51 −0.67 | 0.39 | 0.00 |
| O36 | 4.64 | −3.20 −3.30 −0.66 | 0.52 | 0.00 |
| O33 | 4.71 | −1.27 0.59 4.50 | 0.48 | 0.00 |
| O3 | 4.72 | 3.25 3.32 −0.87 | 0.62 | 0.00 |

VASP's levels round the last filled one were these, in eV.

```
 spin component 1
 k-point     1 :       0.2300    0.3120    0.3330
  band No.  band energies     occupation
    264       0.7981      1.00000
    265       0.8182      1.00000
    266       0.8718      1.00000
    267       0.9794      1.00000
    268       1.4135      1.00000
    269       1.5532      1.00000
    270       3.7437      0.00000
    271       3.8512      0.00000
    272       3.9377      0.00000
    273       4.0187      0.00000
    274       4.2309      0.00000
    275       4.3103      0.00000
 spin component 2
 k-point     1 :       0.2300    0.3120    0.3330
  band No.  band energies     occupation
    263       0.7990      1.00000
    264       0.8637      1.00000
    265       0.9693      1.00000
    266       1.0227      1.00000
    267       1.4172      1.00000
    268       1.5548      1.00000
    269       3.3392      0.00000
    270       3.7452      0.00000
    271       3.8520      0.00000
    272       3.9377      0.00000
    273       4.0188      0.00000
    274       4.2344      0.00000
```

The mean potential at the atoms differs from the perfect cell's so that +0.081 eV is added to each, and the perfect cell's highest filled level, 1.586 eV, is taken away. The shares are from VASP's projections on the atoms.

| Spin | Band | Level (eV) | Filling | Atoms spanned | Largest shares |
|---|---|---|---|---|---|
| up | 269 | 0.05 | 1.00 | 8.6 | Sn75 29%, Sn78 12%, O48 6% |
| up | 270 | 2.24 | 0.00 | 4.6 | S63 36%, O55 19%, O28 18% |
| down | 268 | 0.05 | 1.00 | 8.6 | Sn75 29%, Sn78 11%, O48 6% |
| down | 269 | 1.83 | 0.00 | 1.5 | O26 82%, O22 6%, Sn74 4% |

VASP's potentials at the atoms were these, in eV.

```
       1 -77.0840       2 -75.9500       3 -76.0250       4 -75.8395       5 -77.0103
       6 -77.5558       7 -77.6481       8 -76.8715       9 -77.0177      10 -77.2394
      11 -77.1853      12 -76.7409      13 -77.1289      14 -77.0247      15 -77.4771
      16 -77.4210      17 -77.6158      18 -77.1003      19 -77.3047      20 -76.8509
      21 -77.5521      22 -76.2488      23 -77.1691      24 -77.2798      25 -76.5526
      26 -75.9326      27 -77.6386      28 -77.6955      29 -77.2606      30 -77.1763
      31 -75.9767      32 -77.0095      33 -76.7659      34 -77.4567      35 -77.7463
      36 -76.8122      37 -77.2412      38 -77.3768      39 -76.3440      40 -76.8216
      41 -77.3848      42 -75.6858      43 -77.5342      44 -77.2078      45 -77.8752
      46 -77.0551      47 -77.3695      48 -76.8494      49 -77.6621      50 -77.2557
      51 -77.2033      52 -77.4560      53 -76.4555      54 -76.4992      55 -77.6471
      56 -77.6782      57 -96.2201      58 -97.3029      59 -96.5269      60 -96.9282
      61 -97.1326      62 -96.6478      63 -95.4324      64 -96.0814      65 -97.4189
      66 -97.1461      67 -97.0469      68 -97.1563      69 -96.7348      70 -95.4668
      71 -60.7218      72 -60.7713      73 -60.6984      74-110.5170      75-109.3176
      76-109.9822      77-110.8148      78-109.3992      79-110.1240
```

The point-charge model gives +1.757 eV for the images. Beyond 4.93 Å the 41 far atoms' potentials differ from the model's by +0.188 V, with a scatter of 0.111 V. So E_corr = 1.757 − (−3)(0.188) = +2.322 eV.

E_defect − E_perfect = −735.0800 − (−766.4444) = 31.364 eV.

With the second sampling of k the same atoms gave this.

```
   1 F= -.73504888E+03 E0= -.73504888E+03  d E =-.244441E-12  mag=     1.0000
```

There the difference is −735.0489 − (−766.4153) = 31.366 eV. The error bar is √(0.002² + 0.332² + 0.006²), which is rounded to 0.33 eV.

Against the pure elements, with E_F = 0, E_f = 31.364 + (2.322) + (−12.696) + (−3)(1.180) = 17.45 ± 0.33 eV. It becomes 17.45 + (−6.90) = 10.55 eV when fixed by the rival phases.

##### Its transition levels

Its lowest states cross where E_F = (15.26 − (11.11))/2 = 2.07 eV, from 0 to −2 and E_F = (17.45 − (15.26))/1 = 2.19 eV, from −2 to −3. This leaves out charge −4, for which no run reached a usable energy, and which could add a level or replace one.

#### The Ti interstitial, from void 6

##### Charge +4

VASP printed this energy after each step of the relaxation, in eV, and then these last iterations.

```
   1 F= -.79306873E+03 E0= -.79306873E+03  d E =-.593055E-06
   1 F= -.79455426E+03 E0= -.79455426E+03  d E =-.794554E+03
   2 F= -.79272817E+03 E0= -.79272817E+03  d E =-.792728E+03
   3 F= -.79483698E+03 E0= -.79483698E+03  d E =-.794837E+03
   4 F= -.79455347E+03 E0= -.79455347E+03  d E =-.794553E+03
   5 F= -.79500665E+03 E0= -.79500665E+03  d E =-.795007E+03
   6 F= -.79468049E+03 E0= -.79468049E+03  d E =-.794680E+03
   7 F= -.79510695E+03 E0= -.79510695E+03  d E =-.795107E+03
   8 F= -.79475445E+03 E0= -.79475445E+03  d E =-.794754E+03
   9 F= -.79512295E+03 E0= -.79512295E+03  d E =-.795123E+03
  10 F= -.79495445E+03 E0= -.79495445E+03  d E =-.794954E+03
  11 F= -.79518131E+03 E0= -.79518131E+03  d E =-.795181E+03
  12 F= -.79504106E+03 E0= -.79504106E+03  d E =-.795041E+03
  13 F= -.79522691E+03 E0= -.79522691E+03  d E =-.795227E+03
  14 F= -.79513769E+03 E0= -.79513769E+03  d E =-.795138E+03
  15 F= -.79523528E+03 E0= -.79523528E+03  d E =-.795235E+03
  16 F= -.79519019E+03 E0= -.79519019E+03  d E =-.795190E+03
  17 F= -.79524837E+03 E0= -.79524837E+03  d E =-.795248E+03
  18 F= -.79521940E+03 E0= -.79521940E+03  d E =-.795219E+03
  19 F= -.79525363E+03 E0= -.79525363E+03  d E =-.795254E+03
  20 F= -.79524002E+03 E0= -.79524002E+03  d E =-.795240E+03
  21 F= -.79525023E+03 E0= -.79525023E+03  d E =-.795250E+03
  22 F= -.79521798E+03 E0= -.79521798E+03  d E =-.795218E+03
  23 F= -.79524933E+03 E0= -.79524933E+03  d E =-.795249E+03
  24 F= -.79524265E+03 E0= -.79524265E+03  d E =-.795243E+03
   1 F= -.79524312E+03 E0= -.79524312E+03  d E =-.852577E-16

       N       E                     dE             d eps       ncg     rms          rms(c)
DAV:   1    -0.795243125047E+03   -0.79524E+03   -0.11172E-05   312   0.732E-03    0.511E-03
DAV:   2    -0.795243124351E+03    0.69622E-06   -0.27864E-06   312   0.525E-03    0.313E-03
DAV:   3    -0.795243124745E+03   -0.39439E-06   -0.11984E-06   312   0.266E-03
   1 F= -.79524312E+03 E0= -.79524312E+03  d E =-.852577E-16

  free  energy   TOTEN  =      -795.24312475 eV
  energy  without entropy=     -795.24312475  energy(sigma->0) =     -795.24312475
```

At this charge every ion could keep its nominal one. It started from PET-MAD's structure, slightly shaken. In 26 steps F fell by 2.17 eV, E0 ended at −795.2431 eV, and the largest force ended at 0.426 eV/Å. Its electrons are even in number, and this run had no unpaired spins. The relaxation and the second sampling of k took 62 min of wall time on 16 CPU cores.

Its atoms are O 1 to 56, S 57 to 70, Ti 71 to 75 and Sn 76 to 81. These are the relaxed atoms nearest to the defect, and any others that moved far.

| Atom | From the defect (Å) | Offset x, y, z (Å) | Moved (Å) |
|---|---|---|---|
| Ti75 (the defect's) | 0.00 | 0.00 0.00 0.00 |  |
| O20 | 1.85 | −1.38 1.21 0.30 | 0.58 |
| O33 | 2.04 | −0.69 −1.09 1.57 | 0.50 |
| O38 | 2.04 | 1.52 0.46 1.29 | 0.52 |
| O37 | 2.08 | 1.00 1.75 −0.50 | 0.66 |
| O2 | 2.08 | 0.41 −2.04 −0.16 | 0.34 |
| O42 | 2.20 | −1.18 −0.83 −1.67 | 0.51 |
| O4 | 2.43 | 1.23 −0.47 −2.04 | 0.14 |
| S59 | 2.76 | −0.29 −2.50 1.14 | 0.22 |
| S67 | 2.76 | 2.07 1.73 0.60 | 0.39 |
| Ti72 | 3.26 | 0.24 −2.24 −2.35 | 0.20 |
| S60 | 3.33 | −2.79 1.66 0.76 | 0.37 |
| S64 | 3.43 | −2.19 −0.12 −2.64 | 0.23 |
| O31 | 3.53 | −1.86 1.26 −2.72 | 0.12 |
| O48 | 3.71 | 3.39 1.50 0.08 | 0.54 |
| O10 | 3.74 | −3.29 0.64 1.66 | 0.32 |
| Sn80 | 3.79 | −0.49 3.48 −1.42 | 0.56 |
| O52 | 3.81 | 2.01 2.89 1.46 | 0.41 |
| O9 | 4.02 | −3.57 1.79 −0.45 | 0.36 |
| O46 | 4.50 | −2.05 −0.83 −3.92 | 0.55 |
| Sn78 | 4.59 | −2.60 0.02 3.79 | 0.40 |
| O36 | 4.97 | 1.47 4.03 −2.51 | 0.33 |

These pairs are much closer than any of their kind in the perfect crystal: Ti–Ti at 3.26 Å.

VASP's levels round the last filled one were these, in eV.

```
 k-point     1 :       0.2300    0.3120    0.3330
  band No.  band energies     occupation
    270       0.7971      2.00000
    271       0.8300      2.00000
    272       1.2383      2.00000
    273       1.2918      2.00000
    274       1.3840      2.00000
    275       1.4675      2.00000
    276       3.0581      0.00000
    277       3.2141      0.00000
    278       3.6938      0.00000
    279       3.8958      0.00000
    280       4.1332      0.00000
    281       4.2600      0.00000
```

The mean potential at the atoms differs from the perfect cell's so that −0.090 eV is added to each, and the perfect cell's highest filled level, 1.586 eV, is taken away. The shares are from VASP's projections on the atoms.

| Band | Level (eV) | Filling | Atoms spanned | Largest shares |
|---|---|---|---|---|
| 275 | −0.21 | 1.00 | 7.3 | Sn78 33%, O40 10%, O1 7% |
| 276 | 1.38 | 0.00 | 1.3 | Ti75 87%, O33 4%, O20 3% |
| 277 | 1.54 | 0.00 | 1.4 | Ti75 85%, O20 4%, O38 3% |
| 278 | 2.02 | 0.00 | 1.6 | Ti75 79%, Ti72 4%, O2 3% |

VASP's potentials at the atoms were these, in eV.

```
       1 -76.5489       2 -77.8394       3 -76.2820       4 -77.5615       5 -76.1165
       6 -76.5407       7 -76.9595       8 -76.7768       9 -77.0283      10 -76.9505
      11 -77.4177      12 -75.9627      13 -77.2349      14 -77.3314      15 -76.8207
      16 -76.6994      17 -76.9779      18 -77.3086      19 -77.3995      20 -78.0904
      21 -76.8997      22 -77.6389      23 -76.4025      24 -77.2473      25 -75.9289
      26 -76.8610      27 -76.7691      28 -77.1586      29 -76.1216      30 -76.4591
      31 -76.4120      32 -77.3129      33 -77.6357      34 -76.4628      35 -76.9537
      36 -77.1007      37 -77.6403      38 -77.7552      39 -77.6247      40 -75.8309
      41 -76.7157      42 -77.7421      43 -76.8685      44 -77.0961      45 -76.9078
      46 -77.3597      47 -77.4286      48 -76.8470      49 -76.8647      50 -77.3924
      51 -76.5236      52 -77.1369      53 -75.8055      54 -76.3322      55 -76.9989
      56 -76.8225      57 -96.7677      58 -96.5030      59 -97.0996      60 -96.9928
      61 -96.2761      62 -96.9958      63 -94.7676      64 -96.8272      65 -96.3474
      66 -96.2607      67 -96.9447      68 -96.2673      69 -97.1147      70 -94.4573
      71 -60.4407      72 -60.8169      73 -60.3963      74 -60.7168      75 -62.0043
      76-110.2834      77-109.0336      78-109.0241      79-110.3075      80-109.1151
      81-109.2680
```

The point-charge model gives +3.124 eV for the images. Beyond 4.93 Å the 41 far atoms' potentials differ from the model's by +0.009 V, with a scatter of 0.163 V. So E_corr = 3.124 − (+4)(0.009) = +3.088 eV.

E_defect − E_perfect = −795.2431 − (−766.4444) = −28.799 eV.

With the second sampling of k the same atoms gave this.

```
   1 F= -.79520493E+03 E0= -.79520493E+03  d E =-.765398E-53
```

There the difference is −795.2049 − (−766.4153) = −28.790 eV. The error bar is √(0.009² + 0.654² + 0.017²), which is rounded to 0.66 eV.

Against the pure elements, with E_F = 0, E_f = −28.799 + (3.088) − (−12.696) + (+4)(1.180) = −8.29 ± 0.66 eV. It becomes −8.29 − (−6.90) = −1.39 eV when fixed by the rival phases.

##### Charge +3

VASP printed this energy after each step of the relaxation, in eV, and then these last iterations.

```
   1 F= -.78964358E+03 E0= -.78964358E+03  d E =-.455160E-17  mag=     0.9993
   1 F= -.79135442E+03 E0= -.79135442E+03  d E =-.791354E+03  mag=     0.9995
   2 F= -.79164310E+03 E0= -.79164310E+03  d E =-.791643E+03  mag=     1.0000
   3 F= -.79115257E+03 E0= -.79115257E+03  d E =-.791153E+03  mag=     1.0001
   4 F= -.79208692E+03 E0= -.79208692E+03  d E =-.792087E+03  mag=     1.0000
   5 F= -.79110014E+03 E0= -.79110014E+03  d E =-.791100E+03  mag=     1.0000
   6 F= -.79199752E+03 E0= -.79199752E+03  d E =-.791998E+03  mag=     1.0003
   7 F= -.79224029E+03 E0= -.79224029E+03  d E =-.792240E+03  mag=     1.0000
   8 F= -.79229651E+03 E0= -.79229651E+03  d E =-.792297E+03  mag=     1.0000
   9 F= -.79203630E+03 E0= -.79203630E+03  d E =-.792036E+03  mag=     1.0000
  10 F= -.79229555E+03 E0= -.79229555E+03  d E =-.792296E+03  mag=     0.9998
  11 F= -.79224581E+03 E0= -.79224581E+03  d E =-.792246E+03  mag=     1.0000
  12 F= -.79236633E+03 E0= -.79236633E+03  d E =-.792366E+03  mag=     1.0000
  13 F= -.79226466E+03 E0= -.79226466E+03  d E =-.792265E+03  mag=     0.9999
  14 F= -.79238383E+03 E0= -.79238383E+03  d E =-.792384E+03  mag=     1.0000
  15 F= -.79235121E+03 E0= -.79235121E+03  d E =-.792351E+03  mag=     1.0001
  16 F= -.79239643E+03 E0= -.79239643E+03  d E =-.792396E+03  mag=     1.0001
  17 F= -.79237495E+03 E0= -.79237495E+03  d E =-.792375E+03  mag=     1.0001
  18 F= -.79239135E+03 E0= -.79239135E+03  d E =-.792391E+03  mag=     1.0000
  19 F= -.79239302E+03 E0= -.79239302E+03  d E =-.792393E+03  mag=     1.0000
  20 F= -.79238077E+03 E0= -.79238077E+03  d E =-.792381E+03  mag=     1.0000
  21 F= -.79237636E+03 E0= -.79237636E+03  d E =-.792376E+03  mag=     1.0000
  22 F= -.79235228E+03 E0= -.79235228E+03  d E =-.792352E+03  mag=     1.0000
  23 F= -.79239876E+03 E0= -.79239876E+03  d E =-.792399E+03  mag=     1.0000
   1 F= -.79239868E+03 E0= -.79239868E+03  d E =-.320339E-19  mag=     1.0000

       N       E                     dE             d eps       ncg     rms          rms(c)
DAV:   1    -0.792398805083E+03   -0.79240E+03   -0.14780E-03  1216   0.143E-01    0.800E-02
DAV:   2    -0.792398706364E+03    0.98719E-04   -0.10592E-03  1144   0.105E-01    0.569E-02
DAV:   3    -0.792398675775E+03    0.30588E-04   -0.21948E-04   712   0.493E-02    0.200E-02
DAV:   4    -0.792398677975E+03   -0.21996E-05   -0.97381E-05   624   0.303E-02
   1 F= -.79239868E+03 E0= -.79239868E+03  d E =-.320339E-19  mag=     1.0000

  free  energy   TOTEN  =      -792.39867797 eV
  energy  without entropy=     -792.39867797  energy(sigma->0) =     -792.39867797
```

It has 1 electron more than the nominal charges would give. It started from PET-MAD's structure, with the bonds round one or two ions bent to hold the extra charge, slightly shaken. In 25 steps F fell by 2.76 eV, E0 ended at −792.3987 eV, and the largest force ended at 0.430 eV/Å. The cell's moment is 1.00 μB. The relaxation and the second sampling of k took 58 min of wall time on 16 CPU cores.

Its atoms are O 1 to 56, S 57 to 70, Ti 71 to 75 and Sn 76 to 81. These are the relaxed atoms nearest to the defect, and any others that moved far or hold much spin, with the moments that VASP found in their spheres.

| Atom | From the defect (Å) | Offset x, y, z (Å) | Moved (Å) | Moment (μB) |
|---|---|---|---|---|
| Ti75 (the defect's) | 0.00 | 0.00 0.00 0.00 |  | 0.92 |
| O20 | 1.99 | −1.42 1.36 0.32 | 0.42 | −0.01 |
| O38 | 2.09 | 1.48 0.61 1.35 | 0.34 | −0.01 |
| O2 | 2.12 | 0.22 −2.10 −0.14 | 0.27 | −0.01 |
| O37 | 2.18 | 0.99 1.88 −0.49 | 0.48 | 0.00 |
| O33 | 2.22 | −0.89 −1.18 1.65 | 0.36 | 0.01 |
| O4 | 2.32 | 1.10 −0.48 −1.98 | 0.19 | 0.00 |
| O42 | 2.40 | −1.34 −0.91 −1.76 | 0.40 | 0.00 |
| S67 | 2.81 | 2.02 1.85 0.62 | 0.25 | 0.01 |
| S59 | 2.82 | −0.49 −2.53 1.16 | 0.17 | 0.00 |
| Ti72 | 3.24 | 0.09 −2.27 −2.31 | 0.21 | 0.01 |
| S60 | 3.39 | −2.82 1.72 0.75 | 0.26 | 0.00 |
| S64 | 3.54 | −2.32 −0.14 −2.67 | 0.22 | 0.00 |
| O31 | 3.59 | −1.98 1.23 −2.72 | 0.15 | 0.00 |
| O48 | 3.72 | 3.35 1.60 0.14 | 0.39 | 0.00 |
| Sn80 | 3.73 | −0.59 3.40 −1.42 | 0.46 | 0.00 |
| O46 | 4.65 | −2.25 −0.78 −4.00 | 0.45 | 0.00 |

These pairs are much closer than any of their kind in the perfect crystal: Ti–Ti at 3.24 Å.

VASP's levels round the last filled one were these, in eV.

```
 spin component 1
 k-point     1 :       0.2300    0.3120    0.3330
  band No.  band energies     occupation
    271       0.8048      1.00000
    272       1.2907      1.00000
    273       1.3586      1.00000
    274       1.4049      1.00000
    275       1.4673      1.00000
    276       2.8816      1.00000
    277       3.8466      0.00000
    278       3.9169      0.00000
    279       4.1211      0.00000
    280       4.2855      0.00000
    281       4.2955      0.00000
    282       4.3521      0.00000
 spin component 2
 k-point     1 :       0.2300    0.3120    0.3330
  band No.  band energies     occupation
    270       0.7641      1.00000
    271       0.8049      1.00000
    272       1.2967      1.00000
    273       1.3628      1.00000
    274       1.4066      1.00000
    275       1.4693      1.00000
    276       3.9159      0.00000
    277       4.1174      0.00000
    278       4.2856      0.00000
    279       4.3040      0.00000
    280       4.3527      0.00000
    281       4.4178      0.00000
```

The mean potential at the atoms differs from the perfect cell's so that −0.126 eV is added to each, and the perfect cell's highest filled level, 1.586 eV, is taken away. The shares are from VASP's projections on the atoms.

| Spin | Band | Level (eV) | Filling | Atoms spanned | Largest shares |
|---|---|---|---|---|---|
| up | 276 | 1.17 | 1.00 | 1.2 | Ti75 90% |
| up | 277 | 2.14 | 0.00 | 2.3 | Ti75 63%, Ti72 19%, Ti74 6% |
| down | 275 | −0.24 | 1.00 | 10.1 | Sn77 23%, Sn78 18%, O40 5% |
| down | 276 | 2.20 | 0.00 | 1.6 | Ti72 78%, Ti74 12%, O22 3% |

VASP's potentials at the atoms were these, in eV.

```
       1 -76.5118       2 -77.5466       3 -76.3842       4 -77.6612       5 -76.1117
       6 -76.6459       7 -76.9496       8 -76.7599       9 -76.8101      10 -76.7209
      11 -77.3875      12 -75.9779      13 -77.0311      14 -77.3917      15 -76.8057
      16 -76.7294      17 -77.0655      18 -77.4087      19 -77.4563      20 -77.3121
      21 -76.9262      22 -77.6906      23 -76.3664      24 -77.0035      25 -75.9470
      26 -76.8671      27 -76.8053      28 -77.0306      29 -76.2772      30 -76.4911
      31 -76.3448      32 -77.2339      33 -76.9755      34 -76.5532      35 -77.0198
      36 -77.1435      37 -77.2970      38 -77.4945      39 -77.6412      40 -75.9077
      41 -76.7036      42 -77.5180      43 -76.7988      44 -77.0815      45 -76.9473
      46 -77.2466      47 -77.4804      48 -76.8568      49 -76.8433      50 -77.4048
      51 -76.5088      52 -77.1473      53 -75.9411      54 -76.2932      55 -76.9208
      56 -76.8766      57 -96.8799      58 -96.5583      59 -96.9169      60 -96.7275
      61 -96.2698      62 -97.0220      63 -94.6900      64 -96.7513      65 -96.4354
      66 -96.2919      67 -96.8897      68 -96.3150      69 -97.1622      70 -94.5257
      71 -60.3697      72 -60.8064      73 -60.4369      74 -60.7176      75 -59.8590
      76-110.3833      77-108.9301      78-109.0629      79-110.3269      80-109.0597
      81-109.2710
```

The point-charge model gives +1.757 eV for the images. Beyond 4.93 Å the 42 far atoms' potentials differ from the model's by −0.050 V, with a scatter of 0.136 V. So E_corr = 1.757 − (+3)(−0.050) = +1.909 eV.

E_defect − E_perfect = −792.3987 − (−766.4444) = −25.954 eV.

With the second sampling of k the same atoms gave this.

```
   1 F= -.79236402E+03 E0= -.79236402E+03  d E =-.867418E-19  mag=     1.0000
```

There the difference is −792.3640 − (−766.4153) = −25.949 eV. The error bar is √(0.006² + 0.407² + 0.006²), which is rounded to 0.41 eV.

Against the pure elements, with E_F = 0, E_f = −25.954 + (1.909) − (−12.696) + (+3)(1.180) = −7.81 ± 0.41 eV. It becomes −7.81 − (−6.90) = −0.91 eV when fixed by the rival phases.

##### Charge +2

VASP printed this energy after each step of the relaxation, in eV, and then these last iterations.

```
   1 F= -.78419530E+03 E0= -.78419530E+03  d E =-.790789E-27  mag=    -0.0000
   1 F= -.78520399E+03 E0= -.78519786E+03  d E =-.785204E+03  mag=     0.6798
   2 F= -.78041779E+03 E0= -.78041222E+03  d E =-.780418E+03  mag=     0.1232
   3 F= -.78722377E+03 E0= -.78721733E+03  d E =-.787224E+03  mag=     0.5235
   4 F= -.78762220E+03 E0= -.78761560E+03  d E =-.787622E+03  mag=     0.6403
   5 F= -.78734181E+03 E0= -.78733617E+03  d E =-.787342E+03  mag=     0.9860
   6 F= -.78815015E+03 E0= -.78814451E+03  d E =-.788150E+03  mag=     0.9805
   7 F= -.78760184E+03 E0= -.78759680E+03  d E =-.787602E+03  mag=     1.3637
   8 F= -.78834612E+03 E0= -.78834080E+03  d E =-.788346E+03  mag=     1.2688
   9 F= -.78742803E+03 E0= -.78742803E+03  d E =-.787428E+03  mag=     2.0000
  10 F= -.78853704E+03 E0= -.78853704E+03  d E =-.788537E+03  mag=     2.0000
  11 F= -.78829561E+03 E0= -.78829561E+03  d E =-.788296E+03  mag=     2.0000
  12 F= -.78857593E+03 E0= -.78857593E+03  d E =-.788576E+03  mag=     2.0000
  13 F= -.78849959E+03 E0= -.78849959E+03  d E =-.788500E+03  mag=     2.0000
  14 F= -.78859858E+03 E0= -.78859858E+03  d E =-.788599E+03  mag=     2.0000
  15 F= -.78857094E+03 E0= -.78857094E+03  d E =-.788571E+03  mag=     2.0000
  16 F= -.78860620E+03 E0= -.78860620E+03  d E =-.788606E+03  mag=     2.0000
  17 F= -.78857589E+03 E0= -.78857589E+03  d E =-.788576E+03  mag=     2.0000
  18 F= -.78860783E+03 E0= -.78860783E+03  d E =-.788608E+03  mag=     2.0000
  19 F= -.78858629E+03 E0= -.78858629E+03  d E =-.788586E+03  mag=     2.0000
  20 F= -.78861258E+03 E0= -.78861258E+03  d E =-.788613E+03  mag=     2.0000
  21 F= -.78858292E+03 E0= -.78858292E+03  d E =-.788583E+03  mag=     2.0000
  22 F= -.78860736E+03 E0= -.78860736E+03  d E =-.788607E+03  mag=     2.0000
  23 F= -.78857786E+03 E0= -.78857786E+03  d E =-.788578E+03  mag=     2.0000
  24 F= -.78860717E+03 E0= -.78860717E+03  d E =-.788607E+03  mag=     2.0000
  25 F= -.78857163E+03 E0= -.78857163E+03  d E =-.788572E+03  mag=     2.0000
   1 F= -.78860818E+03 E0= -.78860818E+03  d E =-.383925E-25  mag=     2.0000

       N       E                     dE             d eps       ncg     rms          rms(c)
DAV:   1    -0.788608204387E+03   -0.78861E+03   -0.14152E-03   696   0.881E-02    0.175E-01
DAV:   2    -0.788608188090E+03    0.16297E-04   -0.23824E-04   632   0.428E-02    0.142E-01
DAV:   3    -0.788608183985E+03    0.41053E-05   -0.73309E-05   608   0.244E-02
   1 F= -.78860818E+03 E0= -.78860818E+03  d E =-.383925E-25  mag=     2.0000

  free  energy   TOTEN  =      -788.60818399 eV
  energy  without entropy=     -788.60818399  energy(sigma->0) =     -788.60818399
```

It has 2 electrons more than the nominal charges would give. It started from PET-MAD's structure, with the bonds round one or two ions bent to hold the extra charge, slightly shaken. In 27 steps F fell by 4.41 eV, E0 ended at −788.6082 eV, and the largest force ended at 0.251 eV/Å. The cell's moment is 2.00 μB. The relaxation and the second sampling of k took 142 min of wall time on 16 CPU cores.

Its atoms are O 1 to 56, S 57 to 70, Ti 71 to 75 and Sn 76 to 81. These are the relaxed atoms nearest to the defect, and any others that moved far or hold much spin, with the moments that VASP found in their spheres.

| Atom | From the defect (Å) | Offset x, y, z (Å) | Moved (Å) | Moment (μB) |
|---|---|---|---|---|
| Ti75 (the defect's) | 0.00 | 0.00 0.00 0.00 |  | 1.35 |
| O20 | 2.09 | −1.42 1.47 0.43 | 0.31 | 0.00 |
| O2 | 2.16 | 0.14 −2.15 −0.01 | 0.19 | −0.01 |
| O37 | 2.24 | 1.04 1.95 −0.36 | 0.41 | 0.00 |
| O38 | 2.24 | 1.52 0.68 1.50 | 0.26 | 0.00 |
| O4 | 2.25 | 1.14 −0.43 −1.90 | 0.14 | −0.01 |
| O42 | 2.31 | −1.38 −0.79 −1.67 | 0.40 | 0.00 |
| O33 | 2.36 | −0.92 −1.20 1.81 | 0.32 | 0.00 |
| S67 | 2.88 | 2.03 1.90 0.76 | 0.21 | 0.00 |
| S59 | 2.90 | −0.53 −2.53 1.30 | 0.13 | 0.00 |
| Ti72 | 3.07 | 0.07 −2.20 −2.15 | 0.12 | 0.40 |
| S60 | 3.44 | −2.82 1.78 0.84 | 0.21 | 0.00 |
| S64 | 3.51 | −2.38 −0.09 −2.58 | 0.16 | 0.01 |
| S57 | 3.57 | 2.42 −0.05 −2.62 | 0.10 | 0.01 |
| Sn80 | 3.67 | −0.58 3.39 −1.28 | 0.45 | 0.00 |
| O48 | 3.78 | 3.38 1.67 0.28 | 0.33 | 0.00 |
| O46 | 4.58 | −2.29 −0.76 −3.90 | 0.41 | 0.00 |

These pairs are much closer than any of their kind in the perfect crystal: Ti–Ti at 3.07 Å.

VASP's levels round the last filled one were these, in eV.

```
 spin component 1
 k-point     1 :       0.2300    0.3120    0.3330
  band No.  band energies     occupation
    272       1.2891      1.00000
    273       1.3291      1.00000
    274       1.4569      1.00000
    275       1.5298      1.00000
    276       3.5134      1.00000
    277       3.7355      1.00000
    278       4.0362      0.00000
    279       4.1513      0.00000
    280       4.2933      0.00000
    281       4.3879      0.00000
    282       4.4729      0.00000
    283       4.4874      0.00000
 spin component 2
 k-point     1 :       0.2300    0.3120    0.3330
  band No.  band energies     occupation
    270       0.7209      1.00000
    271       0.7721      1.00000
    272       1.2914      1.00000
    273       1.3310      1.00000
    274       1.4641      1.00000
    275       1.5351      1.00000
    276       4.2170      0.00000
    277       4.3005      0.00000
    278       4.3937      0.00000
    279       4.4742      0.00000
    280       4.5104      0.00000
    281       4.5506      0.00000
```

The mean potential at the atoms differs from the perfect cell's so that −0.170 eV is added to each, and the perfect cell's highest filled level, 1.586 eV, is taken away. The shares are from VASP's projections on the atoms.

| Spin | Band | Level (eV) | Filling | Atoms spanned | Largest shares |
|---|---|---|---|---|---|
| up | 276 | 1.76 | 1.00 | 1.3 | Ti75 87%, Ti72 7% |
| up | 277 | 1.98 | 1.00 | 2.6 | Ti75 54%, Ti72 31%, Ti74 3% |
| up | 278 | 2.28 | 0.00 | 2.7 | Ti72 51%, Ti75 33%, Ti74 8% |
| down | 275 | −0.22 | 1.00 | 5.4 | Sn77 41%, O25 7%, O48 7% |
| down | 276 | 2.46 | 0.00 | 1.3 | Ti74 88%, O14 3% |

VASP's potentials at the atoms were these, in eV.

```
       1 -76.6317       2 -77.4083       3 -76.3867       4 -77.5297       5 -76.1178
       6 -76.7918       7 -77.0421       8 -76.6200       9 -76.7979      10 -76.7615
      11 -77.2426      12 -75.9733      13 -76.9619      14 -77.3363      15 -76.8669
      16 -76.7539      17 -77.1350      18 -77.2839      19 -77.2700      20 -77.0165
      21 -76.9494      22 -77.2559      23 -76.4084      24 -77.0080      25 -75.9480
      26 -76.2032      27 -76.8409      28 -76.9788      29 -76.4573      30 -76.5398
      31 -76.2640      32 -77.1884      33 -76.7809      34 -76.7049      35 -77.0524
      36 -76.9997      37 -77.1587      38 -77.3203      39 -77.3997      40 -75.9633
      41 -76.7678      42 -77.3680      43 -76.9026      44 -77.0654      45 -77.1157
      46 -77.1905      47 -77.4005      48 -76.7658      49 -76.9151      50 -77.3613
      51 -76.5272      52 -77.1134      53 -76.0199      54 -76.2378      55 -76.8924
      56 -76.9161      57 -96.8157      58 -96.6758      59 -96.8578      60 -96.6804
      61 -96.3352      62 -96.8320      63 -94.6713      64 -96.6815      65 -96.6045
      66 -96.3493      67 -96.8395      68 -96.3666      69 -97.0517      70 -94.5940
      71 -60.3200      72 -59.8642      73 -60.4437      74 -60.6170      75 -58.3702
      76-110.2946      77-108.8968      78-109.1631      79-110.3531      80-109.0292
      81-109.2836
```

The point-charge model gives +0.781 eV for the images. Beyond 4.93 Å the 40 far atoms' potentials differ from the model's by −0.126 V, with a scatter of 0.088 V. So E_corr = 0.781 − (+2)(−0.126) = +1.032 eV.

E_defect − E_perfect = −788.6082 − (−766.4444) = −22.164 eV.

With the second sampling of k the same atoms gave this.

```
   1 F= -.78856975E+03 E0= -.78856975E+03  d E =-.144751E-15  mag=     2.0000
```

There the difference is −788.5697 − (−766.4153) = −22.154 eV. The error bar is √(0.009² + 0.175² + 0.010²), which is rounded to 0.18 eV.

Against the pure elements, with E_F = 0, E_f = −22.164 + (1.032) − (−12.696) + (+2)(1.180) = −6.08 ± 0.18 eV. It becomes −6.08 − (−6.90) = 0.83 eV when fixed by the rival phases.

##### Its transition levels

Its lowest states cross where E_F = (−7.81 − (−8.29))/1 = 0.49 eV, from +4 to +3 and E_F = (−6.08 − (−7.81))/1 = 1.73 eV, from +3 to +2.

#### The Ti-on-Sn antisite, on site Sn1

##### Charge +2

VASP printed this energy after each step of the relaxation, in eV, and then these last iterations.

```
   1 F= -.76108008E+03 E0= -.76107782E+03  d E =-.450501E-02
   1 F= -.76037063E+03 E0= -.76037062E+03  d E =-.760371E+03
   2 F= -.76168799E+03 E0= -.76168795E+03  d E =-.761688E+03
   1 F= -.76168795E+03 E0= -.76168791E+03  d E =-.751310E-04
   1 F= -.76060178E+03 E0= -.76060178E+03  d E =-.760602E+03
   2 F= -.76137790E+03 E0= -.76137790E+03  d E =-.761378E+03
   3 F= -.76198717E+03 E0= -.76198717E+03  d E =-.761987E+03
   4 F= -.76213293E+03 E0= -.76213293E+03  d E =-.762133E+03
   5 F= -.76179730E+03 E0= -.76179727E+03  d E =-.761797E+03
   1 F= -.76218931E+03 E0= -.76218931E+03  d E =-.940887E-06
   1 F= -.76199573E+03 E0= -.76199573E+03  d E =-.179668E-05
   1 F= -.76222612E+03 E0= -.76222612E+03  d E =-.107252E-05
   1 F= -.76220435E+03 E0= -.76220435E+03  d E =-.459691E-05
   1 F= -.76225524E+03 E0= -.76225524E+03  d E =-.214702E-05
   1 F= -.76221324E+03 E0= -.76221324E+03  d E =-.247911E-05
   1 F= -.76227099E+03 E0= -.76227099E+03  d E =-.229696E-05
   1 F= -.76227841E+03 E0= -.76227841E+03  d E =-.284771E-05
   1 F= -.76227359E+03 E0= -.76227359E+03  d E =-.193123E-05
   1 F= -.76228902E+03 E0= -.76228902E+03  d E =-.156836E-05
   1 F= -.76231604E+03 E0= -.76231604E+03  d E =-.178343E-07
   1 F= -.76222330E+03 E0= -.76222330E+03  d E =-.172494E-47
   1 F= -.76235481E+03 E0= -.76235481E+03  d E =-.437825E-32
   1 F= -.76230394E+03 E0= -.76230394E+03  d E =-.315209E-36
   1 F= -.76247488E+03 E0= -.76247488E+03  d E =-.101222E-11
   1 F= -.76231382E+03 E0= -.76231382E+03  d E =-.977820E-40
   1 F= -.76254739E+03 E0= -.76254739E+03  d E =-.184525E-13
   1 F= -.76244089E+03 E0= -.76244089E+03  d E =-.262910E-44
   1 F= -.76254205E+03 E0= -.76254205E+03  d E =-.655896E-13
   1 F= -.76243431E+03 E0= -.76243431E+03  d E =-.116007E-13
   1 F= -.76258516E+03 E0= -.76258516E+03  d E =-.106798E-38
   1 F= -.76252955E+03 E0= -.76252955E+03  d E =-.117813E-21
   1 F= -.76262010E+03 E0= -.76262010E+03  d E =-.433805E-11
   1 F= -.76255425E+03 E0= -.76255425E+03  d E =-.410499E-12
   1 F= -.76263631E+03 E0= -.76263631E+03  d E =-.268315E-40
   1 F= -.76262770E+03 E0= -.76262770E+03  d E =-.540885E-47
   1 F= -.76263512E+03 E0= -.76263512E+03  d E =-.168830E-43
   1 F= -.76261489E+03 E0= -.76261489E+03  d E =-.989579E-14
   1 F= -.76263669E+03 E0= -.76263669E+03  d E =-.246385E-50
   1 F= -.76262567E+03 E0= -.76262567E+03  d E =-.365347E-44
   1 F= -.76262684E+03 E0= -.76262684E+03  d E =-.389647E-13
   1 F= -.76261347E+03 E0= -.76261347E+03  d E =-.468774E-20
   1 F= -.76263664E+03 E0= -.76263664E+03  d E =-.283155E-49

       N       E                     dE             d eps       ncg     rms          rms(c)
...
DAV:   4    -0.762651998900E+03    0.97034E-01   -0.81433E-01   780   0.276E+00    0.137E+00
DAV:   5    -0.762644483014E+03    0.75159E-02   -0.16441E-01   765   0.119E+00    0.946E-01
DAV:   6    -0.762638145288E+03    0.63377E-02   -0.43608E-02   765   0.624E-01    0.452E-01
DAV:   7    -0.762637055342E+03    0.10899E-02   -0.85907E-03   735   0.345E-01    0.255E-01
DAV:   8    -0.762636604987E+03    0.45035E-03   -0.32234E-03   750   0.208E-01    0.946E-02
DAV:   9    -0.762636636212E+03   -0.31224E-04   -0.12660E-03   630   0.108E-01
   1 F= -.76263664E+03 E0= -.76263664E+03  d E =-.283155E-49

  free  energy   TOTEN  =      -762.63663621 eV
  energy  without entropy=     -762.63663621  energy(sigma->0) =     -762.63663621
```

At this charge every ion could keep its nominal one. It started from the perfect crystal's positions, slightly shaken. In 42 steps F fell by 1.56 eV, E0 ended at −762.6366 eV, and the largest force ended at 0.304 eV/Å. Its electrons are even in number, and this run had no unpaired spins. The last 39 of those steps, a run of their own, and the second sampling of k took 36 min of wall time on 60 CPU cores.

Its atoms are O 1 to 56, S 57 to 70, Ti 71 to 75 and Sn 76 to 80. These are the relaxed atoms nearest to the defect, and any others that moved far.

| Atom | From the defect (Å) | Offset x, y, z (Å) | Moved (Å) |
|---|---|---|---|
| Ti73 (the defect's) | 0.00 | 0.00 0.00 0.00 | 0.23 |
| O26 | 1.84 | −1.32 −0.16 1.27 | 0.36 |
| O17 | 1.94 | −0.30 −1.35 −1.37 | 0.17 |
| O21 | 1.96 | −1.05 1.24 −1.10 | 0.34 |
| O18 | 1.99 | 0.71 1.51 1.09 | 0.30 |
| O7 | 2.00 | 1.68 0.42 −0.99 | 0.12 |
| O19 | 2.04 | 1.06 −1.33 1.13 | 0.13 |
| S58 | 3.21 | 0.28 −1.68 −2.72 | 0.11 |
| S68 | 3.26 | −2.45 1.50 −1.53 | 0.19 |
| S61 | 3.28 | 2.35 1.58 −1.65 | 0.14 |
| S57 | 3.29 | 0.67 2.12 2.43 | 0.19 |
| S62 | 3.30 | 1.06 −1.85 2.52 | 0.16 |
| O35 | 3.42 | −3.27 0.39 −0.93 | 0.17 |
| Ti72 | 3.43 | −1.55 0.01 3.06 | 0.24 |
| O3 | 4.33 | 0.83 3.52 2.38 | 0.38 |
| O42 | 4.45 | −3.15 1.04 2.97 | 0.38 |
| O39 | 4.50 | −2.81 −1.74 3.05 | 0.34 |
| O47 | 4.61 | −4.24 −1.39 1.16 | 0.35 |
| S70 | 4.70 | −1.24 4.54 −0.01 | 0.33 |
| O28 | 4.81 | −0.05 −4.64 −1.27 | 0.33 |
| O56 | 5.21 | −0.93 4.94 −1.37 | 0.45 |
| O27 | 5.44 | 3.46 −4.15 0.68 | 0.58 |
| O31 | 5.56 | −3.50 3.42 2.65 | 0.35 |
| O36 | 6.33 | −4.77 −3.15 2.71 | 0.53 |
| Sn79 | 7.02 | 3.99 −3.88 4.28 | 0.46 |

These pairs are much closer than any of their kind in the perfect crystal: Ti–Ti at 3.43 Å.

VASP's levels round the last filled one were these, in eV.

```
 k-point     1 :       0.2300    0.3120    0.3330
  band No.  band energies     occupation
    264       0.3515      2.00000
    265       0.4971      2.00000
    266       0.5581      2.00000
    267       1.0367      2.00000
    268       1.1346      2.00000
    269       1.1678      2.00000
    270       2.3215      0.00000
    271       3.5374      0.00000
    272       3.5755      0.00000
    273       3.6263      0.00000
    274       3.7614      0.00000
    275       3.7739      0.00000
```

The mean potential at the atoms differs from the perfect cell's so that +0.240 eV is added to each, and the perfect cell's highest filled level, 1.586 eV, is taken away. The shares are from VASP's projections on the atoms.

| Band | Level (eV) | Filling | Atoms spanned | Largest shares |
|---|---|---|---|---|
| 269 | −0.18 | 1.00 | 13.1 | Sn76 19%, Sn80 13%, Sn77 10% |
| 270 | 0.98 | 0.00 | 3.6 | Sn79 49%, O20 13%, O36 9% |

But the nominal charges don't describe this state. The lowest empty orbital is led by Sn79, where an electron's potential energy has changed by −2.5 eV, so that ion has been oxidised.

VASP's potentials at the atoms were these, in eV.

```
       1 -76.7142       2 -77.1595       3 -76.6079       4 -77.6272       5 -76.6275
       6 -76.9321       7 -77.0111       8 -76.9320       9 -77.2589      10 -77.2645
      11 -77.5638      12 -76.1314      13 -77.1563      14 -77.7459      15 -77.0606
      16 -77.0393      17 -77.3207      18 -77.4705      19 -77.4855      20 -78.2986
      21 -77.4055      22 -77.7529      23 -76.6388      24 -77.3940      25 -76.1356
      26 -76.7931      27 -77.1581      28 -77.2506      29 -76.6351      30 -76.9875
      31 -76.7248      32 -77.5390      33 -76.6434      34 -77.0738      35 -77.4309
      36 -78.7082      37 -77.8508      38 -77.0587      39 -78.0136      40 -76.4685
      41 -77.2006      42 -77.6952      43 -77.3121      44 -77.2600      45 -77.4592
      46 -77.4784      47 -78.1406      48 -76.9841      49 -77.1946      50 -78.0065
      51 -77.1855      52 -77.3792      53 -76.8227      54 -76.7484      55 -77.1726
      56 -77.3064      57 -97.0068      58 -96.8089      59 -96.8563      60 -97.2300
      61 -96.4776      62 -97.1519      63 -94.9175      64 -97.0500      65 -96.9073
      66 -96.7858      67 -97.0540      68 -96.8646      69 -97.9863      70 -94.9292
      71 -60.5759      72 -61.3393      73 -61.2799      74 -61.3191      75 -61.1091
      76-109.2101      77-109.4446      78-110.7904      79-111.7477      80-109.4037
```

Sn79, 7.0 Å away, lies 2.5 V from the far atoms' median. So the alignment leaves out O20, O36, O37, O53 and Sn79.

The point-charge model gives +0.781 eV for the images. Beyond 4.93 Å the 34 remaining far atoms' potentials differ from the model's by +0.414 V, with a scatter of 0.233 V. So E_corr = 0.781 − (+2)(0.414) = −0.047 eV.

E_defect − E_perfect = −762.6366 − (−766.4444) = 3.808 eV.

With the second sampling of k the same atoms gave this.

```
   1 F= -.76262355E+03 E0= -.76262355E+03  d E =-.673855E-50
```

There the difference is −762.6236 − (−766.4153) = 3.792 eV. The error bar is √(0.016² + 0.466² + 0.006²), which is rounded to 0.47 eV.

Against the pure elements, with E_F = 0, E_f = 3.808 + (−0.047) − (−12.696) + (−24.338) + (+2)(1.180) = −5.52 ± 0.47 eV. It becomes −5.52 − (−6.90) + (−2.26) = −0.87 eV when fixed by the rival phases.

##### Charge +1

VASP printed this energy after each step of the relaxation, in eV, and then these last iterations.

```
   1 F= -.75777431E+03 E0= -.75777430E+03  d E =-.683585E-05  mag=     0.9994
   1 F= -.76064688E+03 E0= -.76064688E+03  d E =-.760647E+03  mag=     1.0000
   2 F= -.75851670E+03 E0= -.75851670E+03  d E =-.758517E+03  mag=     1.0000
   1 F= -.76081142E+03 E0= -.76081142E+03  d E =-.179777E-06  mag=     1.0000
   1 F= -.76048036E+03 E0= -.76048036E+03  d E =-.256534E-25  mag=     1.0000
   1 F= -.76098358E+03 E0= -.76098358E+03  d E =-.835361E-17  mag=     0.9999
   1 F= -.76058964E+03 E0= -.76058964E+03  d E =-.765074E-40  mag=     1.0003
   1 F= -.76101646E+03 E0= -.76101646E+03  d E =-.161745E-49  mag=     0.9999
   1 F= -.76082759E+03 E0= -.76082759E+03  d E =-.110377E-19  mag=     1.0014
   1 F= -.76108857E+03 E0= -.76108857E+03  d E =-.372709E-18  mag=     1.0000
   1 F= -.76110443E+03 E0= -.76110443E+03  d E =-.550173E-13  mag=     0.9999
   1 F= -.76092871E+03 E0= -.76092871E+03  d E =-.877063E-30  mag=     1.0000
   1 F= -.76115173E+03 E0= -.76115173E+03  d E =-.119910E-46  mag=     1.0000
   1 F= -.76115418E+03 E0= -.76115418E+03  d E =-.543971E-16  mag=     1.0000
   1 F= -.76113178E+03 E0= -.76113178E+03  d E =-.211852E-13  mag=     1.0000
   1 F= -.76117959E+03 E0= -.76117959E+03  d E =-.188744E-21  mag=     1.0000
   1 F= -.76116861E+03 E0= -.76116861E+03  d E =-.113399E-28  mag=     1.0000
   1 F= -.76116852E+03 E0= -.76116852E+03  d E =-.348417E-22  mag=     1.0000
   1 F= -.76113552E+03 E0= -.76113552E+03  d E =-.642419E-39  mag=     1.0000
   1 F= -.76118205E+03 E0= -.76118205E+03  d E =-.856128E-35  mag=     1.0000
   1 F= -.76115842E+03 E0= -.76115842E+03  d E =-.235704E-32  mag=     1.0000
   1 F= -.76118463E+03 E0= -.76118463E+03  d E =-.220451E-24  mag=     1.0000
   1 F= -.76117142E+03 E0= -.76117142E+03  d E =-.173748E-50  mag=     1.0000

       N       E                     dE             d eps       ncg     rms          rms(c)
...
DAV:   4    -0.761189055935E+03    0.10444E-01   -0.58118E-01  1388   0.206E+00    0.171E+00
DAV:   5    -0.761175316803E+03    0.13739E-01   -0.10677E-01  1516   0.989E-01    0.101E+00
DAV:   6    -0.761172441120E+03    0.28757E-02   -0.45552E-02  1344   0.554E-01    0.339E-01
DAV:   7    -0.761171600665E+03    0.84045E-03   -0.68276E-03  1424   0.306E-01    0.208E-01
DAV:   8    -0.761171422432E+03    0.17823E-03   -0.26878E-03  1392   0.164E-01    0.957E-02
DAV:   9    -0.761171417265E+03    0.51668E-05   -0.59331E-04   936   0.756E-02
   1 F= -.76117142E+03 E0= -.76117142E+03  d E =-.173748E-50  mag=     1.0000

  free  energy   TOTEN  =      -761.17141726 eV
  energy  without entropy=     -761.17141726  energy(sigma->0) =     -761.17141726
```

It has 1 electron more than the nominal charges would give. It started from the perfect crystal's positions, with the bonds round one or two ions bent to hold the extra charge, slightly shaken. In 23 steps F fell by 3.40 eV, E0 ended at −761.1714 eV, and the largest force ended at 0.591 eV/Å. The cell's moment is 1.00 μB. The relaxation and the second sampling of k took 75 min of wall time on 16 CPU cores.

Its atoms are O 1 to 56, S 57 to 70, Ti 71 to 75 and Sn 76 to 80. These are the relaxed atoms nearest to the defect, and any others that moved far or hold much spin, with the moments that VASP found in their spheres.

| Atom | From the defect (Å) | Offset x, y, z (Å) | Moved (Å) | Moment (μB) |
|---|---|---|---|---|
| Ti73 (the defect's) | 0.00 | 0.00 0.00 0.00 | 0.09 | 0.00 |
| O26 | 1.83 | −1.30 −0.15 1.27 | 0.22 | 0.00 |
| O21 | 1.95 | −1.01 1.20 −1.16 | 0.21 | 0.00 |
| O18 | 1.96 | 0.74 1.47 1.07 | 0.20 | 0.00 |
| O17 | 1.97 | −0.32 −1.41 −1.34 | 0.10 | 0.00 |
| O7 | 2.00 | 1.70 0.34 −0.99 | 0.10 | 0.00 |
| O19 | 2.05 | 1.03 −1.38 1.10 | 0.03 | 0.00 |
| S58 | 3.21 | 0.29 −1.76 −2.67 | 0.03 | 0.00 |
| S68 | 3.23 | −2.42 1.40 −1.62 | 0.11 | 0.00 |
| S57 | 3.26 | 0.74 2.04 2.43 | 0.11 | 0.00 |
| S61 | 3.27 | 2.40 1.49 −1.63 | 0.09 | 0.00 |
| S62 | 3.31 | 1.06 −1.90 2.49 | 0.08 | 0.00 |
| O35 | 3.37 | −3.21 0.28 −0.98 | 0.10 | 0.00 |
| Ti72 | 3.44 | −1.52 −0.02 3.08 | 0.12 | 0.00 |
| Sn79 | 6.93 | −1.90 5.23 4.13 | 0.19 | 0.44 |

These pairs are much closer than any of their kind in the perfect crystal: Ti–Ti at 3.44 Å.

VASP's levels round the last filled one were these, in eV.

```
 spin component 1
 k-point     1 :       0.2300    0.3120    0.3330
  band No.  band energies     occupation
    265       0.4029      1.00000
    266       0.4438      1.00000
    267       0.9435      1.00000
    268       1.0026      1.00000
    269       1.0661      1.00000
    270       1.2136      1.00000
    271       3.5097      0.00000
    272       3.5647      0.00000
    273       3.5924      0.00000
    274       3.7372      0.00000
    275       3.7898      0.00000
    276       3.8529      0.00000
 spin component 2
 k-point     1 :       0.2300    0.3120    0.3330
  band No.  band energies     occupation
    264       0.3439      1.00000
    265       0.4043      1.00000
    266       0.4451      1.00000
    267       1.0011      1.00000
    268       1.0631      1.00000
    269       1.2025      1.00000
    270       2.2759      0.00000
    271       3.5107      0.00000
    272       3.5664      0.00000
    273       3.5937      0.00000
    274       3.7388      0.00000
    275       3.7909      0.00000
```

The mean potential at the atoms differs from the perfect cell's so that +0.193 eV is added to each, and the perfect cell's highest filled level, 1.586 eV, is taken away. The shares are from VASP's projections on the atoms.

| Spin | Band | Level (eV) | Filling | Atoms spanned | Largest shares |
|---|---|---|---|---|---|
| up | 270 | −0.18 | 1.00 | 5 | Sn76 42%, O48 10%, O25 7% |
| up | 271 | 2.12 | 0.00 | 2.9 | Ti73 43%, Ti72 39%, Ti75 8% |
| down | 269 | −0.19 | 1.00 | 4.3 | Sn76 45%, O48 10%, O25 8% |
| down | 270 | 0.88 | 0.00 | 3.2 | Sn79 53%, O20 10%, O36 7% |
| down | 271 | 2.12 | 0.00 | 2.9 | Ti73 43%, Ti72 39%, Ti75 8% |

But the nominal charges don't describe this state. The lowest empty orbital is led by Sn79, where an electron's potential energy has changed by −1.4 eV, so that ion has been oxidised.

VASP's potentials at the atoms were these, in eV.

```
       1 -76.7612       2 -77.1596       3 -76.6505       4 -77.6721       5 -76.5312
       6 -76.9820       7 -77.1302       8 -76.9776       9 -77.1656      10 -77.1276
      11 -77.5675      12 -76.2936      13 -77.1087      14 -77.7326      15 -77.1355
      16 -77.0760      17 -77.2758      18 -77.6711      19 -77.4630      20 -77.5578
      21 -77.4852      22 -77.7295      23 -76.7664      24 -77.2552      25 -76.1840
      26 -76.8296      27 -77.2360      28 -77.2298      29 -76.7498      30 -77.0023
      31 -76.8731      32 -77.5483      33 -76.5994      34 -77.1055      35 -77.4571
      36 -77.5890      37 -77.5036      38 -77.0703      39 -77.7340      40 -76.4411
      41 -77.1875      42 -77.7803      43 -77.2861      44 -77.2307      45 -77.4653
      46 -77.5853      47 -77.8398      48 -76.9159      49 -77.2777      50 -77.7812
      51 -77.0449      52 -77.3514      53 -76.6753      54 -76.7341      55 -77.1639
      56 -77.3051      57 -97.0957      58 -96.8616      59 -96.8415      60 -97.0464
      61 -96.6266      62 -97.1659      63 -94.9471      64 -97.1648      65 -96.9696
      66 -96.7775      67 -96.9942      68 -96.8574      69 -97.5199      70 -95.0021
      71 -60.6138      72 -61.3541      73 -61.2839      74 -61.1234      75 -61.1440
      76-109.1947      77-109.5101      78-110.7907      79-110.5403      80-109.4990
```

The point-charge model gives +0.195 eV for the images. Beyond 4.93 Å the 39 far atoms' potentials differ from the model's by +0.389 V, with a scatter of 0.289 V. So E_corr = 0.195 − (+1)(0.389) = −0.193 eV.

E_defect − E_perfect = −761.1714 − (−766.4444) = 5.273 eV.

With the second sampling of k the same atoms gave this.

```
   1 F= -.76115406E+03 E0= -.76115406E+03  d E =-.191529E-12  mag=     1.0000
```

There the difference is −761.1541 − (−766.4153) = 5.261 eV. The error bar is √(0.012² + 0.289² + 0.019²), which is rounded to 0.29 eV.

Against the pure elements, with E_F = 0, E_f = 5.273 + (−0.193) − (−12.696) + (−24.338) + (+1)(1.180) = −5.38 ± 0.29 eV. It becomes −5.38 − (−6.90) + (−2.26) = −0.73 eV when fixed by the rival phases.

##### Charge 0

VASP printed this energy after each step of the relaxation, in eV, and then these last iterations.

```
   1 F= -.75590881E+03 E0= -.75590881E+03  d E =-.416624E-23  mag=    -0.0000
   1 F= -.75749746E+03 E0= -.75749746E+03  d E =-.757497E+03  mag=     0.0000
   2 F= -.75782190E+03 E0= -.75782190E+03  d E =-.757822E+03  mag=    -0.0000
   3 F= -.75726697E+03 E0= -.75726697E+03  d E =-.757267E+03  mag=    -0.0000
   4 F= -.75892895E+03 E0= -.75892895E+03  d E =-.758929E+03  mag=    -0.0000
   5 F= -.75795904E+03 E0= -.75795904E+03  d E =-.757959E+03  mag=     0.0000
   6 F= -.75902302E+03 E0= -.75902302E+03  d E =-.759023E+03  mag=    -0.0000
   7 F= -.75843750E+03 E0= -.75843750E+03  d E =-.758438E+03  mag=    -0.0000
   8 F= -.75927535E+03 E0= -.75927535E+03  d E =-.759275E+03  mag=    -0.0000
   9 F= -.75866924E+03 E0= -.75866924E+03  d E =-.758669E+03  mag=    -0.0000
  10 F= -.75922580E+03 E0= -.75922580E+03  d E =-.759226E+03  mag=     0.0000
  11 F= -.75937561E+03 E0= -.75937561E+03  d E =-.759376E+03  mag=     0.0000
  12 F= -.75929212E+03 E0= -.75929212E+03  d E =-.759292E+03  mag=     0.0000
  13 F= -.75941970E+03 E0= -.75941970E+03  d E =-.759420E+03  mag=    -0.0000
  14 F= -.75941186E+03 E0= -.75941186E+03  d E =-.759412E+03  mag=     0.0000
  15 F= -.75939850E+03 E0= -.75939850E+03  d E =-.759398E+03  mag=    -0.0000
  16 F= -.75938596E+03 E0= -.75938596E+03  d E =-.759386E+03  mag=     0.0000
  17 F= -.75935861E+03 E0= -.75935861E+03  d E =-.759359E+03  mag=     0.0000
  18 F= -.75942694E+03 E0= -.75942694E+03  d E =-.759427E+03  mag=    -0.0000
  19 F= -.75935125E+03 E0= -.75935125E+03  d E =-.759351E+03  mag=    -0.0000
  20 F= -.75943453E+03 E0= -.75943453E+03  d E =-.759435E+03  mag=     0.0000
  21 F= -.75941471E+03 E0= -.75941471E+03  d E =-.759415E+03  mag=    -0.0000
  22 F= -.75942869E+03 E0= -.75942869E+03  d E =-.759429E+03  mag=    -0.0000
  23 F= -.75937995E+03 E0= -.75937995E+03  d E =-.759380E+03  mag=     0.0000
  24 F= -.75944184E+03 E0= -.75944184E+03  d E =-.759442E+03  mag=    -0.0000
  25 F= -.75941358E+03 E0= -.75941358E+03  d E =-.759414E+03  mag=     0.0000
  26 F= -.75943842E+03 E0= -.75943842E+03  d E =-.759438E+03  mag=     0.0000
  27 F= -.75943470E+03 E0= -.75943470E+03  d E =-.759435E+03  mag=     0.0000
  28 F= -.75943245E+03 E0= -.75943245E+03  d E =-.759432E+03  mag=     0.0000
  29 F= -.75942790E+03 E0= -.75942790E+03  d E =-.759428E+03  mag=     0.0000
  30 F= -.75941540E+03 E0= -.75941540E+03  d E =-.759415E+03  mag=     0.0000
  31 F= -.75941642E+03 E0= -.75941642E+03  d E =-.759416E+03  mag=     0.0000
   1 F= -.75941638E+03 E0= -.75941638E+03  d E =-.383638E-33  mag=     0.0000
   1 F= -.75944194E+03 E0= -.75944194E+03  d E =-.304446E-13  mag=    -0.0000

       N       E                     dE             d eps       ncg     rms          rms(c)
...
DAV:   4    -0.759455933416E+03    0.39376E-01   -0.65017E-01  1544   0.246E+00    0.162E+00
DAV:   5    -0.759446283018E+03    0.96504E-02   -0.13904E-01  1488   0.116E+00    0.934E-01
DAV:   6    -0.759443559037E+03    0.27240E-02   -0.40381E-02  1496   0.603E-01    0.402E-01
DAV:   7    -0.759442408411E+03    0.11506E-02   -0.72323E-03  1376   0.312E-01    0.243E-01
DAV:   8    -0.759441986303E+03    0.42211E-03   -0.40870E-03  1456   0.211E-01    0.109E-01
DAV:   9    -0.759441936794E+03    0.49509E-04   -0.15261E-03  1312   0.114E-01
   1 F= -.75944194E+03 E0= -.75944194E+03  d E =-.304446E-13  mag=    -0.0000

  free  energy   TOTEN  =      -759.44193679 eV
  energy  without entropy=     -759.44193679  energy(sigma->0) =     -759.44193679
```

It has 2 electrons more than the nominal charges would give. It started from PET-MAD's structure, with the bonds round one or two ions bent to hold the extra charge, slightly shaken. In 34 steps F fell by 3.53 eV, E0 ended at −759.4419 eV, and the largest force ended at 0.384 eV/Å. The cell's moment is 0.00 μB. The relaxation and the second sampling of k took 59 min of wall time on 16 CPU cores.

Its atoms are O 1 to 56, S 57 to 70, Ti 71 to 75 and Sn 76 to 80. These are the relaxed atoms nearest to the defect, and any others that moved far or hold much spin, with the moments that VASP found in their spheres.

| Atom | From the defect (Å) | Offset x, y, z (Å) | Moved (Å) | Moment (μB) |
|---|---|---|---|---|
| Ti73 (the defect's) | 0.00 | 0.00 0.00 0.00 | 0.06 | 0.00 |
| O26 | 1.81 | −1.29 −0.09 1.27 | 0.13 | 0.00 |
| O21 | 1.95 | −0.98 1.20 −1.17 | 0.16 | 0.00 |
| O17 | 1.96 | −0.33 −1.42 −1.32 | 0.11 | 0.00 |
| O18 | 1.98 | 0.79 1.47 1.07 | 0.13 | 0.00 |
| O19 | 2.02 | 1.01 −1.38 1.08 | 0.07 | 0.00 |
| O7 | 2.02 | 1.73 0.32 −1.00 | 0.11 | 0.00 |
| S58 | 3.19 | 0.30 −1.78 −2.63 | 0.05 | 0.00 |
| S68 | 3.23 | −2.40 1.40 −1.66 | 0.04 | 0.00 |
| S57 | 3.27 | 0.85 1.99 2.46 | 0.04 | 0.00 |
| S62 | 3.28 | 1.01 −1.92 2.46 | 0.03 | 0.00 |
| S61 | 3.29 | 2.45 1.46 −1.64 | 0.08 | 0.00 |
| O35 | 3.35 | −3.17 0.27 −1.03 | 0.07 | 0.00 |
| Ti72 | 3.45 | −1.50 0.02 3.10 | 0.03 | 0.00 |

These pairs are much closer than any of their kind in the perfect crystal: Ti–Ti at 3.45 Å.

VASP's levels round the last filled one were these, in eV. The second spin's were the same.

```
 spin component 1
 k-point     1 :       0.2300    0.3120    0.3330
  band No.  band energies     occupation
    265       0.3961      1.00000
    266       0.4115      1.00000
    267       0.9673      1.00000
    268       1.0332      1.00000
    269       1.2299      1.00000
    270       1.3726      1.00000
    271       3.5054      0.00000
    272       3.5411      0.00000
    273       3.5734      0.00000
    274       3.7046      0.00000
    275       3.7957      0.00000
    276       4.0170      0.00000
```

The mean potential at the atoms differs from the perfect cell's so that +0.145 eV is added to each, and the perfect cell's highest filled level, 1.586 eV, is taken away. The shares are from VASP's projections on the atoms.

| Band | Level (eV) | Filling | Atoms spanned | Largest shares |
|---|---|---|---|---|
| 270 | −0.07 | 1.00 | 8.1 | Sn76 23%, Sn79 23%, O48 7% |
| 271 | 2.06 | 0.00 | 3 | Ti72 48%, Ti73 28%, Ti75 14% |
| 272 | 2.10 | 0.00 | 2.5 | Ti72 57%, Ti73 25%, Ti75 7% |
| 273 | 2.13 | 0.00 | 2.4 | Ti72 59%, Ti73 26%, Ti75 5% |

E_defect − E_perfect = −759.4419 − (−766.4444) = 7.002 eV.

With the second sampling of k the same atoms gave this.

```
   1 F= -.75941732E+03 E0= -.75941732E+03  d E =-.658725E-22  mag=    -0.0000
```

There the difference is −759.4173 − (−766.4153) = 6.998 eV. The error bar is √(0.005² + 0.006²), which is rounded to 0.01 eV.

Against the pure elements, with E_F = 0, E_f = 7.002 − (−12.696) + (−24.338) = −4.64 ± 0.01 eV. It becomes −4.64 − (−6.90) + (−2.26) = 0.01 eV when fixed by the rival phases.

Another start, with two parallel spins given to one Ti, ended at nearly the same energy, in 27 min of wall time on 16 CPU cores.

```
1 F= -.75943475E+03 E0= -.75943475E+03  d E =-.740339E-15  mag=     0.0000
```

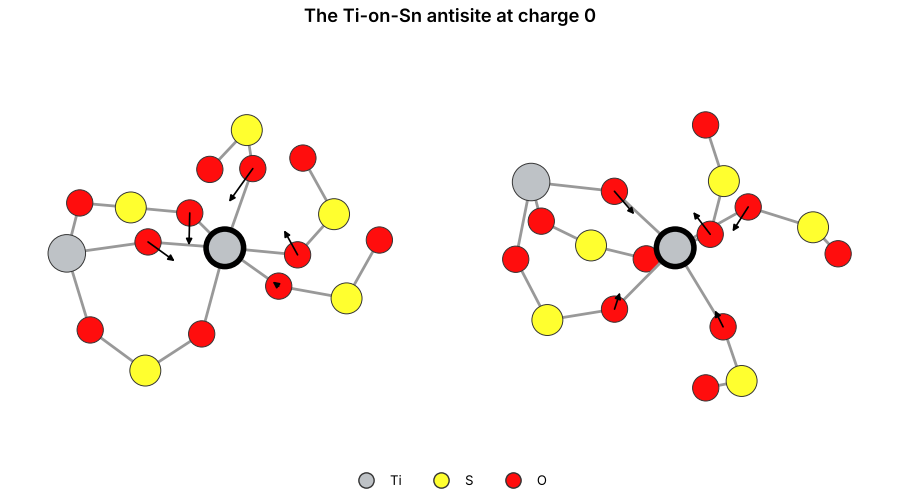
The relaxed atoms within 3.6 Å of the Ti-on-Sn antisite at charge 0, in two views. The defect's own atom has a thick black ring. An arrow starts at an atom's new place and shows the move that brought it there, 6 times enlarged, where that is over 0.1 Å.

##### Its transition levels

Its lowest states cross where E_F = (−5.38 − (−5.52))/1 = 0.14 eV, from +2 to +1 and E_F = (−4.64 − (−5.38))/1 = 0.74 eV, from +1 to 0.

#### The Ti-on-S antisite, on site S1

##### Charge 0, started with one Sn oxidised by two

VASP printed this energy after each step of the relaxation, in eV, and then these last iterations.

```
   1 F= -.76789460E+03 E0= -.76789460E+03  d E =-.775668E-32
   1 F= -.77296790E+03 E0= -.77296790E+03  d E =-.772968E+03
   2 F= -.77520269E+03 E0= -.77520269E+03  d E =-.775203E+03
   3 F= -.77384012E+03 E0= -.77384012E+03  d E =-.773840E+03
   4 F= -.77547060E+03 E0= -.77547060E+03  d E =-.775471E+03
   5 F= -.77428211E+03 E0= -.77428211E+03  d E =-.774282E+03
   6 F= -.77563871E+03 E0= -.77563871E+03  d E =-.775639E+03
   7 F= -.77551513E+03 E0= -.77551513E+03  d E =-.775515E+03
   8 F= -.77573137E+03 E0= -.77573137E+03  d E =-.775731E+03
   9 F= -.77534141E+03 E0= -.77534141E+03  d E =-.775341E+03
  10 F= -.77580113E+03 E0= -.77580113E+03  d E =-.775801E+03
  11 F= -.77566387E+03 E0= -.77566387E+03  d E =-.775664E+03
  12 F= -.77583000E+03 E0= -.77583000E+03  d E =-.775830E+03
  13 F= -.77577618E+03 E0= -.77577618E+03  d E =-.775776E+03
  14 F= -.77584330E+03 E0= -.77584330E+03  d E =-.775843E+03
  15 F= -.77583655E+03 E0= -.77583655E+03  d E =-.775837E+03
  16 F= -.77583427E+03 E0= -.77583427E+03  d E =-.775834E+03
  17 F= -.77581319E+03 E0= -.77581319E+03  d E =-.775813E+03
  18 F= -.77584831E+03 E0= -.77584831E+03  d E =-.775848E+03
  19 F= -.77581681E+03 E0= -.77581681E+03  d E =-.775817E+03
  20 F= -.77585089E+03 E0= -.77585089E+03  d E =-.775851E+03
  21 F= -.77583907E+03 E0= -.77583907E+03  d E =-.775839E+03
  22 F= -.77584579E+03 E0= -.77584579E+03  d E =-.775846E+03
  23 F= -.77581640E+03 E0= -.77581640E+03  d E =-.775816E+03
  24 F= -.77584687E+03 E0= -.77584687E+03  d E =-.775847E+03
  25 F= -.77584120E+03 E0= -.77584120E+03  d E =-.775841E+03
   1 F= -.77584114E+03 E0= -.77584114E+03  d E =-.889895E-27

       N       E                     dE             d eps       ncg     rms          rms(c)
DAV:   1    -0.775841277416E+03   -0.77584E+03   -0.17049E-03   632   0.136E-01    0.806E-02
DAV:   2    -0.775841149945E+03    0.12747E-03   -0.11462E-03   616   0.107E-01    0.445E-02
DAV:   3    -0.775841135998E+03    0.13947E-04   -0.19099E-04   336   0.470E-02    0.267E-02
DAV:   4    -0.775841138806E+03   -0.28080E-05   -0.86830E-05   312   0.285E-02
   1 F= -.77584114E+03 E0= -.77584114E+03  d E =-.889895E-27

  free  energy   TOTEN  =      -775.84113881 eV
  energy  without entropy=     -775.84113881  energy(sigma->0) =     -775.84113881
```

It has 2 holes more than the nominal charges would give. It started from the atoms of charge −1, with that cation's neighbours drawn in. In 27 steps F fell by 7.95 eV, E0 ended at −775.8411 eV, and the largest force ended at 0.396 eV/Å. Its electrons are even in number, and this run had no unpaired spins. The relaxation and the second sampling of k took 42 min of wall time on 16 CPU cores.

Its atoms are O 1 to 56, S 57 to 69, Ti 70 to 74 and Sn 75 to 80. These are the relaxed atoms nearest to the defect, and any others that moved far.

| Atom | From the defect (Å) | Offset x, y, z (Å) | Moved (Å) |
|---|---|---|---|
| Ti70 (the defect's) | 0.00 | 0.00 0.00 0.00 | 0.62 |
| O18 | 1.77 | −0.37 −0.45 −1.67 | 0.46 |
| O14 | 1.82 | 0.81 −1.54 0.56 | 0.30 |
| O3 | 1.86 | 1.04 1.53 0.16 | 1.27 |
| O4 | 1.87 | −1.63 −0.41 0.81 | 0.45 |
| O37 | 3.17 | −1.34 1.96 2.10 | 0.27 |
| Ti72 | 3.25 | −2.53 −1.92 0.67 | 0.60 |
| O32 | 3.41 | 3.25 −0.90 0.54 | 0.13 |
| Sn75 | 3.48 | −1.11 −2.14 −2.51 | 0.36 |
| Ti74 | 3.48 | 2.23 −2.62 0.52 | 0.19 |
| O48 | 3.52 | 0.85 1.71 2.96 | 0.35 |
| O26 | 3.53 | −2.51 −2.22 −1.09 | 0.38 |
| Sn76 | 3.63 | 1.71 2.89 1.38 | 0.25 |
| O22 | 3.73 | −1.20 −3.42 0.87 | 0.25 |
| O36 | 3.77 | −1.52 3.42 −0.43 | 0.45 |
| O54 | 3.95 | 2.45 −2.83 −1.25 | 0.35 |
| O12 | 4.12 | 1.04 0.19 −3.98 | 0.33 |
| O55 | 4.18 | 1.17 2.91 −2.77 | 0.46 |
| O39 | 4.57 | 0.41 4.51 0.55 | 0.78 |
| S68 | 4.79 | −0.91 4.70 −0.14 | 0.35 |
| O8 | 4.92 | 3.16 3.77 0.06 | 0.47 |
| O27 | 5.51 | −3.92 2.89 −2.57 | 0.32 |
| O50 | 5.60 | 3.95 −3.90 0.75 | 0.37 |
| O47 | 5.65 | −0.63 5.44 −1.41 | 0.41 |

These pairs are much closer than any of their kind in the perfect crystal: Ti–Ti at 3.25 Å and Ti–Ti at 3.48 Å.

VASP's levels round the last filled one were these, in eV.

```
 k-point     1 :       0.2300    0.3120    0.3330
  band No.  band energies     occupation
    269       0.4894      2.00000
    270       0.5576      2.00000
    271       0.6563      2.00000
    272       1.0477      2.00000
    273       1.1121      2.00000
    274       1.4446      2.00000
    275       3.9632      0.00000
    276       4.1171      0.00000
    277       4.1995      0.00000
    278       4.2200      0.00000
    279       4.2769      0.00000
    280       4.3921      0.00000
```

The mean potential at the atoms differs from the perfect cell's so that −0.032 eV is added to each, and the perfect cell's highest filled level, 1.586 eV, is taken away. The shares are from VASP's projections on the atoms.

| Band | Level (eV) | Filling | Atoms spanned | Largest shares |
|---|---|---|---|---|
| 274 | −0.17 | 1.00 | 4.4 | Sn79 44%, O20 10%, O36 10% |
| 275 | 2.35 | 0.00 | 1.3 | Ti71 87% |

E_defect − E_perfect = −775.8411 − (−766.4444) = −9.397 eV.

With the second sampling of k the same atoms gave this.

```
   1 F= -.77581983E+03 E0= -.77581983E+03  d E =-.133240E-26
```

There the difference is −775.8198 − (−766.4153) = −9.405 eV. The error bar is √(0.008² + 0.016²), which is rounded to 0.02 eV.

Against the pure elements, with E_F = 0, E_f = −9.397 − (−12.696) + (−7.878) = −4.58 ± 0.02 eV. It becomes −4.58 − (−6.90) + (0.04) = 2.36 eV when fixed by the rival phases.

##### Charge 0, another start

VASP printed this energy after each step of the relaxation, in eV, and then these last iterations.

```
   1 F= -.77440039E+03 E0= -.77440039E+03  d E =-.766559E-27  mag=     0.0000
   1 F= -.77528969E+03 E0= -.77528969E+03  d E =-.775290E+03  mag=     0.0000
   2 F= -.77473082E+03 E0= -.77473082E+03  d E =-.774731E+03  mag=     0.0000
   3 F= -.77552153E+03 E0= -.77552153E+03  d E =-.775522E+03  mag=     0.0000
   4 F= -.77527209E+03 E0= -.77527209E+03  d E =-.775272E+03  mag=     0.0000
   5 F= -.77561993E+03 E0= -.77561993E+03  d E =-.775620E+03  mag=    -0.0000
   6 F= -.77539469E+03 E0= -.77539469E+03  d E =-.775395E+03  mag=     0.0000
   7 F= -.77566527E+03 E0= -.77566527E+03  d E =-.775665E+03  mag=    -0.0000
   8 F= -.77559310E+03 E0= -.77559310E+03  d E =-.775593E+03  mag=     0.0000
   9 F= -.77568479E+03 E0= -.77568479E+03  d E =-.775685E+03  mag=     0.0000
  10 F= -.77566310E+03 E0= -.77566310E+03  d E =-.775663E+03  mag=     0.0000
  11 F= -.77569376E+03 E0= -.77569376E+03  d E =-.775694E+03  mag=     0.0000
  12 F= -.77567553E+03 E0= -.77567553E+03  d E =-.775676E+03  mag=     0.0000
  13 F= -.77568946E+03 E0= -.77568946E+03  d E =-.775689E+03  mag=    -0.0000
  14 F= -.77563597E+03 E0= -.77563597E+03  d E =-.775636E+03  mag=     0.0000
  15 F= -.77569376E+03 E0= -.77569376E+03  d E =-.775694E+03  mag=    -0.0000
  16 F= -.77568478E+03 E0= -.77568478E+03  d E =-.775685E+03  mag=     0.0000
  17 F= -.77569062E+03 E0= -.77569062E+03  d E =-.775691E+03  mag=    -0.0000
  18 F= -.77566249E+03 E0= -.77566249E+03  d E =-.775662E+03  mag=    -0.0000
   1 F= -.77569067E+03 E0= -.77569067E+03  d E =-.648971E-50  mag=    -0.0000

       N       E                     dE             d eps       ncg     rms          rms(c)
...
DAV:   4    -0.775702639003E+03    0.79679E-01   -0.77352E-01  1648   0.275E+00    0.173E+00
DAV:   5    -0.775695062576E+03    0.75764E-02   -0.20714E-01  1488   0.136E+00    0.107E+00
DAV:   6    -0.775692422799E+03    0.26398E-02   -0.48916E-02  1504   0.640E-01    0.435E-01
DAV:   7    -0.775691365904E+03    0.10569E-02   -0.95796E-03  1488   0.325E-01    0.272E-01
DAV:   8    -0.775690816433E+03    0.54947E-03   -0.33775E-03  1536   0.198E-01    0.128E-01
DAV:   9    -0.775690673097E+03    0.14334E-03   -0.11145E-03  1184   0.116E-01
   1 F= -.77569067E+03 E0= -.77569067E+03  d E =-.648971E-50  mag=    -0.0000

  free  energy   TOTEN  =      -775.69067310 eV
  energy  without entropy=     -775.69067310  energy(sigma->0) =     -775.69067310
```

It has 2 holes more than the nominal charges would give. It started from PET-MAD's structure, with the bonds round one or two ions bent to hold the extra charge, slightly shaken. In 20 steps F fell by 1.29 eV, E0 ended at −775.6907 eV, and the largest force ended at 0.369 eV/Å. The cell's moment is 0.00 μB. The relaxation and the second sampling of k took 45 min of wall time on 16 CPU cores.

Its atoms are O 1 to 56, S 57 to 69, Ti 70 to 74 and Sn 75 to 80. These are the relaxed atoms nearest to the defect, and any others that moved far or hold much spin, with the moments that VASP found in their spheres.

| Atom | From the defect (Å) | Offset x, y, z (Å) | Moved (Å) | Moment (μB) |
|---|---|---|---|---|
| Ti70 (the defect's) | 0.00 | 0.00 0.00 0.00 | 0.55 | 0.00 |
| O18 | 1.77 | −0.25 −0.51 −1.68 | 0.37 | 0.00 |
| O14 | 1.78 | 0.85 −1.44 0.62 | 0.19 | 0.00 |
| O4 | 1.85 | −1.66 −0.51 0.66 | 0.33 | 0.00 |
| O3 | 1.93 | 1.16 1.54 0.13 | 1.25 | 0.00 |
| O37 | 2.92 | −1.06 1.82 2.02 | 0.25 | 0.00 |
| Ti72 | 3.32 | −2.54 −2.07 0.51 | 0.39 | 0.00 |
| O32 | 3.41 | 3.30 −0.77 0.40 | 0.11 | 0.00 |
| Ti74 | 3.42 | 2.28 −2.51 0.41 | 0.08 | 0.00 |
| Sn75 | 3.52 | −0.99 −2.17 −2.58 | 0.32 | 0.00 |
| O48 | 3.53 | 1.10 1.54 2.98 | 0.22 | 0.00 |
| O26 | 3.57 | −2.45 −2.28 −1.25 | 0.26 | 0.00 |
| Sn76 | 3.64 | 2.07 2.64 1.41 | 0.25 | 0.00 |
| O22 | 3.65 | −1.06 −3.41 0.79 | 0.25 | 0.00 |
| O55 | 4.26 | 1.30 2.95 −2.79 | 0.40 | 0.00 |
| O8 | 4.99 | 3.30 3.74 0.02 | 0.48 | 0.00 |

These pairs are much closer than any of their kind in the perfect crystal: Ti–Ti at 3.32 Å and Ti–Ti at 3.42 Å.

VASP's levels round the last filled one were these, in eV. The second spin's were the same.

```
 spin component 1
 k-point     1 :       0.2300    0.3120    0.3330
  band No.  band energies     occupation
    269       0.5209      1.00000
    270       0.5723      1.00000
    271       0.6560      1.00000
    272       1.0577      1.00000
    273       1.0984      1.00000
    274       1.3410      1.00000
    275       3.9102      0.00000
    276       3.9794      0.00000
    277       4.1064      0.00000
    278       4.1584      0.00000
    279       4.1942      0.00000
    280       4.3059      0.00000
```

The mean potential at the atoms differs from the perfect cell's so that −0.033 eV is added to each, and the perfect cell's highest filled level, 1.586 eV, is taken away. The shares are from VASP's projections on the atoms.

| Band | Level (eV) | Filling | Atoms spanned | Largest shares |
|---|---|---|---|---|
| 274 | −0.28 | 1.00 | 4.8 | Sn79 42%, O36 10%, O20 8% |
| 275 | 2.29 | 0.00 | 1.4 | Ti71 84%, O13 3% |

E_defect − E_perfect = −775.6907 − (−766.4444) = −9.246 eV.

With the second sampling of k the same atoms gave this.

```
   1 F= -.77567505E+03 E0= -.77567505E+03  d E =-.343209E-12  mag=     0.0000
```

There the difference is −775.6751 − (−766.4153) = −9.260 eV. The error bar is √(0.014² + 0.009²), which is rounded to 0.02 eV.

Against the pure elements, with E_F = 0, E_f = −9.246 − (−12.696) + (−7.878) = −4.43 ± 0.02 eV. It becomes −4.43 − (−6.90) + (0.04) = 2.52 eV when fixed by the rival phases. The first start shown for this charge has a formation energy lower by 0.150 eV, and that one counts.

##### Charge −1

VASP printed this energy after each step of the relaxation, in eV, and then these last iterations.

```
   1 F= -.75795851E+03 E0= -.75795851E+03  d E =-.511592E-31  mag=     1.0000
   1 F= -.76889342E+03 E0= -.76889342E+03  d E =-.768893E+03  mag=     1.0000
   2 F= -.77030566E+03 E0= -.77030566E+03  d E =-.770306E+03  mag=     0.9999
   3 F= -.77128247E+03 E0= -.77128247E+03  d E =-.771282E+03  mag=     1.0000
   4 F= -.77173935E+03 E0= -.77173935E+03  d E =-.771739E+03  mag=     1.0000
   5 F= -.77188501E+03 E0= -.77188501E+03  d E =-.771885E+03  mag=     1.0001
   6 F= -.77168538E+03 E0= -.77168538E+03  d E =-.771685E+03  mag=     1.0000
   7 F= -.77208191E+03 E0= -.77208191E+03  d E =-.772082E+03  mag=     1.0000
   8 F= -.77186837E+03 E0= -.77186837E+03  d E =-.771868E+03  mag=     1.0000
   9 F= -.77218289E+03 E0= -.77218289E+03  d E =-.772183E+03  mag=     1.0001
  10 F= -.77203427E+03 E0= -.77203427E+03  d E =-.772034E+03  mag=     1.0000
  11 F= -.77222724E+03 E0= -.77222724E+03  d E =-.772227E+03  mag=     1.0000
  12 F= -.77217279E+03 E0= -.77217279E+03  d E =-.772173E+03  mag=     1.0000
  13 F= -.77224662E+03 E0= -.77224662E+03  d E =-.772247E+03  mag=     1.0000
  14 F= -.77219061E+03 E0= -.77219061E+03  d E =-.772191E+03  mag=     1.0000
  15 F= -.77225683E+03 E0= -.77225683E+03  d E =-.772257E+03  mag=     1.0000
  16 F= -.77223606E+03 E0= -.77223606E+03  d E =-.772236E+03  mag=     1.0000
  17 F= -.77226139E+03 E0= -.77226139E+03  d E =-.772261E+03  mag=     1.0000
  18 F= -.77225352E+03 E0= -.77225352E+03  d E =-.772254E+03  mag=     1.0000
  19 F= -.77226127E+03 E0= -.77226127E+03  d E =-.772261E+03  mag=     1.0000
  20 F= -.77224698E+03 E0= -.77224698E+03  d E =-.772247E+03  mag=     1.0000
  21 F= -.77226081E+03 E0= -.77226081E+03  d E =-.772261E+03  mag=     1.0000
  22 F= -.77222064E+03 E0= -.77222064E+03  d E =-.772221E+03  mag=     1.0000
   1 F= -.77226083E+03 E0= -.77226083E+03  d E =-.739470E-43  mag=     1.0000

       N       E                     dE             d eps       ncg     rms          rms(c)
...
DAV:   5    -0.772275001640E+03    0.14968E-01   -0.34514E-01  1488   0.178E+00    0.158E+00
DAV:   6    -0.772266476815E+03    0.85248E-02   -0.12941E-01  1584   0.113E+00    0.755E-01
DAV:   7    -0.772262208792E+03    0.42680E-02   -0.25368E-02  1496   0.574E-01    0.412E-01
DAV:   8    -0.772260914669E+03    0.12941E-02   -0.10895E-02  1616   0.390E-01    0.159E-01
DAV:   9    -0.772260914176E+03    0.49274E-06   -0.46745E-03  1608   0.207E-01    0.113E-01
DAV:  10    -0.772260832742E+03    0.81434E-04   -0.92513E-04  1048   0.857E-02
   1 F= -.77226083E+03 E0= -.77226083E+03  d E =-.739470E-43  mag=     1.0000

  free  energy   TOTEN  =      -772.26083274 eV
  energy  without entropy=     -772.26083274  energy(sigma->0) =     -772.26083274
```

It has 1 hole more than the nominal charges would give. It started from the perfect crystal's positions, with the bonds round one or two ions bent to hold the extra charge, slightly shaken. In 24 steps F fell by 14.30 eV, E0 ended at −772.2608 eV, and the largest force ended at 0.305 eV/Å. The cell's moment is 1.00 μB. The relaxation and the second sampling of k took 51 min of wall time on 16 CPU cores.

Its atoms are O 1 to 56, S 57 to 69, Ti 70 to 74 and Sn 75 to 80. These are the relaxed atoms nearest to the defect, and any others that moved far or hold much spin, with the moments that VASP found in their spheres.

| Atom | From the defect (Å) | Offset x, y, z (Å) | Moved (Å) | Moment (μB) |
|---|---|---|---|---|
| Ti70 (the defect's) | 0.00 | 0.00 0.00 0.00 | 0.42 | 0.04 |
| O18 | 1.78 | −0.22 −0.47 −1.70 | 0.31 | 0.00 |
| O14 | 1.81 | 0.86 −1.44 0.69 | 0.28 | 0.00 |
| O3 | 1.82 | 1.14 1.42 0.11 | 1.09 | 0.15 |
| O4 | 1.88 | −1.68 −0.47 0.68 | 0.30 | 0.01 |
| O37 | 3.03 | −1.11 1.88 2.11 | 0.13 | 0.00 |
| Ti72 | 3.28 | −2.50 −2.05 0.50 | 0.28 | 0.01 |
| Ti74 | 3.38 | 2.32 −2.41 0.45 | 0.11 | 0.00 |
| O32 | 3.44 | 3.34 −0.66 0.49 | 0.09 | 0.00 |
| Sn75 | 3.45 | −0.93 −2.10 −2.57 | 0.27 | 0.00 |
| O26 | 3.53 | −2.42 −2.23 −1.27 | 0.17 | 0.00 |
| O48 | 3.59 | 1.06 1.61 3.03 | 0.12 | 0.03 |
| O22 | 3.60 | −1.01 −3.38 0.73 | 0.13 | 0.00 |
| Sn76 | 3.67 | 1.86 2.87 1.34 | 0.10 | 0.38 |
| O8 | 5.18 | 3.49 3.82 −0.08 | 0.30 | 0.04 |

These pairs are much closer than any of their kind in the perfect crystal: Ti–Ti at 3.28 Å and Ti–Ti at 3.38 Å.

VASP's levels round the last filled one were these, in eV.

```
 spin component 1
 k-point     1 :       0.2300    0.3120    0.3330
  band No.  band energies     occupation
    270       0.6261      1.00000
    271       0.7554      1.00000
    272       1.0045      1.00000
    273       1.0308      1.00000
    274       1.3375      1.00000
    275       2.7635      1.00000
    276       4.0592      0.00000
    277       4.1288      0.00000
    278       4.1545      0.00000
    279       4.1876      0.00000
    280       4.4894      0.00000
    281       4.6465      0.00000
 spin component 2
 k-point     1 :       0.2300    0.3120    0.3330
  band No.  band energies     occupation
    269       0.5534      1.00000
    270       0.6419      1.00000
    271       0.8077      1.00000
    272       1.0073      1.00000
    273       1.0357      1.00000
    274       1.3425      1.00000
    275       3.7658      0.00000
    276       4.0597      0.00000
    277       4.1319      0.00000
    278       4.1774      0.00000
    279       4.2180      0.00000
    280       4.4982      0.00000
```

The mean potential at the atoms differs from the perfect cell's so that −0.082 eV is added to each, and the perfect cell's highest filled level, 1.586 eV, is taken away. The shares are from VASP's projections on the atoms.

| Spin | Band | Level (eV) | Filling | Atoms spanned | Largest shares |
|---|---|---|---|---|---|
| up | 275 | 1.10 | 1.00 | 4.5 | Sn76 42%, O3 15%, O25 9% |
| up | 276 | 2.39 | 0.00 | 3.7 | S69 41%, O27 22%, O56 21% |
| down | 274 | −0.33 | 1.00 | 4.5 | Sn79 44%, O36 10%, O20 9% |
| down | 275 | 2.10 | 0.00 | 4.9 | Sn76 40%, O3 12%, Ti71 12% |

VASP's potentials at the atoms were these, in eV.

```
       1 -76.7683       2 -76.7174       3 -75.4789       4 -75.8481       5 -76.4602
       6 -77.1115       7 -77.2560       8 -77.1697       9 -77.1828      10 -77.1159
      11 -77.2850      12 -76.3801      13 -76.9708      14 -76.0964      15 -77.1391
      16 -77.0303      17 -77.2591      18 -75.7279      19 -77.3998      20 -76.8950
      21 -77.1713      22 -77.2389      23 -76.8738      24 -77.2215      25 -76.2772
      26 -75.8597      27 -77.3381      28 -77.3128      29 -76.9870      30 -76.7741
      31 -76.3827      32 -77.0352      33 -76.5167      34 -77.2384      35 -77.2804
      36 -76.5692      37 -77.1819      38 -77.1790      39 -76.7476      40 -76.3147
      41 -77.0047      42 -77.2003      43 -77.2538      44 -77.0336      45 -77.5086
      46 -77.2705      47 -77.2671      48 -77.0037      49 -77.2842      50 -77.0223
      51 -76.8241      52 -77.2953      53 -76.2895      54 -76.0757      55 -77.2855
      56 -77.3983      57 -96.9441      58 -96.6781      59 -96.9342      60 -96.7396
      61 -97.1028      62 -95.0645      63 -96.7047      64 -97.1017      65 -96.6636
      66 -96.9691      67 -96.6979      68 -96.7047      69 -95.1501      70 -59.1290
      71 -60.5622      72 -60.0079      73 -60.5649      74 -60.2442      75-110.2270
      76-109.7177      77-109.6483      78-110.4894      79-109.2691      80-109.6893
```

The point-charge model gives +0.195 eV for the images. Beyond 4.93 Å the 43 far atoms' potentials differ from the model's by −0.028 V, with a scatter of 0.207 V. So E_corr = 0.195 − (−1)(−0.028) = +0.167 eV.

E_defect − E_perfect = −772.2608 − (−766.4444) = −5.816 eV.

With the second sampling of k the same atoms gave this.

```
   1 F= -.77224566E+03 E0= -.77224566E+03  d E =-.307634E-11  mag=     1.0000
```

There the difference is −772.2457 − (−766.4153) = −5.830 eV. The error bar is √(0.014² + 0.207² + 0.007²), which is rounded to 0.21 eV.

Against the pure elements, with E_F = 0, E_f = −5.816 + (0.167) − (−12.696) + (−7.878) + (−1)(1.180) = −2.01 ± 0.21 eV. It becomes −2.01 − (−6.90) + (0.04) = 4.93 eV when fixed by the rival phases.

##### Charge −2

VASP printed this energy after each step of the relaxation, in eV, and then these last iterations.

```
   1 F= -.75505162E+03 E0= -.75505162E+03  d E =-.267338E-16
   1 F= -.76728093E+03 E0= -.76728093E+03  d E =-.767281E+03
   2 F= -.76759670E+03 E0= -.76759670E+03  d E =-.767597E+03
   3 F= -.76827773E+03 E0= -.76827773E+03  d E =-.768278E+03
   4 F= -.76860291E+03 E0= -.76860291E+03  d E =-.768603E+03
   5 F= -.76640121E+03 E0= -.76640121E+03  d E =-.766401E+03
   6 F= -.76865929E+03 E0= -.76865929E+03  d E =-.768659E+03
   7 F= -.76819062E+03 E0= -.76819062E+03  d E =-.768191E+03
   8 F= -.76893427E+03 E0= -.76893427E+03  d E =-.768934E+03
   9 F= -.76828346E+03 E0= -.76828346E+03  d E =-.768283E+03
  10 F= -.76902355E+03 E0= -.76902355E+03  d E =-.769024E+03
  11 F= -.76877325E+03 E0= -.76877325E+03  d E =-.768773E+03
  12 F= -.76908197E+03 E0= -.76908197E+03  d E =-.769082E+03
  13 F= -.76899491E+03 E0= -.76899491E+03  d E =-.768995E+03
  14 F= -.76911321E+03 E0= -.76911321E+03  d E =-.769113E+03
  15 F= -.76911236E+03 E0= -.76911236E+03  d E =-.769112E+03
  16 F= -.76909161E+03 E0= -.76909161E+03  d E =-.769092E+03
  17 F= -.76912960E+03 E0= -.76912960E+03  d E =-.769130E+03
  18 F= -.76910077E+03 E0= -.76910077E+03  d E =-.769101E+03
  19 F= -.76913979E+03 E0= -.76913979E+03  d E =-.769140E+03
  20 F= -.76912082E+03 E0= -.76912082E+03  d E =-.769121E+03
  21 F= -.76914081E+03 E0= -.76914081E+03  d E =-.769141E+03
  22 F= -.76909577E+03 E0= -.76909577E+03  d E =-.769096E+03
  23 F= -.76913968E+03 E0= -.76913968E+03  d E =-.769140E+03
  24 F= -.76913539E+03 E0= -.76913539E+03  d E =-.769135E+03
  25 F= -.76913631E+03 E0= -.76913631E+03  d E =-.769136E+03
  26 F= -.76912523E+03 E0= -.76912523E+03  d E =-.769125E+03
   1 F= -.76912507E+03 E0= -.76912507E+03  d E =-.273896E-18
   1 F= -.76914070E+03 E0= -.76914070E+03  d E =-.317049E-20

       N       E                     dE             d eps       ncg     rms          rms(c)
...
DAV:   4    -0.769147572818E+03    0.29941E-01   -0.87629E-01   728   0.247E+00    0.129E+00
DAV:   5    -0.769143169761E+03    0.44031E-02   -0.13182E-01   744   0.105E+00    0.960E-01
DAV:   6    -0.769141609513E+03    0.15602E-02   -0.48712E-02   736   0.594E-01    0.465E-01
DAV:   7    -0.769140840532E+03    0.76898E-03   -0.10311E-02   704   0.335E-01    0.273E-01
DAV:   8    -0.769140721860E+03    0.11867E-03   -0.33148E-03   784   0.189E-01    0.111E-01
DAV:   9    -0.769140704260E+03    0.17600E-04   -0.84351E-04   520   0.953E-02
   1 F= -.76914070E+03 E0= -.76914070E+03  d E =-.317049E-20

  free  energy   TOTEN  =      -769.14070426 eV
  energy  without entropy=     -769.14070426  energy(sigma->0) =     -769.14070426
```

At this charge every ion could keep its nominal one. It started from the perfect crystal's positions, slightly shaken. In 29 steps F fell by 14.09 eV, E0 ended at −769.1407 eV, and the largest force ended at 0.313 eV/Å. Its electrons are even in number, and this run had no unpaired spins. The relaxation and the second sampling of k took 33 min of wall time on 16 CPU cores.

Its atoms are O 1 to 56, S 57 to 69, Ti 70 to 74 and Sn 75 to 80. These are the relaxed atoms nearest to the defect, and any others that moved far.

| Atom | From the defect (Å) | Offset x, y, z (Å) | Moved (Å) |
|---|---|---|---|
| Ti70 (the defect's) | 0.00 | 0.00 0.00 0.00 | 0.25 |
| O3 | 1.75 | 0.98 1.45 0.05 | 0.77 |
| O18 | 1.78 | −0.19 −0.41 −1.72 | 0.29 |
| O14 | 1.83 | 0.92 −1.39 0.76 | 0.34 |
| O4 | 1.89 | −1.69 −0.46 0.70 | 0.35 |
| O37 | 3.11 | −1.08 1.96 2.16 | 0.05 |
| Ti72 | 3.23 | −2.42 −2.07 0.50 | 0.13 |
| Ti74 | 3.36 | 2.43 −2.26 0.52 | 0.09 |
| Sn75 | 3.40 | −0.83 −2.06 −2.57 | 0.18 |
| O26 | 3.48 | −2.32 −2.25 −1.28 | 0.03 |
| O32 | 3.54 | 3.46 −0.50 0.55 | 0.09 |
| O22 | 3.61 | −0.91 −3.43 0.66 | 0.11 |
| O48 | 3.64 | 1.12 1.65 3.05 | 0.03 |
| O54 | 3.70 | 2.59 −2.30 −1.28 | 0.03 |
| O42 | 4.47 | −4.23 −1.33 0.58 | 0.31 |

These pairs are much closer than any of their kind in the perfect crystal: Ti–Ti at 3.23 Å and Ti–Ti at 3.36 Å.

VASP's levels round the last filled one were these, in eV.

```
 k-point     1 :       0.2300    0.3120    0.3330
  band No.  band energies     occupation
    270       0.7758      2.00000
    271       0.9395      2.00000
    272       1.0138      2.00000
    273       1.0820      2.00000
    274       1.3689      2.00000
    275       2.5021      2.00000
    276       3.9980      0.00000
    277       4.1734      0.00000
    278       4.2163      0.00000
    279       4.5412      0.00000
    280       4.5952      0.00000
    281       4.7752      0.00000
```

The mean potential at the atoms differs from the perfect cell's so that −0.132 eV is added to each, and the perfect cell's highest filled level, 1.586 eV, is taken away. The shares are from VASP's projections on the atoms.

| Band | Level (eV) | Filling | Atoms spanned | Largest shares |
|---|---|---|---|---|
| 275 | 0.78 | 1.00 | 4.7 | Sn76 40%, O3 17%, O25 9% |
| 276 | 2.28 | 0.00 | 3.2 | S69 45%, O27 24%, O56 23% |

VASP's potentials at the atoms were these, in eV.

```
       1 -76.9059       2 -76.6754       3 -74.9111       4 -75.7396       5 -76.4731
       6 -77.2163       7 -77.2982       8 -76.6684       9 -76.6174      10 -77.0676
      11 -77.1236      12 -76.4258      13 -76.8411      14 -76.0404      15 -77.1858
      16 -76.8931      17 -77.4029      18 -75.5383      19 -77.3115      20 -76.8106
      21 -77.2689      22 -77.0685      23 -76.8284      24 -77.0162      25 -75.6804
      26 -75.7930      27 -77.4196      28 -77.3286      29 -77.0601      30 -76.7514
      31 -76.5150      32 -77.0948      33 -76.5046      34 -77.3391      35 -77.4623
      36 -76.6490      37 -77.0984      38 -77.1427      39 -76.8440      40 -76.4550
      41 -76.9324      42 -77.2095      43 -77.3148      44 -77.0028      45 -77.6173
      46 -77.3374      47 -77.4078      48 -76.6546      49 -77.3723      50 -77.0011
      51 -76.9479      52 -77.2485      53 -76.2551      54 -76.0242      55 -77.2937
      56 -77.4852      57 -97.0572      58 -96.6415      59 -96.7017      60 -96.7787
      61 -96.8514      62 -95.1152      63 -96.7928      64 -97.2073      65 -96.6354
      66 -96.8456      67 -96.8363      68 -96.7815      69 -95.2450      70 -58.6104
      71 -59.8817      72 -59.9613      73 -60.5154      74 -60.1452      75-110.1433
      76-108.6980      77-109.6877      78-110.5979      79-109.2467      80-109.7934
```

The point-charge model gives +0.781 eV for the images. Beyond 4.93 Å the 44 far atoms' potentials differ from the model's by −0.114 V, with a scatter of 0.203 V. So E_corr = 0.781 − (−2)(−0.114) = +0.554 eV.

E_defect − E_perfect = −769.1407 − (−766.4444) = −2.696 eV.

With the second sampling of k the same atoms gave this.

```
   1 F= -.76912100E+03 E0= -.76912100E+03  d E =-.445318E-19
```

There the difference is −769.1210 − (−766.4153) = −2.706 eV. The error bar is √(0.009² + 0.407² + 0.006²), which is rounded to 0.41 eV.

Against the pure elements, with E_F = 0, E_f = −2.696 + (0.554) − (−12.696) + (−7.878) + (−2)(1.180) = 0.32 ± 0.41 eV. It becomes 0.32 − (−6.90) + (0.04) = 7.26 eV when fixed by the rival phases.

##### Its transition levels

Its lowest states cross where E_F = (0.32 − (−4.58))/2 = 2.45 eV, from 0 to −2.

#### The Sn vacancy, on site Sn3

##### Charge 0, started with one Sn oxidised by two

VASP printed this energy after each step of the relaxation, in eV, and then these last iterations.

```
   1 F= -.72395136E+03 E0= -.72395136E+03  d E =-.171025E-06
   1 F= -.72940201E+03 E0= -.72940182E+03  d E =-.729402E+03
   2 F= -.73257349E+03 E0= -.73257349E+03  d E =-.732573E+03
   3 F= -.73471325E+03 E0= -.73471325E+03  d E =-.734713E+03
   4 F= -.73463595E+03 E0= -.73463595E+03  d E =-.734636E+03
   5 F= -.73522321E+03 E0= -.73522321E+03  d E =-.735223E+03
   6 F= -.73547168E+03 E0= -.73547168E+03  d E =-.735472E+03
   7 F= -.73507625E+03 E0= -.73507625E+03  d E =-.735076E+03
   8 F= -.73607910E+03 E0= -.73607910E+03  d E =-.736079E+03
   9 F= -.73610867E+03 E0= -.73610867E+03  d E =-.736109E+03
  10 F= -.73565488E+03 E0= -.73565488E+03  d E =-.735655E+03
  11 F= -.73641830E+03 E0= -.73641830E+03  d E =-.736418E+03
  12 F= -.73653898E+03 E0= -.73653898E+03  d E =-.736539E+03
  13 F= -.73594179E+03 E0= -.73594179E+03  d E =-.735942E+03
  14 F= -.73667490E+03 E0= -.73667490E+03  d E =-.736675E+03
  15 F= -.73637894E+03 E0= -.73637894E+03  d E =-.736379E+03
  16 F= -.73676914E+03 E0= -.73676914E+03  d E =-.736769E+03
  17 F= -.73668008E+03 E0= -.73668008E+03  d E =-.736680E+03
  18 F= -.73684239E+03 E0= -.73684239E+03  d E =-.736842E+03
  19 F= -.73685030E+03 E0= -.73685030E+03  d E =-.736850E+03
  20 F= -.73679334E+03 E0= -.73679334E+03  d E =-.736793E+03
  21 F= -.73689796E+03 E0= -.73689796E+03  d E =-.736898E+03
  22 F= -.73689445E+03 E0= -.73689445E+03  d E =-.736894E+03
  23 F= -.73686227E+03 E0= -.73686227E+03  d E =-.736862E+03
  24 F= -.73693035E+03 E0= -.73693035E+03  d E =-.736930E+03
  25 F= -.73693538E+03 E0= -.73693538E+03  d E =-.736935E+03
  26 F= -.73692354E+03 E0= -.73692354E+03  d E =-.736924E+03
  27 F= -.73691380E+03 E0= -.73691380E+03  d E =-.736914E+03
  28 F= -.73686480E+03 E0= -.73686480E+03  d E =-.736865E+03
  29 F= -.73695053E+03 E0= -.73695053E+03  d E =-.736951E+03
  30 F= -.73696109E+03 E0= -.73696109E+03  d E =-.736961E+03
  31 F= -.73691594E+03 E0= -.73691594E+03  d E =-.736916E+03
  32 F= -.73697616E+03 E0= -.73697616E+03  d E =-.736976E+03
  33 F= -.73695848E+03 E0= -.73695848E+03  d E =-.736958E+03
  34 F= -.73697233E+03 E0= -.73697233E+03  d E =-.736972E+03
  35 F= -.73690418E+03 E0= -.73690418E+03  d E =-.736904E+03
  36 F= -.73697068E+03 E0= -.73697068E+03  d E =-.736971E+03
  37 F= -.73696354E+03 E0= -.73696354E+03  d E =-.736964E+03
  38 F= -.73695409E+03 E0= -.73695409E+03  d E =-.736954E+03
  39 F= -.73694944E+03 E0= -.73694944E+03  d E =-.736949E+03
   1 F= -.73694939E+03 E0= -.73694939E+03  d E =-.480172E-13
   1 F= -.73697569E+03 E0= -.73697569E+03  d E =-.211647E-29

       N       E                     dE             d eps       ncg     rms          rms(c)
...
DAV:   5    -0.736987249371E+03    0.46936E-01   -0.53302E-01   736   0.215E+00    0.268E+00
DAV:   6    -0.736979756938E+03    0.74924E-02   -0.16778E-01   752   0.122E+00    0.128E+00
DAV:   7    -0.736974348433E+03    0.54085E-02   -0.47102E-02   680   0.751E-01    0.485E-01
DAV:   8    -0.736974929004E+03   -0.58057E-03   -0.20248E-02   736   0.475E-01    0.226E-01
DAV:   9    -0.736975574099E+03   -0.64510E-03   -0.67588E-03   736   0.234E-01    0.156E-01
DAV:  10    -0.736975689194E+03   -0.11510E-03   -0.87451E-04   536   0.935E-02
   1 F= -.73697569E+03 E0= -.73697569E+03  d E =-.211647E-29

  free  energy   TOTEN  =      -736.97568919 eV
  energy  without entropy=     -736.97568919  energy(sigma->0) =     -736.97568919
```

It has 2 holes more than the nominal charges would give. It started from the atoms of charge −1, with that cation's neighbours drawn in. In 42 steps F fell by 13.02 eV, E0 ended at −736.9757 eV, and the largest force ended at 0.541 eV/Å. Its electrons are even in number, and this run had no unpaired spins. The relaxation and the second sampling of k took 49 min of wall time on 16 CPU cores.

Its atoms are O 1 to 56, S 57 to 70, Ti 71 to 74 and Sn 75 to 79. These are the relaxed atoms nearest to the defect, and any others that moved far.

| Atom | From the defect (Å) | Offset x, y, z (Å) | Moved (Å) |
|---|---|---|---|
| O1 | 2.14 | −1.19 1.69 0.56 | 0.34 |
| O34 | 2.39 | 1.62 1.73 −0.28 | 0.37 |
| O10 | 2.54 | −0.40 0.75 −2.40 | 0.53 |
| O33 | 2.77 | 1.82 −1.20 −1.71 | 0.38 |
| O56 | 3.06 | 2.38 −0.20 1.92 | 0.41 |
| O40 | 3.11 | 0.19 −2.50 1.83 | 0.13 |
| S58 | 3.38 | −2.46 2.28 0.41 | 0.16 |
| O28 | 3.57 | −2.92 −0.56 1.97 | 0.45 |
| S60 | 3.57 | −0.12 2.02 −2.94 | 0.32 |
| S70 | 3.61 | 1.72 −0.69 3.10 | 0.21 |
| S65 | 3.62 | 2.42 2.66 0.41 | 0.27 |
| O24 | 3.72 | −0.22 3.15 −1.97 | 0.18 |
| O6 | 3.80 | −3.49 1.48 −0.26 | 0.30 |
| O41 | 3.83 | −1.95 −2.93 −1.51 | 0.29 |
| O27 | 3.88 | 0.83 0.22 3.78 | 0.47 |
| O20 | 4.22 | 1.34 2.06 −3.43 | 0.53 |
| O5 | 4.35 | −3.76 −1.36 −1.71 | 0.39 |
| Sn79 | 4.59 | 4.58 0.19 0.06 | 0.45 |
| O38 | 4.64 | 4.06 1.01 −1.99 | 0.42 |
| O43 | 4.72 | 2.51 3.99 −0.33 | 0.35 |
| O9 | 4.86 | −0.89 2.34 −4.17 | 0.41 |
| S63 | 4.93 | −3.71 −0.73 3.16 | 0.47 |
| O30 | 4.99 | −2.61 −2.11 −3.70 | 0.37 |
| O19 | 5.25 | −1.28 2.71 4.31 | 0.41 |
| Sn78 | 6.15 | 2.28 3.42 −4.58 | 0.44 |

VASP's levels round the last filled one were these, in eV.

```
 k-point     1 :       0.2300    0.3120    0.3330
  band No.  band energies     occupation
    260       0.4273      2.00000
    261       0.4954      2.00000
    262       0.5278      2.00000
    263       0.6648      2.00000
    264       0.8484      2.00000
    265       0.9783      2.00000
    266       2.9152      0.00000
    267       3.0311      0.00000
    268       3.2161      0.00000
    269       3.4466      0.00000
    270       3.5710      0.00000
    271       3.6398      0.00000
```

The mean potential at the atoms differs from the perfect cell's so that +0.448 eV is added to each, and the perfect cell's highest filled level, 1.586 eV, is taken away. The shares are from VASP's projections on the atoms.

| Band | Level (eV) | Filling | Atoms spanned | Largest shares |
|---|---|---|---|---|
| 265 | −0.16 | 1.00 | 6.6 | Sn79 34%, O29 14%, O6 6% |
| 266 | 1.78 | 0.00 | 4.8 | Sn78 43%, O20 8%, Ti72 7% |
| 267 | 1.89 | 0.00 | 2.7 | Ti74 46%, Ti72 40% |
| 268 | 2.08 | 0.00 | 2.7 | Ti72 45%, Ti74 41% |

An extra carrier sits on Sn78, 6.1 Å away, so this state is a polaron at a distance from the defect, and a nearer ion might bind it more strongly.

E_defect − E_perfect = −736.9757 − (−766.4444) = 29.469 eV.

With the second sampling of k the same atoms gave this.

```
   1 F= -.73697189E+03 E0= -.73697189E+03  d E =-.216696E-27
```

There the difference is −736.9719 − (−766.4153) = 29.443 eV. The error bar is √(0.025² + 0.006²), which is rounded to 0.03 eV.

Against the pure elements, with E_F = 0, E_f = 29.469 + (−24.338) = 5.13 ± 0.03 eV. It becomes 5.13 + (−2.26) = 2.88 eV when fixed by the rival phases.

##### Charge 0, another start

VASP printed this energy after each step of the relaxation, in eV, and then these last iterations.

```
   1 F= -.73499169E+03 E0= -.73498885E+03  d E =-.567446E-02  mag=     2.0000
   1 F= -.73507634E+03 E0= -.73507520E+03  d E =-.735076E+03  mag=     2.0000
   2 F= -.73518315E+03 E0= -.73518315E+03  d E =-.735183E+03  mag=     2.0000
   3 F= -.73180785E+03 E0= -.73180785E+03  d E =-.731808E+03  mag=     2.0000
   4 F= -.73589335E+03 E0= -.73589335E+03  d E =-.735893E+03  mag=     2.0000
   5 F= -.73652094E+03 E0= -.73652094E+03  d E =-.736521E+03  mag=     2.0000
   6 F= -.73555422E+03 E0= -.73555422E+03  d E =-.735554E+03  mag=     2.0000
   7 F= -.73666112E+03 E0= -.73666112E+03  d E =-.736661E+03  mag=     2.0000
   8 F= -.73625284E+03 E0= -.73625284E+03  d E =-.736253E+03  mag=     2.0000
   9 F= -.73671878E+03 E0= -.73671878E+03  d E =-.736719E+03  mag=     2.0000
  10 F= -.73662102E+03 E0= -.73662102E+03  d E =-.736621E+03  mag=     2.0000
  11 F= -.73678273E+03 E0= -.73678273E+03  d E =-.736783E+03  mag=     2.0000
  12 F= -.73680581E+03 E0= -.73680581E+03  d E =-.736806E+03  mag=     2.0000
  13 F= -.73674058E+03 E0= -.73674058E+03  d E =-.736741E+03  mag=     2.0000
  14 F= -.73683924E+03 E0= -.73683924E+03  d E =-.736839E+03  mag=     2.0000
  15 F= -.73677680E+03 E0= -.73677680E+03  d E =-.736777E+03  mag=     2.0000
  16 F= -.73685375E+03 E0= -.73685375E+03  d E =-.736854E+03  mag=     2.0000
  17 F= -.73685051E+03 E0= -.73685051E+03  d E =-.736851E+03  mag=     2.0000
  18 F= -.73684472E+03 E0= -.73684472E+03  d E =-.736845E+03  mag=     2.0000
  19 F= -.73684385E+03 E0= -.73684385E+03  d E =-.736844E+03  mag=     2.0000
  20 F= -.73683415E+03 E0= -.73683415E+03  d E =-.736834E+03  mag=     2.0000
  21 F= -.73683687E+03 E0= -.73683687E+03  d E =-.736837E+03  mag=     2.0000
  22 F= -.73680501E+03 E0= -.73680501E+03  d E =-.736805E+03  mag=     2.0000
  23 F= -.73685812E+03 E0= -.73685812E+03  d E =-.736858E+03  mag=     2.0000
   1 F= -.73685896E+03 E0= -.73685896E+03  d E =-.281043E-24  mag=     2.0000

       N       E                     dE             d eps       ncg     rms          rms(c)
DAV:   1    -0.736858956842E+03   -0.73686E+03   -0.15644E-05   560   0.804E-03    0.563E-03
DAV:   2    -0.736858957454E+03   -0.61240E-06   -0.42926E-06   560   0.636E-03    0.364E-03
DAV:   3    -0.736858957503E+03   -0.49535E-07   -0.18958E-06   560   0.329E-03
   1 F= -.73685896E+03 E0= -.73685896E+03  d E =-.281043E-24  mag=     2.0000

  free  energy   TOTEN  =      -736.85895750 eV
  energy  without entropy=     -736.85895750  energy(sigma->0) =     -736.85895750
```

It has 2 holes more than the nominal charges would give. It started from PET-MAD's structure, with the bonds round one or two ions bent to hold the extra charge, slightly shaken. In 25 steps F fell by 1.87 eV, E0 ended at −736.8590 eV, and the largest force ended at 0.370 eV/Å. The cell's moment is 2.00 μB. The relaxation and the second sampling of k took 82 min of wall time on 16 CPU cores.

Its atoms are O 1 to 56, S 57 to 70, Ti 71 to 74 and Sn 75 to 79. These are the relaxed atoms nearest to the defect, and any others that moved far or hold much spin, with the moments that VASP found in their spheres.

| Atom | From the defect (Å) | Offset x, y, z (Å) | Moved (Å) | Moment (μB) |
|---|---|---|---|---|
| O10 | 2.26 | −0.50 0.78 −2.06 | 0.16 | 0.04 |
| O34 | 2.39 | 1.80 1.52 −0.38 | 0.22 | 0.00 |
| O1 | 2.39 | −1.13 1.99 0.70 | 0.05 | 0.00 |
| O33 | 2.60 | 1.57 −1.32 −1.59 | 0.09 | 0.00 |
| O40 | 3.01 | −0.04 −2.44 1.75 | 0.16 | 0.00 |
| O56 | 3.35 | 2.50 −0.21 2.22 | 0.36 | 0.00 |
| S60 | 3.37 | −0.10 1.92 −2.76 | 0.11 | 0.00 |
| O28 | 3.38 | −2.80 −0.44 1.85 | 0.34 | 0.00 |
| S58 | 3.48 | −2.42 2.47 0.38 | 0.03 | 0.00 |
| S65 | 3.58 | 2.54 2.50 0.32 | 0.11 | 0.00 |
| S70 | 3.63 | 1.56 −0.59 3.22 | 0.08 | 0.00 |
| O6 | 3.64 | −3.30 1.52 −0.32 | 0.14 | 0.00 |
| O45 | 3.74 | 1.82 2.84 1.62 | 0.11 | 0.00 |
| O27 | 3.76 | 0.61 0.40 3.68 | 0.36 | 0.01 |
| O20 | 3.96 | 1.33 1.82 −3.26 | 0.21 | 0.13 |
| O55 | 5.67 | −4.28 0.20 3.72 | 0.39 | 0.01 |
| Sn78 | 6.02 | 2.31 3.15 −4.57 | 0.20 | 0.42 |
| Sn76 | 6.15 | −2.52 3.13 −4.65 | 0.20 | 0.44 |

VASP's levels round the last filled one were these, in eV.

```
 spin component 1
 k-point     1 :       0.2300    0.3120    0.3330
  band No.  band energies     occupation
    261       0.3966      1.00000
    262       0.4719      1.00000
    263       0.5566      1.00000
    264       0.5811      1.00000
    265       0.6967      1.00000
    266       0.9331      1.00000
    267       3.2391      0.00000
    268       3.3266      0.00000
    269       3.5994      0.00000
    270       3.7194      0.00000
    271       3.7556      0.00000
    272       3.7656      0.00000
 spin component 2
 k-point     1 :       0.2300    0.3120    0.3330
  band No.  band energies     occupation
    259       0.3447      1.00000
    260       0.3750      1.00000
    261       0.4046      1.00000
    262       0.4803      1.00000
    263       0.5692      1.00000
    264       0.9273      1.00000
    265       1.8681      0.00000
    266       1.9489      0.00000
    267       3.2413      0.00000
    268       3.3308      0.00000
    269       3.6040      0.00000
    270       3.7228      0.00000
```

The mean potential at the atoms differs from the perfect cell's so that +0.439 eV is added to each, and the perfect cell's highest filled level, 1.586 eV, is taken away. The shares are from VASP's projections on the atoms.

| Spin | Band | Level (eV) | Filling | Atoms spanned | Largest shares |
|---|---|---|---|---|---|
| up | 266 | −0.21 | 1.00 | 6.5 | Sn79 33%, O29 17%, O34 5% |
| up | 267 | 2.09 | 0.00 | 2.3 | Ti74 55%, Ti72 36% |
| down | 264 | −0.22 | 1.00 | 6 | Sn79 34%, O29 18%, O34 6% |
| down | 265 | 0.72 | 0.00 | 5.8 | Sn76 35%, Sn78 19%, O48 6% |
| down | 266 | 0.80 | 0.00 | 6.3 | Sn78 33%, Sn76 18%, O20 10% |
| down | 267 | 2.09 | 0.00 | 2.3 | Ti74 55%, Ti72 36% |

An extra carrier sits on Sn76, 6.1 Å away, so this state is a polaron at a distance from the defect, and a nearer ion might bind it more strongly.

E_defect − E_perfect = −736.8590 − (−766.4444) = 29.585 eV.

With the second sampling of k the same atoms gave this.

```
   1 F= -.73685478E+03 E0= -.73685478E+03  d E =-.132527E-21  mag=     2.0000
```

There the difference is −736.8548 − (−766.4153) = 29.560 eV. The error bar is √(0.025² + 0.006²), which is rounded to 0.03 eV.

Against the pure elements, with E_F = 0, E_f = 29.585 + (−24.338) = 5.25 ± 0.03 eV. It becomes 5.25 + (−2.26) = 2.99 eV when fixed by the rival phases. The first start shown for this charge has a formation energy lower by 0.117 eV, and that one counts.

##### Charge 0, another start, from the atoms of charge −1

VASP printed this energy after each step of the relaxation, in eV, and then these last iterations.

```
   1 F= -.73618389E+03 E0= -.73618387E+03  d E =-.314370E-04
   1 F= -.73465302E+03 E0= -.73465302E+03  d E =-.734653E+03
   2 F= -.73626215E+03 E0= -.73626215E+03  d E =-.736262E+03
   3 F= -.73612024E+03 E0= -.73612024E+03  d E =-.736120E+03
   4 F= -.73642385E+03 E0= -.73642385E+03  d E =-.736424E+03
   5 F= -.73638121E+03 E0= -.73638121E+03  d E =-.736381E+03
   6 F= -.73653744E+03 E0= -.73653744E+03  d E =-.736537E+03
   7 F= -.73626956E+03 E0= -.73626956E+03  d E =-.736270E+03
   8 F= -.73654097E+03 E0= -.73654097E+03  d E =-.736541E+03
   9 F= -.73646489E+03 E0= -.73646489E+03  d E =-.736465E+03
  10 F= -.73661114E+03 E0= -.73661114E+03  d E =-.736611E+03
  11 F= -.73654036E+03 E0= -.73654036E+03  d E =-.736540E+03
  12 F= -.73663536E+03 E0= -.73663536E+03  d E =-.736635E+03
  13 F= -.73665017E+03 E0= -.73665017E+03  d E =-.736650E+03
  14 F= -.73662398E+03 E0= -.73662398E+03  d E =-.736624E+03
  15 F= -.73666235E+03 E0= -.73666235E+03  d E =-.736662E+03
  16 F= -.73665277E+03 E0= -.73665277E+03  d E =-.736653E+03
  17 F= -.73665890E+03 E0= -.73665890E+03  d E =-.736659E+03
  18 F= -.73663657E+03 E0= -.73663657E+03  d E =-.736637E+03
  19 F= -.73667164E+03 E0= -.73667164E+03  d E =-.736672E+03
  20 F= -.73665301E+03 E0= -.73665301E+03  d E =-.736653E+03
  21 F= -.73667139E+03 E0= -.73667139E+03  d E =-.736671E+03
  22 F= -.73663360E+03 E0= -.73663360E+03  d E =-.736634E+03
  23 F= -.73667522E+03 E0= -.73667522E+03  d E =-.736675E+03
  24 F= -.73666425E+03 E0= -.73666425E+03  d E =-.736664E+03
  25 F= -.73666669E+03 E0= -.73666669E+03  d E =-.736667E+03
  26 F= -.73664555E+03 E0= -.73664555E+03  d E =-.736646E+03
   1 F= -.73666660E+03 E0= -.73666660E+03  d E =-.111972E-18

       N       E                     dE             d eps       ncg     rms          rms(c)
...
DAV:   4    -0.736669577109E+03    0.96028E-01   -0.71411E-01   752   0.253E+00    0.154E+00
DAV:   5    -0.736667499933E+03    0.20772E-02   -0.17104E-01   696   0.127E+00    0.928E-01
DAV:   6    -0.736667382154E+03    0.11778E-03   -0.46762E-02   688   0.566E-01    0.399E-01
DAV:   7    -0.736666606645E+03    0.77551E-03   -0.69462E-03   704   0.307E-01    0.261E-01
DAV:   8    -0.736666608759E+03   -0.21135E-05   -0.41165E-03   728   0.199E-01    0.138E-01
DAV:   9    -0.736666596373E+03    0.12385E-04   -0.83532E-04   576   0.927E-02
   1 F= -.73666660E+03 E0= -.73666660E+03  d E =-.111972E-18

  free  energy   TOTEN  =      -736.66659637 eV
  energy  without entropy=     -736.66659637  energy(sigma->0) =     -736.66659637
```

It has 2 holes more than the nominal charges would give. It started from an earlier relaxed structure of charge −1, whose atoms had ended in other places. In 28 steps F fell by 0.48 eV, E0 ended at −736.6666 eV, and the largest force ended at 0.426 eV/Å. Its electrons are even in number, and this run had no unpaired spins. The relaxation and the second sampling of k took 49 min of wall time on 16 CPU cores.

Its atoms are O 1 to 56, S 57 to 70, Ti 71 to 74 and Sn 75 to 79. These are the relaxed atoms nearest to the defect, and any others that moved far.

| Atom | From the defect (Å) | Offset x, y, z (Å) | Moved (Å) |
|---|---|---|---|
| O1 | 2.26 | −1.14 1.83 0.69 | 0.15 |
| O10 | 2.26 | −0.15 0.71 −2.14 | 0.50 |
| O34 | 2.43 | 1.80 1.60 −0.35 | 0.27 |
| O33 | 2.77 | 1.83 −1.28 −1.64 | 0.37 |
| O40 | 3.06 | 0.00 −2.44 1.84 | 0.09 |
| O56 | 3.33 | 2.50 −0.18 2.19 | 0.40 |
| S58 | 3.38 | −2.41 2.34 0.35 | 0.13 |
| O28 | 3.40 | −2.82 −0.59 1.81 | 0.37 |
| S60 | 3.44 | 0.02 1.91 −2.86 | 0.21 |
| S70 | 3.62 | 1.58 −0.66 3.19 | 0.09 |
| O6 | 3.62 | −3.33 1.40 −0.30 | 0.11 |
| S65 | 3.62 | 2.53 2.57 0.38 | 0.14 |
| O27 | 3.69 | 0.57 0.26 3.64 | 0.27 |
| O24 | 3.77 | −0.01 3.16 −2.06 | 0.26 |
| O20 | 4.21 | 1.48 1.86 −3.47 | 0.47 |
| O55 | 5.55 | −4.22 0.35 3.59 | 0.32 |
| O47 | 5.82 | 2.92 2.70 4.24 | 0.31 |
| O31 | 6.02 | −0.42 −1.90 5.70 | 0.36 |
| Sn78 | 6.03 | 2.57 3.24 −4.38 | 0.52 |
| O8 | 6.03 | −1.74 0.84 5.71 | 0.33 |
| O36 | 6.33 | 2.31 0.99 5.81 | 0.60 |
| O14 | 6.69 | −3.78 −0.65 −5.48 | 0.32 |
| O3 | 6.82 | 3.75 −1.75 5.42 | 0.48 |
| O39 | 7.07 | 1.45 −4.03 −5.62 | 0.32 |

VASP's levels round the last filled one were these, in eV.

```
 k-point     1 :       0.2300    0.3120    0.3330
  band No.  band energies     occupation
    260       0.4018      2.00000
    261       0.4267      2.00000
    262       0.5315      2.00000
    263       0.6848      2.00000
    264       0.8108      2.00000
    265       0.9494      2.00000
    266       2.0143      0.00000
    267       3.1676      0.00000
    268       3.3392      0.00000
    269       3.5692      0.00000
    270       3.6590      0.00000
    271       3.6980      0.00000
```

The mean potential at the atoms differs from the perfect cell's so that +0.438 eV is added to each, and the perfect cell's highest filled level, 1.586 eV, is taken away. The shares are from VASP's projections on the atoms.

| Band | Level (eV) | Filling | Atoms spanned | Largest shares |
|---|---|---|---|---|
| 265 | −0.20 | 1.00 | 7.3 | Sn79 32%, O29 14%, O6 7% |
| 266 | 0.87 | 0.00 | 3.8 | Sn78 47%, O20 16%, O36 9% |
| 267 | 2.02 | 0.00 | 2.4 | Ti74 54%, Ti72 36% |

An extra carrier sits on Sn78, 6.0 Å away, so this state is a polaron at a distance from the defect, and a nearer ion might bind it more strongly.

E_defect − E_perfect = −736.6666 − (−766.4444) = 29.778 eV.

With the second sampling of k the same atoms gave this.

```
   1 F= -.73666314E+03 E0= -.73666314E+03  d E =-.104347E-21
```

There the difference is −736.6631 − (−766.4153) = 29.752 eV. The error bar is √(0.026² + 0.015²), which is rounded to 0.03 eV.

Against the pure elements, with E_F = 0, E_f = 29.778 + (−24.338) = 5.44 ± 0.03 eV. It becomes 5.44 + (−2.26) = 3.18 eV when fixed by the rival phases. The first start shown for this charge has a formation energy lower by 0.309 eV, and that one counts.

##### Charge −1

VASP printed this energy after each step of the relaxation, in eV, and then these last iterations.

```
   1 F= -.73364639E+03 E0= -.73364639E+03  d E =-.221553E-13  mag=     0.9999
   1 F= -.73393731E+03 E0= -.73393731E+03  d E =-.733937E+03  mag=     1.0073
   2 F= -.73275712E+03 E0= -.73275712E+03  d E =-.732757E+03  mag=    -1.0095
   3 F= -.73460484E+03 E0= -.73460484E+03  d E =-.734605E+03  mag=     0.9889
   4 F= -.73495378E+03 E0= -.73495378E+03  d E =-.734954E+03  mag=     0.9955
   5 F= -.73425051E+03 E0= -.73425051E+03  d E =-.734251E+03  mag=     0.9984
   6 F= -.73518070E+03 E0= -.73518070E+03  d E =-.735181E+03  mag=     1.0023
   7 F= -.73485010E+03 E0= -.73485010E+03  d E =-.734850E+03  mag=     0.9988
   8 F= -.73533135E+03 E0= -.73533135E+03  d E =-.735331E+03  mag=     0.9986
   9 F= -.73507511E+03 E0= -.73507511E+03  d E =-.735075E+03  mag=     0.9998
  10 F= -.73537428E+03 E0= -.73537428E+03  d E =-.735374E+03  mag=     1.0013
  11 F= -.73528036E+03 E0= -.73528036E+03  d E =-.735280E+03  mag=     0.9985
  12 F= -.73542154E+03 E0= -.73542154E+03  d E =-.735422E+03  mag=     0.9996
  13 F= -.73543803E+03 E0= -.73543803E+03  d E =-.735438E+03  mag=     1.0001
  14 F= -.73539507E+03 E0= -.73539507E+03  d E =-.735395E+03  mag=     1.0002
  15 F= -.73546714E+03 E0= -.73546714E+03  d E =-.735467E+03  mag=     1.0000
  16 F= -.73542104E+03 E0= -.73542104E+03  d E =-.735421E+03  mag=     1.0001
  17 F= -.73547795E+03 E0= -.73547795E+03  d E =-.735478E+03  mag=     1.0000
  18 F= -.73545382E+03 E0= -.73545382E+03  d E =-.735454E+03  mag=     0.9997
  19 F= -.73548112E+03 E0= -.73548112E+03  d E =-.735481E+03  mag=     1.0001
  20 F= -.73547007E+03 E0= -.73547007E+03  d E =-.735470E+03  mag=     1.0001
  21 F= -.73547965E+03 E0= -.73547965E+03  d E =-.735480E+03  mag=     1.0003
  22 F= -.73545063E+03 E0= -.73545063E+03  d E =-.735451E+03  mag=     1.0002
  23 F= -.73548054E+03 E0= -.73548054E+03  d E =-.735481E+03  mag=     0.9998
  24 F= -.73547296E+03 E0= -.73547296E+03  d E =-.735473E+03  mag=     1.0000
   1 F= -.73547295E+03 E0= -.73547295E+03  d E =-.286156E-44  mag=     1.0000

       N       E                     dE             d eps       ncg     rms          rms(c)
DAV:   1    -0.735473021896E+03   -0.73547E+03   -0.78158E-04   984   0.117E-01    0.610E-02
DAV:   2    -0.735472968778E+03    0.53117E-04   -0.51690E-04   888   0.829E-02    0.468E-02
DAV:   3    -0.735472946883E+03    0.21896E-04   -0.11928E-04   584   0.401E-02    0.162E-02
DAV:   4    -0.735472947132E+03   -0.24941E-06   -0.70140E-05   560   0.234E-02
   1 F= -.73547295E+03 E0= -.73547295E+03  d E =-.286156E-44  mag=     1.0000

  free  energy   TOTEN  =      -735.47294713 eV
  energy  without entropy=     -735.47294713  energy(sigma->0) =     -735.47294713
```

It has 1 hole more than the nominal charges would give. It started from the perfect crystal's positions, with the bonds round one or two ions bent to hold the extra charge, slightly shaken. In 26 steps F fell by 1.83 eV, E0 ended at −735.4729 eV, and the largest force ended at 0.377 eV/Å. The cell's moment is 1.00 μB. The relaxation and the second sampling of k took 85 min of wall time on 16 CPU cores.

Its atoms are O 1 to 56, S 57 to 70, Ti 71 to 74 and Sn 75 to 79. These are the relaxed atoms nearest to the defect, and any others that moved far or hold much spin, with the moments that VASP found in their spheres.

| Atom | From the defect (Å) | Offset x, y, z (Å) | Moved (Å) | Moment (μB) |
|---|---|---|---|---|
| O10 | 2.19 | −0.49 0.76 −2.00 | 0.12 | 0.03 |
| O34 | 2.36 | 1.79 1.51 −0.28 | 0.15 | 0.00 |
| O1 | 2.37 | −1.14 1.94 0.74 | 0.09 | 0.00 |
| O33 | 2.68 | 1.60 −1.34 −1.67 | 0.14 | 0.00 |
| O40 | 2.99 | 0.01 −2.42 1.75 | 0.15 | 0.00 |
| S60 | 3.30 | −0.06 1.90 −2.70 | 0.07 | 0.00 |
| O56 | 3.37 | 2.50 −0.26 2.24 | 0.35 | 0.00 |
| O28 | 3.37 | −2.63 −0.54 2.03 | 0.11 | 0.00 |
| S58 | 3.45 | −2.43 2.42 0.39 | 0.03 | 0.00 |
| S65 | 3.59 | 2.52 2.53 0.38 | 0.09 | 0.00 |
| O6 | 3.62 | −3.31 1.44 −0.26 | 0.08 | 0.00 |
| S70 | 3.65 | 1.55 −0.62 3.25 | 0.07 | 0.00 |
| O24 | 3.70 | −0.11 3.17 −1.91 | 0.07 | 0.00 |
| O27 | 3.71 | 0.60 0.37 3.65 | 0.31 | 0.01 |
| O20 | 3.86 | 1.40 1.77 −3.14 | 0.10 | 0.12 |
| Sn78 | 5.90 | 2.31 3.05 −4.50 | 0.24 | 0.42 |
| O36 | 6.42 | 2.62 0.99 5.78 | 0.33 | 0.05 |

VASP's levels round the last filled one were these, in eV.

```
 spin component 1
 k-point     1 :       0.2300    0.3120    0.3330
  band No.  band energies     occupation
    261       0.4062      1.00000
    262       0.4657      1.00000
    263       0.5314      1.00000
    264       0.7182      1.00000
    265       0.8773      1.00000
    266       0.9453      1.00000
    267       3.2138      0.00000
    268       3.3582      0.00000
    269       3.5887      0.00000
    270       3.7324      0.00000
    271       3.7449      0.00000
    272       3.8234      0.00000
 spin component 2
 k-point     1 :       0.2300    0.3120    0.3330
  band No.  band energies     occupation
    260       0.3866      1.00000
    261       0.4119      1.00000
    262       0.4775      1.00000
    263       0.5347      1.00000
    264       0.8811      1.00000
    265       0.9285      1.00000
    266       1.9883      0.00000
    267       3.2156      0.00000
    268       3.3597      0.00000
    269       3.5917      0.00000
    270       3.7369      0.00000
    271       3.7551      0.00000
```

The mean potential at the atoms differs from the perfect cell's so that +0.388 eV is added to each, and the perfect cell's highest filled level, 1.586 eV, is taken away. The shares are from VASP's projections on the atoms.

| Spin | Band | Level (eV) | Filling | Atoms spanned | Largest shares |
|---|---|---|---|---|---|
| up | 266 | −0.25 | 1.00 | 9.1 | Sn76 28%, Sn79 12%, O48 6% |
| up | 267 | 2.02 | 0.00 | 2.1 | Ti74 63%, Ti72 28% |
| down | 265 | −0.27 | 1.00 | 7.5 | Sn76 32%, Sn79 13%, O48 6% |
| down | 266 | 0.79 | 0.00 | 3.4 | Sn78 52%, O20 13%, O53 7% |
| down | 267 | 2.02 | 0.00 | 2.1 | Ti74 62%, Ti72 28% |

The extra carrier sits on Sn78, 5.9 Å away, so this state is a polaron at a distance from the defect, and a nearer ion might bind it more strongly.

VASP's potentials at the atoms were these, in eV.

```
       1 -76.0633       2 -77.1620       3 -77.1548       4 -77.9716       5 -76.5771
       6 -77.0419       7 -77.7771       8 -77.4236       9 -77.1109      10 -76.1758
      11 -77.9956      12 -76.6501      13 -77.0553      14 -78.1768      15 -77.2159
      16 -77.2185      17 -77.5312      18 -78.0260      19 -78.0588      20 -77.5741
      21 -77.7343      22 -78.1171      23 -77.1483      24 -77.2977      25 -76.4139
      26 -76.9804      27 -77.2609      28 -77.5453      29 -76.9053      30 -77.3069
      31 -77.3221      32 -78.0183      33 -76.1106      34 -76.1459      35 -77.7625
      36 -77.8363      37 -77.8592      38 -77.4981      39 -78.1307      40 -76.6089
      41 -77.3699      42 -78.0898      43 -77.3393      44 -77.2144      45 -77.5491
      46 -78.0304      47 -78.2072      48 -77.3772      49 -77.7281      50 -78.1795
      51 -77.2788      52 -77.6194      53 -76.8460      54 -77.0866      55 -77.5668
      56 -77.2631      57 -97.5607      58 -96.6752      59 -96.6342      60 -96.6964
      61 -97.1026      62 -97.6677      63 -95.3407      64 -97.6203      65 -96.7046
      66 -96.9483      67 -97.3989      68 -97.1072      69 -97.8965      70 -95.0189
      71 -60.7300      72 -61.4736      73 -61.2375      74 -61.5412      75-111.0792
      76-109.5298      77-111.2028      78-110.8040      79-109.6647
```

The point-charge model gives +0.195 eV for the images. Beyond 4.93 Å the 44 far atoms' potentials differ from the model's by +0.497 V, with a scatter of 0.239 V. So E_corr = 0.195 − (−1)(0.497) = +0.692 eV.

E_defect − E_perfect = −735.4729 − (−766.4444) = 30.971 eV.

With the second sampling of k the same atoms gave this.

```
   1 F= -.73546190E+03 E0= -.73546190E+03  d E =-.274755E-19  mag=     1.0000
```

There the difference is −735.4619 − (−766.4153) = 30.953 eV. The error bar is √(0.018² + 0.239² + 0.014²), which is rounded to 0.24 eV.

Against the pure elements, with E_F = 0, E_f = 30.971 + (0.692) + (−24.338) + (−1)(1.180) = 6.15 ± 0.24 eV. It becomes 6.15 + (−2.26) = 3.89 eV when fixed by the rival phases.

Another start, from the atoms of charge 0, ended at nearly the same energy, in 74 min of wall time on 16 CPU cores.

```
1 F= -.73547464E+03 E0= -.73547464E+03  d E =-.110181E-29  mag=     1.0000
```

##### Charge −2

VASP printed this energy after each step of the relaxation, in eV, and then these last iterations.

```
   1 F= -.73274155E+03 E0= -.73274155E+03  d E =-.880916E-42
   1 F= -.73084337E+03 E0= -.73084337E+03  d E =-.730843E+03
   2 F= -.73348035E+03 E0= -.73348035E+03  d E =-.733480E+03
   3 F= -.73239455E+03 E0= -.73239455E+03  d E =-.732395E+03
   4 F= -.73369856E+03 E0= -.73369856E+03  d E =-.733699E+03
   5 F= -.73345215E+03 E0= -.73345215E+03  d E =-.733452E+03
   6 F= -.73385414E+03 E0= -.73385414E+03  d E =-.733854E+03
   7 F= -.73363915E+03 E0= -.73363915E+03  d E =-.733639E+03
   8 F= -.73391344E+03 E0= -.73391344E+03  d E =-.733913E+03
   9 F= -.73378623E+03 E0= -.73378623E+03  d E =-.733786E+03
  10 F= -.73394418E+03 E0= -.73394418E+03  d E =-.733944E+03
  11 F= -.73388580E+03 E0= -.73388580E+03  d E =-.733886E+03
  12 F= -.73395841E+03 E0= -.73395841E+03  d E =-.733958E+03
  13 F= -.73395071E+03 E0= -.73395071E+03  d E =-.733951E+03
  14 F= -.73395345E+03 E0= -.73395345E+03  d E =-.733953E+03
  15 F= -.73393870E+03 E0= -.73393870E+03  d E =-.733939E+03
  16 F= -.73394234E+03 E0= -.73394234E+03  d E =-.733942E+03
  17 F= -.73390667E+03 E0= -.73390667E+03  d E =-.733907E+03
  18 F= -.73396356E+03 E0= -.73396356E+03  d E =-.733964E+03
  19 F= -.73393632E+03 E0= -.73393632E+03  d E =-.733936E+03
   1 F= -.73396340E+03 E0= -.73396340E+03  d E =-.114429E-45

       N       E                     dE             d eps       ncg     rms          rms(c)
...
DAV:   7    -0.733962738813E+03    0.21509E-02   -0.18094E-02   624   0.432E-01    0.339E-01
DAV:   8    -0.733962783239E+03   -0.44426E-04   -0.72105E-03   696   0.271E-01    0.136E-01
DAV:   9    -0.733963008348E+03   -0.22511E-03   -0.24078E-03   768   0.156E-01    0.102E-01
DAV:  10    -0.733963172833E+03   -0.16449E-03   -0.42906E-04   368   0.779E-02    0.660E-02
DAV:  11    -0.733963352056E+03   -0.17922E-03   -0.66864E-04   456   0.898E-02    0.365E-02
DAV:  12    -0.733963404471E+03   -0.52415E-04   -0.24478E-04   304   0.547E-02
   1 F= -.73396340E+03 E0= -.73396340E+03  d E =-.114429E-45

  free  energy   TOTEN  =      -733.96340447 eV
  energy  without entropy=     -733.96340447  energy(sigma->0) =     -733.96340447
```

At this charge every ion could keep its nominal one. It started from the perfect crystal's positions, slightly shaken. In 21 steps F fell by 1.22 eV, E0 ended at −733.9634 eV, and the largest force ended at 0.355 eV/Å. Its electrons are even in number, and this run had no unpaired spins. The relaxation and the second sampling of k took 34 min of wall time on 16 CPU cores.

Its atoms are O 1 to 56, S 57 to 70, Ti 71 to 74 and Sn 75 to 79. These are the relaxed atoms nearest to the defect, and any others that moved far.

| Atom | From the defect (Å) | Offset x, y, z (Å) | Moved (Å) |
|---|---|---|---|
| O10 | 2.16 | −0.62 0.78 −1.92 | 0.08 |
| O34 | 2.32 | 1.80 1.44 −0.24 | 0.12 |
| O1 | 2.44 | −1.15 2.00 0.80 | 0.16 |
| O33 | 2.65 | 1.55 −1.36 −1.65 | 0.09 |
| O40 | 2.97 | −0.02 −2.39 1.76 | 0.16 |
| S60 | 3.23 | −0.07 1.87 −2.63 | 0.13 |
| O28 | 3.38 | −2.55 −0.53 2.15 | 0.14 |
| O56 | 3.43 | 2.52 −0.33 2.30 | 0.36 |
| S58 | 3.49 | −2.44 2.46 0.44 | 0.05 |
| S65 | 3.56 | 2.52 2.49 0.38 | 0.04 |
| O27 | 3.59 | 0.54 0.45 3.52 | 0.26 |
| O6 | 3.61 | −3.29 1.45 −0.20 | 0.08 |
| S70 | 3.66 | 1.51 −0.58 3.28 | 0.15 |
| O24 | 3.68 | −0.15 3.18 −1.85 | 0.06 |

VASP's levels round the last filled one were these, in eV.

```
 k-point     1 :       0.2300    0.3120    0.3330
  band No.  band energies     occupation
    261       0.4329      2.00000
    262       0.5199      2.00000
    263       0.6282      2.00000
    264       0.8553      2.00000
    265       1.0726      2.00000
    266       1.2445      2.00000
    267       3.2175      0.00000
    268       3.3544      0.00000
    269       3.6069      0.00000
    270       3.7391      0.00000
    271       3.7836      0.00000
    272       3.8371      0.00000
```

The mean potential at the atoms differs from the perfect cell's so that +0.339 eV is added to each, and the perfect cell's highest filled level, 1.586 eV, is taken away. The shares are from VASP's projections on the atoms.

| Band | Level (eV) | Filling | Atoms spanned | Largest shares |
|---|---|---|---|---|
| 266 | 0.00 | 1.00 | 6.9 | Sn78 32%, O20 14%, Sn76 12% |
| 267 | 1.97 | 0.00 | 2.4 | Ti74 53%, Ti72 38% |
| 268 | 2.11 | 0.00 | 2.6 | Ti72 50%, Ti74 36% |

VASP's potentials at the atoms were these, in eV.

```
       1 -76.1322       2 -77.2289       3 -77.1763       4 -78.0533       5 -76.5371
       6 -77.1140       7 -77.9226       8 -77.4747       9 -76.8838      10 -75.9013
      11 -78.0959      12 -76.8514      13 -77.0552      14 -78.1889      15 -77.2080
      16 -77.2381      17 -77.5600      18 -78.1633      19 -78.2061      20 -76.7472
      21 -77.7725      22 -78.1793      23 -77.2953      24 -77.1168      25 -76.3838
      26 -76.9754      27 -77.3446      28 -77.6048      29 -76.9684      30 -77.3131
      31 -77.2393      32 -78.0090      33 -76.0970      34 -76.1848      35 -77.7968
      36 -77.3681      37 -77.2955      38 -77.3287      39 -78.0296      40 -76.6779
      41 -77.2453      42 -78.0923      43 -77.2924      44 -77.1866      45 -77.6823
      46 -78.0546      47 -78.1289      48 -77.1492      49 -77.9129      50 -78.1016
      51 -77.1876      52 -77.4518      53 -76.4926      54 -77.0486      55 -77.6366
      56 -77.4064      57 -97.6309      58 -96.7426      59 -96.6698      60 -96.3840
      61 -97.2866      62 -97.7637      63 -95.4277      64 -97.5962      65 -96.7718
      66 -96.9256      67 -97.1326      68 -97.1305      69 -97.6818      70 -95.1425
      71 -60.6627      72 -61.4736      73 -60.7950      74 -61.5205      75-111.1702
      76-109.3953      77-111.1875      78-109.3960      79-109.7294
```

The point-charge model gives +0.781 eV for the images. Beyond 4.93 Å the 45 far atoms' potentials differ from the model's by +0.365 V, with a scatter of 0.085 V. So E_corr = 0.781 − (−2)(0.365) = +1.512 eV.

E_defect − E_perfect = −733.9634 − (−766.4444) = 32.481 eV.

With the second sampling of k the same atoms gave this.

```
   1 F= -.73394367E+03 E0= -.73394367E+03  d E =-.306327E-13
```

There the difference is −733.9437 − (−766.4153) = 32.472 eV. The error bar is √(0.009² + 0.171² + 0.006²), which is rounded to 0.17 eV.

Against the pure elements, with E_F = 0, E_f = 32.481 + (1.512) + (−24.338) + (−2)(1.180) = 7.29 ± 0.17 eV. It becomes 7.29 + (−2.26) = 5.04 eV when fixed by the rival phases.

##### Its transition levels

Its lowest states cross where E_F = (6.15 − (5.13))/1 = 1.02 eV, from 0 to −1 and E_F = (7.29 − (6.15))/1 = 1.15 eV, from −1 to −2.

#### The Sn interstitial, from void 7

##### Charge +2

VASP printed this energy after each step of the relaxation, in eV, and then these last iterations.

```
   1 F= -.79738226E+03 E0= -.79738226E+03  d E =-.111203E-17
   1 F= -.79523704E+03 E0= -.79523704E+03  d E =-.795237E+03
   2 F= -.79753345E+03 E0= -.79753345E+03  d E =-.797533E+03
   3 F= -.79740711E+03 E0= -.79740711E+03  d E =-.797407E+03
   4 F= -.79759010E+03 E0= -.79759010E+03  d E =-.797590E+03
   5 F= -.79758664E+03 E0= -.79758664E+03  d E =-.797587E+03
   6 F= -.79747433E+03 E0= -.79747433E+03  d E =-.797474E+03
   7 F= -.79765124E+03 E0= -.79765124E+03  d E =-.797651E+03
   8 F= -.79767502E+03 E0= -.79767502E+03  d E =-.797675E+03
   9 F= -.79762741E+03 E0= -.79762741E+03  d E =-.797627E+03
  10 F= -.79768937E+03 E0= -.79768937E+03  d E =-.797689E+03
  11 F= -.79767328E+03 E0= -.79767328E+03  d E =-.797673E+03
  12 F= -.79768519E+03 E0= -.79768519E+03  d E =-.797685E+03
  13 F= -.79765209E+03 E0= -.79765209E+03  d E =-.797652E+03
  14 F= -.79768691E+03 E0= -.79768691E+03  d E =-.797687E+03
  15 F= -.79766947E+03 E0= -.79766947E+03  d E =-.797669E+03
  16 F= -.79768649E+03 E0= -.79768649E+03  d E =-.797686E+03
  17 F= -.79765524E+03 E0= -.79765524E+03  d E =-.797655E+03
   1 F= -.79768634E+03 E0= -.79768634E+03  d E =-.105455E-41

       N       E                     dE             d eps       ncg     rms          rms(c)
...
DAV:   4    -0.797701302797E+03    0.11979E+00   -0.86641E-01   784   0.318E+00    0.192E+00
DAV:   5    -0.797693483685E+03    0.78191E-02   -0.27704E-01   736   0.155E+00    0.106E+00
DAV:   6    -0.797688006512E+03    0.54772E-02   -0.63095E-02   728   0.731E-01    0.454E-01
DAV:   7    -0.797686925389E+03    0.10811E-02   -0.10611E-02   728   0.362E-01    0.296E-01
DAV:   8    -0.797686470030E+03    0.45536E-03   -0.35015E-03   784   0.216E-01    0.139E-01
DAV:   9    -0.797686341484E+03    0.12855E-03   -0.11905E-03   632   0.127E-01
   1 F= -.79768634E+03 E0= -.79768634E+03  d E =-.105455E-41

  free  energy   TOTEN  =      -797.68634148 eV
  energy  without entropy=     -797.68634148  energy(sigma->0) =     -797.68634148
```

At this charge every ion could keep its nominal one. It started from PET-MAD's structure, slightly shaken. In 19 steps F fell by 0.30 eV, E0 ended at −797.6863 eV, and the largest force ended at 0.410 eV/Å. Its electrons are even in number, and this run had no unpaired spins. The relaxation and the second sampling of k took 25 min of wall time on 16 CPU cores.

Its atoms are O 1 to 56, S 57 to 70, Ti 71 to 74 and Sn 75 to 81. These are the relaxed atoms nearest to the defect, and any others that moved far.

| Atom | From the defect (Å) | Offset x, y, z (Å) | Moved (Å) |
|---|---|---|---|
| Sn81 (the defect's) | 0.00 | 0.00 0.00 0.00 |  |
| O12 | 2.26 | 1.89 −0.77 0.97 | 0.23 |
| O56 | 2.40 | −0.37 0.96 2.17 | 0.99 |
| O21 | 2.50 | −0.88 −2.08 1.06 | 0.05 |
| O13 | 2.53 | 0.16 −1.30 −2.16 | 0.05 |
| O33 | 2.81 | −1.45 0.44 −2.36 | 0.05 |
| Sn80 | 3.10 | 2.24 1.94 −0.90 | 0.30 |
| O40 | 3.11 | −2.82 −0.68 1.12 | 0.07 |
| S68 | 3.16 | −2.39 −1.97 0.66 | 0.05 |
| S59 | 3.30 | −0.94 −0.71 −3.08 | 0.03 |
| O51 | 3.33 | −2.43 −2.14 −0.77 | 0.02 |
| S61 | 3.34 | 2.57 −2.04 0.64 | 0.11 |
| O34 | 3.51 | −1.21 3.16 −0.93 | 0.12 |
| O23 | 3.52 | 2.60 −2.23 −0.79 | 0.14 |
| S70 | 3.54 | −1.58 1.14 2.95 | 0.56 |

These pairs are much closer than any of their kind in the perfect crystal: Sn–Sn at 3.10 Å.

VASP's levels round the last filled one were these, in eV.

```
 k-point     1 :       0.2300    0.3120    0.3330
  band No.  band energies     occupation
    273       0.8294      2.00000
    274       0.8860      2.00000
    275       1.3398      2.00000
    276       1.7951      2.00000
    277       1.9582      2.00000
    278       2.0692      2.00000
    279       4.1131      0.00000
    280       4.2895      0.00000
    281       4.3164      0.00000
    282       4.4591      0.00000
    283       4.5414      0.00000
    284       4.6944      0.00000
```

The mean potential at the atoms differs from the perfect cell's so that −0.290 eV is added to each, and the perfect cell's highest filled level, 1.586 eV, is taken away. The shares are from VASP's projections on the atoms.

| Band | Level (eV) | Filling | Atoms spanned | Largest shares |
|---|---|---|---|---|
| 278 | 0.19 | 1.00 | 8 | Sn79 27%, Sn76 19%, O20 7% |
| 279 | 2.24 | 0.00 | 3.5 | S70 44%, O27 24%, O56 18% |

VASP's potentials at the atoms were these, in eV.

```
       1 -76.6934       2 -76.5527       3 -76.0114       4 -76.8684       5 -76.2507
       6 -77.1927       7 -77.4123       8 -76.4554       9 -76.3116      10 -76.5173
      11 -77.0252      12 -77.1378      13 -76.9381      14 -76.9792      15 -76.8994
      16 -76.6507      17 -77.3520      18 -77.0416      19 -77.2376      20 -76.2014
      21 -77.5913      22 -77.1050      23 -76.7874      24 -76.6811      25 -75.7236
      26 -76.1306      27 -77.1303      28 -77.1464      29 -76.3488      30 -76.3781
      31 -76.0687      32 -76.9138      33 -76.1558      34 -76.6620      35 -77.3882
      36 -76.4164      37 -76.4064      38 -76.6565      39 -76.9436      40 -76.3849
      41 -76.4891      42 -77.0264      43 -76.6925      44 -76.6206      45 -77.0644
      46 -77.0587      47 -77.0704      48 -76.1755      49 -77.4238      50 -77.0000
      51 -76.7501      52 -76.5849      53 -75.7583      54 -76.0621      55 -76.9915
      56 -77.4639      57 -96.4033      58 -96.8361      59 -96.3583      60 -96.1797
      61 -96.9817      62 -96.6865      63 -94.7569      64 -96.4506      65 -96.5103
      66 -96.2974      67 -96.2139      68 -96.7314      69 -96.5918      70 -94.9459
      71 -59.9189      72 -60.5346      73 -60.0074      74 -60.4617      75-110.3900
      76-108.4296      77-109.0900      78-110.2938      79-108.4842      80-109.3900
      81-109.7901
```

The point-charge model gives +0.781 eV for the images. Beyond 4.93 Å the 46 far atoms' potentials differ from the model's by −0.271 V, with a scatter of 0.109 V. So E_corr = 0.781 − (+2)(−0.271) = +1.323 eV.

E_defect − E_perfect = −797.6863 − (−766.4444) = −31.242 eV.

With the second sampling of k the same atoms gave this.

```
   1 F= -.79765959E+03 E0= -.79765959E+03  d E =-.207806E-23
```

There the difference is −797.6596 − (−766.4153) = −31.244 eV. The error bar is √(0.002² + 0.218² + 0.009²), which is rounded to 0.22 eV.

Against the pure elements, with E_F = 0, E_f = −31.242 + (1.323) − (−24.338) + (+2)(1.180) = −3.22 ± 0.22 eV. It becomes −3.22 − (−2.26) = −0.97 eV when fixed by the rival phases.

##### Charge +1

VASP printed this energy after each step of the relaxation, in eV, and then these last iterations.

```
   1 F= -.79276842E+03 E0= -.79276361E+03  d E =-.961922E-02  mag=     0.4556
   1 F= -.79220657E+03 E0= -.79220438E+03  d E =-.792207E+03  mag=     1.0001
   2 F= -.79328823E+03 E0= -.79328718E+03  d E =-.793288E+03  mag=     0.9996
   3 F= -.79349453E+03 E0= -.79349453E+03  d E =-.793495E+03  mag=     1.0003
   1 F= -.79255065E+03 E0= -.79255065E+03  d E =-.384249E-07  mag=     0.9564
   1 F= -.79366174E+03 E0= -.79366148E+03  d E =-.520667E-03  mag=     1.0020
   1 F= -.79325885E+03 E0= -.79325885E+03  d E =-.118323E-11  mag=     1.0015
   1 F= -.79374127E+03 E0= -.79374127E+03  d E =-.885809E-07  mag=     1.0000
   1 F= -.79377060E+03 E0= -.79377060E+03  d E =-.301088E-16  mag=     0.9999
   1 F= -.79374358E+03 E0= -.79374358E+03  d E =-.102553E-19  mag=     1.0000
   1 F= -.79381544E+03 E0= -.79381544E+03  d E =-.467374E-45  mag=     1.0000
   1 F= -.79382428E+03 E0= -.79382428E+03  d E =-.411130E-35  mag=     1.0000
   1 F= -.79381337E+03 E0= -.79381337E+03  d E =-.149688E-36  mag=     1.0000
   1 F= -.79381690E+03 E0= -.79381690E+03  d E =-.351608E-26  mag=     1.0000
   1 F= -.79375153E+03 E0= -.79375153E+03  d E =-.186527E-21  mag=     1.0000
   1 F= -.79385631E+03 E0= -.79385631E+03  d E =-.125270E-25  mag=     0.9998
   1 F= -.79383433E+03 E0= -.79383433E+03  d E =-.126915E-29  mag=     1.0000
   1 F= -.79387140E+03 E0= -.79387140E+03  d E =-.426737E-25  mag=     1.0000
   1 F= -.79387558E+03 E0= -.79387558E+03  d E =-.164449E-40  mag=     1.0000
   1 F= -.79386912E+03 E0= -.79386912E+03  d E =-.197037E-24  mag=     1.0000
   1 F= -.79387146E+03 E0= -.79387146E+03  d E =-.228932E-44  mag=     1.0000
   1 F= -.79383788E+03 E0= -.79383788E+03  d E =-.181520E-41  mag=     1.0000
   1 F= -.79386245E+03 E0= -.79386245E+03  d E =-.514852E-13  mag=     1.0000
   1 F= -.79385193E+03 E0= -.79385193E+03  d E =-.663668E-11  mag=     1.0000
   1 F= -.79383671E+03 E0= -.79383671E+03  d E =-.895635E-12  mag=     1.0000
   1 F= -.79387584E+03 E0= -.79387584E+03  d E =-.100049E-12  mag=     1.0000

       N       E                     dE             d eps       ncg     rms          rms(c)
...
DAV:   5    -0.793901335414E+03    0.50846E-01   -0.56703E-01  1528   0.222E+00    0.242E+00
DAV:   6    -0.793889927552E+03    0.11408E-01   -0.18083E-01  1592   0.124E+00    0.104E+00
DAV:   7    -0.793877472071E+03    0.12455E-01   -0.48609E-02  1400   0.730E-01    0.575E-01
DAV:   8    -0.793875950951E+03    0.15211E-02   -0.20383E-02  1656   0.473E-01    0.217E-01
DAV:   9    -0.793875979995E+03   -0.29044E-04   -0.59996E-03  1636   0.229E-01    0.168E-01
DAV:  10    -0.793875844262E+03    0.13573E-03   -0.12021E-03  1304   0.101E-01
   1 F= -.79387584E+03 E0= -.79387584E+03  d E =-.100049E-12  mag=     1.0000

  free  energy   TOTEN  =      -793.87584426 eV
  energy  without entropy=     -793.87584426  energy(sigma->0) =     -793.87584426
```

It has 1 electron more than the nominal charges would give. It started from PET-MAD's structure, with the bonds round one or two ions bent to hold the extra charge, slightly shaken. In 26 steps F fell by 1.11 eV, E0 ended at −793.8758 eV, and the largest force ended at 0.389 eV/Å. The cell's moment is 1.00 μB. The relaxation and the second sampling of k took 127 min of wall time on 16 CPU cores.

Its atoms are O 1 to 56, S 57 to 70, Ti 71 to 74 and Sn 75 to 81. These are the relaxed atoms nearest to the defect, and any others that moved far or hold much spin, with the moments that VASP found in their spheres.

| Atom | From the defect (Å) | Offset x, y, z (Å) | Moved (Å) | Moment (μB) |
|---|---|---|---|---|
| Sn81 (the defect's) | 0.00 | 0.00 0.00 0.00 |  | 0.01 |
| O56 | 2.10 | −0.33 0.78 1.92 | 1.06 | 0.10 |
| O12 | 2.27 | 1.95 −0.84 0.80 | 0.17 | 0.00 |
| O21 | 2.46 | −0.87 −2.17 0.79 | 0.06 | 0.00 |
| O13 | 2.94 | 0.19 −1.45 −2.55 | 0.03 | 0.00 |
| O40 | 3.05 | −2.87 −0.87 0.56 | 0.21 | 0.00 |
| O33 | 3.10 | −1.48 0.27 −2.72 | 0.12 | 0.00 |
| Sn80 | 3.15 | 2.31 1.76 −1.22 | 0.30 | 0.01 |
| S68 | 3.20 | −2.34 −2.16 0.27 | 0.12 | 0.00 |
| S70 | 3.24 | −1.72 1.26 2.44 | 0.59 | 0.36 |
| S61 | 3.35 | 2.59 −2.10 0.36 | 0.06 | 0.00 |
| O27 | 3.46 | −2.41 2.06 1.37 | 0.90 | 0.20 |
| O34 | 3.49 | −1.22 3.02 −1.24 | 0.13 | 0.00 |
| O51 | 3.56 | −2.27 −2.49 −1.14 | 0.26 | 0.00 |

These pairs are much closer than any of their kind in the perfect crystal: Sn–Sn at 3.15 Å.

VASP's levels round the last filled one were these, in eV.

```
 spin component 1
 k-point     1 :       0.2300    0.3120    0.3330
  band No.  band energies     occupation
    274       0.9599      1.00000
    275       1.6333      1.00000
    276       1.8817      1.00000
    277       1.9427      1.00000
    278       2.0663      1.00000
    279       3.6435      1.00000
    280       4.1669      0.00000
    281       4.2009      0.00000
    282       4.3570      0.00000
    283       4.4561      0.00000
    284       4.5899      0.00000
    285       4.6945      0.00000
 spin component 2
 k-point     1 :       0.2300    0.3120    0.3330
  band No.  band energies     occupation
    273       0.9186      1.00000
    274       0.9800      1.00000
    275       1.7153      1.00000
    276       1.9213      1.00000
    277       1.9581      1.00000
    278       2.1116      1.00000
    279       4.1688      0.00000
    280       4.2028      0.00000
    281       4.3577      0.00000
    282       4.4558      0.00000
    283       4.5909      0.00000
    284       4.6948      0.00000
```

The mean potential at the atoms differs from the perfect cell's so that −0.321 eV is added to each, and the perfect cell's highest filled level, 1.586 eV, is taken away. The shares are from VASP's projections on the atoms.

| Spin | Band | Level (eV) | Filling | Atoms spanned | Largest shares |
|---|---|---|---|---|---|
| up | 278 | 0.16 | 1.00 | 7.2 | Sn79 33%, Sn76 12%, O20 9% |
| up | 279 | 1.74 | 1.00 | 3.4 | S70 44%, O27 27%, O56 17% |
| up | 280 | 2.26 | 0.00 | 4.6 | Ti72 31%, S63 27%, O55 16% |
| down | 278 | 0.20 | 1.00 | 6.5 | Sn79 36%, O20 9%, Sn76 6% |
| down | 279 | 2.26 | 0.00 | 4.5 | Ti72 33%, S63 26%, O55 15% |

VASP's potentials at the atoms were these, in eV.

```
       1 -76.6544       2 -76.5000       3 -76.0768       4 -77.0061       5 -76.3314
       6 -77.1703       7 -77.3944       8 -76.5758       9 -76.2498      10 -76.1355
      11 -77.1413      12 -77.1849      13 -76.5996      14 -77.1007      15 -76.9388
      16 -76.6781      17 -77.3395      18 -77.1816      19 -77.3669      20 -76.0627
      21 -77.6675      22 -77.2182      23 -76.8324      24 -76.5384      25 -75.7438
      26 -76.1633      27 -75.9361      28 -77.2663      29 -76.2612      30 -76.4649
      31 -76.1752      32 -77.0453      33 -75.8652      34 -76.4966      35 -77.3734
      36 -76.4024      37 -76.4520      38 -76.7051      39 -77.0407      40 -76.3997
      41 -76.5727      42 -77.1625      43 -76.6527      44 -76.5249      45 -77.0001
      46 -77.2344      47 -77.1943      48 -76.2677      49 -77.3807      50 -77.1445
      51 -76.7563      52 -76.6476      53 -75.7507      54 -76.2072      55 -77.1082
      56 -76.3557      57 -96.5256      58 -96.8337      59 -96.1760      60 -96.0092
      61 -97.0095      62 -96.8185      63 -94.8840      64 -96.5902      65 -96.4297
      66 -96.3816      67 -96.2876      68 -96.7504      69 -96.6736      70 -93.1481
      71 -59.9342      72 -60.6166      73 -60.0021      74 -60.5613      75-110.4802
      76-108.4850      77-108.8330      78-110.4282      79-108.4475      80-109.3748
      81-109.4419
```

The point-charge model gives +0.195 eV for the images. Beyond 4.93 Å the 45 far atoms' potentials differ from the model's by −0.291 V, with a scatter of 0.138 V. So E_corr = 0.195 − (+1)(−0.291) = +0.486 eV.

E_defect − E_perfect = −793.8758 − (−766.4444) = −27.431 eV.

With the second sampling of k the same atoms gave this.

```
   1 F= -.79385935E+03 E0= -.79385935E+03  d E =-.374461E-33  mag=     1.0000
```

There the difference is −793.8593 − (−766.4153) = −27.444 eV. The error bar is √(0.013² + 0.138² + 0.006²), which is rounded to 0.14 eV.

Against the pure elements, with E_F = 0, E_f = −27.431 + (0.486) − (−24.338) + (+1)(1.180) = −1.43 ± 0.14 eV. It becomes −1.43 − (−2.26) = 0.83 eV when fixed by the rival phases.

##### Charge 0

VASP printed this energy after each step of the relaxation, in eV, and then these last iterations.

```
   1 F= -.78760376E+03 E0= -.78759855E+03  d E =-.104231E-01  mag=     2.0000
   1 F= -.78677274E+03 E0= -.78676980E+03  d E =-.786773E+03  mag=     2.0000
   2 F= -.78844354E+03 E0= -.78843820E+03  d E =-.788444E+03  mag=     2.0000
   3 F= -.78807756E+03 E0= -.78807268E+03  d E =-.788078E+03  mag=     2.0000
   4 F= -.77793559E+03 E0= -.77793345E+03  d E =-.777936E+03  mag=     1.8671
   5 F= -.78829948E+03 E0= -.78829853E+03  d E =-.788299E+03  mag=     2.0000
   6 F= -.78770556E+03 E0= -.78770438E+03  d E =-.787706E+03  mag=     2.0000
   7 F= -.78882779E+03 E0= -.78882602E+03  d E =-.788828E+03  mag=     2.0000
   8 F= -.78869164E+03 E0= -.78868918E+03  d E =-.788692E+03  mag=     2.0000
   9 F= -.78918335E+03 E0= -.78918148E+03  d E =-.789183E+03  mag=     2.0000
  10 F= -.78876335E+03 E0= -.78876066E+03  d E =-.788763E+03  mag=     2.0000
  11 F= -.78935978E+03 E0= -.78935718E+03  d E =-.789360E+03  mag=     2.0000
  12 F= -.78910443E+03 E0= -.78910113E+03  d E =-.789104E+03  mag=     2.0000
  13 F= -.78938684E+03 E0= -.78938415E+03  d E =-.789387E+03  mag=     2.0000
  14 F= -.78843873E+03 E0= -.78843576E+03  d E =-.788439E+03  mag=     2.0000
  15 F= -.78952376E+03 E0= -.78952065E+03  d E =-.789524E+03  mag=     2.0000
  16 F= -.78903303E+03 E0= -.78902972E+03  d E =-.789033E+03  mag=     2.0000
  17 F= -.78957477E+03 E0= -.78957136E+03  d E =-.789575E+03  mag=     2.0000
  18 F= -.78950809E+03 E0= -.78950441E+03  d E =-.789508E+03  mag=     2.0000
  19 F= -.78963994E+03 E0= -.78963637E+03  d E =-.789640E+03  mag=     2.0000
  20 F= -.78935467E+03 E0= -.78935114E+03  d E =-.789355E+03  mag=     2.0000
  21 F= -.78967824E+03 E0= -.78967462E+03  d E =-.789678E+03  mag=     2.0000
  22 F= -.78943791E+03 E0= -.78943465E+03  d E =-.789438E+03  mag=     2.0000
  23 F= -.78966512E+03 E0= -.78966170E+03  d E =-.789665E+03  mag=     2.0000
  24 F= -.78935540E+03 E0= -.78935276E+03  d E =-.789355E+03  mag=     2.0000
  25 F= -.78759392E+03 E0= -.78759391E+03  d E =-.787594E+03  mag=     2.0000
  26 F= -.78948946E+03 E0= -.78948739E+03  d E =-.789489E+03  mag=     2.0000
  27 F= -.78908292E+03 E0= -.78908292E+03  d E =-.789083E+03  mag=     2.0000
  28 F= -.78955227E+03 E0= -.78955083E+03  d E =-.789552E+03  mag=     2.0000
   1 F= -.78957089E+03 E0= -.78957049E+03  d E =-.805987E-03  mag=     2.0000
   1 F= -.78968340E+03 E0= -.78967983E+03  d E =-.715063E-02  mag=     2.0000

       N       E                     dE             d eps       ncg     rms          rms(c)
DAV:   1    -0.789683535052E+03   -0.78968E+03   -0.19510E-03   712   0.114E-01    0.458E-01
DAV:   2    -0.789683385371E+03    0.14968E-03   -0.58694E-04   680   0.687E-02    0.330E-01
DAV:   3    -0.789683400608E+03   -0.15237E-04   -0.17206E-04   632   0.350E-02
   1 F= -.78968340E+03 E0= -.78967983E+03  d E =-.715063E-02  mag=     2.0000

  free  energy   TOTEN  =      -789.68340061 eV
  energy  without entropy=     -789.67624998  energy(sigma->0) =     -789.67982529
```

It has 2 electrons more than the nominal charges would give. It started from PET-MAD's structure, with the bonds round one or two ions bent to hold the extra charge, slightly shaken. In 31 steps F fell by 2.08 eV, E0 ended at −789.6798 eV, and the largest force ended at 0.481 eV/Å. The cell's moment is 2.00 μB. The relaxation and the second sampling of k took 219 min of wall time on 16 CPU cores.

Its atoms are O 1 to 56, S 57 to 70, Ti 71 to 74 and Sn 75 to 81. These are the relaxed atoms nearest to the defect, and any others that moved far or hold much spin, with the moments that VASP found in their spheres.

| Atom | From the defect (Å) | Offset x, y, z (Å) | Moved (Å) | Moment (μB) |
|---|---|---|---|---|
| Sn81 (the defect's) | 0.00 | 0.00 0.00 0.00 |  | 0.02 |
| O56 | 2.07 | −0.31 0.89 1.84 | 0.89 | 0.11 |
| O12 | 2.29 | 1.92 −0.90 0.86 | 0.18 | 0.00 |
| O21 | 2.52 | −0.89 −2.20 0.85 | 0.06 | 0.00 |
| O13 | 2.92 | 0.16 −1.50 −2.50 | 0.05 | 0.00 |
| O33 | 3.05 | −1.52 0.20 −2.64 | 0.16 | 0.00 |
| O40 | 3.10 | −2.89 −0.90 0.65 | 0.20 | 0.00 |
| Sn80 | 3.12 | 2.42 1.67 −1.03 | 0.39 | 0.01 |
| S68 | 3.23 | −2.35 −2.19 0.35 | 0.11 | 0.00 |
| S70 | 3.24 | −1.70 1.24 2.48 | 0.55 | 0.36 |
| S61 | 3.39 | 2.58 −2.15 0.44 | 0.08 | 0.00 |
| O34 | 3.39 | −1.19 2.97 −1.13 | 0.18 | 0.00 |
| O51 | 3.57 | −2.30 −2.51 −1.06 | 0.23 | 0.00 |
| O23 | 3.58 | 2.58 −2.27 −1.00 | 0.06 | 0.00 |
| O27 | 3.59 | −2.51 2.06 1.52 | 0.83 | 0.20 |
| Sn77 | 3.62 | −3.11 1.68 −0.81 | 0.32 | 0.01 |
| O55 | 4.26 | 2.91 2.04 2.36 | 0.39 | 0.13 |
| O28 | 4.49 | 4.28 1.24 0.48 | 0.57 | 0.06 |
| S63 | 4.64 | 4.03 1.18 1.97 | 0.48 | 0.19 |
| Ti72 | 6.37 | −1.48 −3.45 5.14 | 0.06 | 0.39 |

These pairs are much closer than any of their kind in the perfect crystal: Sn–Sn at 3.12 Å.

VASP's levels round the last filled one were these, in eV.

```
 spin component 1
 k-point     1 :       0.2300    0.3120    0.3330
  band No.  band energies     occupation
    275       1.6168      1.00000
    276       1.8366      1.00000
    277       1.9307      1.00000
    278       2.0447      1.00000
    279       3.4857      1.00000
    280       4.0834      0.83025
    281       4.1104      0.16975
    282       4.3207      0.00000
    283       4.5393      0.00000
    284       4.6882      0.00000
    285       4.7444      0.00000
    286       4.8013      0.00000
 spin component 2
 k-point     1 :       0.2300    0.3120    0.3330
  band No.  band energies     occupation
    273       0.9168      1.00000
    274       0.9866      1.00000
    275       1.6993      1.00000
    276       1.8683      1.00000
    277       1.9684      1.00000
    278       2.1201      1.00000
    279       4.4322      0.00000
    280       4.5753      0.00000
    281       4.6905      0.00000
    282       4.7482      0.00000
    283       4.8624      0.00000
    284       5.0122      0.00000
```

The mean potential at the atoms differs from the perfect cell's so that −0.372 eV is added to each, and the perfect cell's highest filled level, 1.586 eV, is taken away. The shares are from VASP's projections on the atoms.

| Spin | Band | Level (eV) | Filling | Atoms spanned | Largest shares |
|---|---|---|---|---|---|
| up | 279 | 1.53 | 1.00 | 3.5 | S70 43%, O27 26%, O56 17% |
| up | 280 | 2.12 | 0.83 | 3.9 | Ti72 41%, S63 23%, O55 15% |
| up | 281 | 2.15 | 0.17 | 3 | Ti72 54%, S63 14%, O55 9% |
| down | 278 | 0.16 | 1.00 | 9 | Sn80 23%, Sn81 20%, O28 7% |
| down | 279 | 2.47 | 0.00 | 1.3 | Ti74 88%, O14 3% |

An extra carrier sits on Ti72, 6.4 Å away, so this state is a polaron at a distance from the defect, and a nearer ion might bind it more strongly.

Some of these orbitals are only partly filled, so a further distortion or another spin state could lower the energy.

E_defect − E_perfect = −789.6798 − (−766.4444) = −23.235 eV.

With the second sampling of k the same atoms gave this.

```
   1 F= -.78967655E+03 E0= -.78967227E+03  d E =-.857500E-02  mag=     2.0000
```

There the difference is −789.6723 − (−766.4153) = −23.257 eV. The error bar is √(0.022² + 0.006²), which is rounded to 0.02 eV.

Against the pure elements, with E_F = 0, E_f = −23.235 − (−24.338) = 1.10 ± 0.02 eV. It becomes 1.10 − (−2.26) = 3.36 eV when fixed by the rival phases.

##### Its transition levels

Its lowest states cross where E_F = (−1.43 − (−3.22))/1 = 1.79 eV, from +2 to +1 and E_F = (1.10 − (−1.43))/1 = 2.53 eV, from +1 to 0.

#### The Sn-on-Ti antisite, on site Ti2

##### Charge 0

VASP printed this energy after each step of the relaxation, in eV, and then these last iterations.

```
   1 F= -.77205550E+03 E0= -.77205550E+03  d E =-.137943E-12  mag=    -0.0001
   1 F= -.77212367E+03 E0= -.77212367E+03  d E =-.772124E+03  mag=     0.0000
   2 F= -.76995572E+03 E0= -.76995572E+03  d E =-.769956E+03  mag=    -0.0000
   3 F= -.77284554E+03 E0= -.77284554E+03  d E =-.772846E+03  mag=    -0.0000
   4 F= -.77182193E+03 E0= -.77182193E+03  d E =-.771822E+03  mag=     0.0000
   5 F= -.77270872E+03 E0= -.77270872E+03  d E =-.772709E+03  mag=     0.0000
   6 F= -.77299349E+03 E0= -.77299349E+03  d E =-.772993E+03  mag=    -0.0000
   7 F= -.77295491E+03 E0= -.77295491E+03  d E =-.772955E+03  mag=    -0.0000
   8 F= -.77305022E+03 E0= -.77305022E+03  d E =-.773050E+03  mag=    -0.0000
   9 F= -.77294777E+03 E0= -.77294777E+03  d E =-.772948E+03  mag=     0.0000
  10 F= -.77305377E+03 E0= -.77305377E+03  d E =-.773054E+03  mag=     0.0000
  11 F= -.77303852E+03 E0= -.77303852E+03  d E =-.773039E+03  mag=    -0.0000
  12 F= -.77300310E+03 E0= -.77300310E+03  d E =-.773003E+03  mag=    -0.0000
  13 F= -.77308092E+03 E0= -.77308092E+03  d E =-.773081E+03  mag=    -0.0000
  14 F= -.77302313E+03 E0= -.77302313E+03  d E =-.773023E+03  mag=    -0.0000
  15 F= -.77308751E+03 E0= -.77308751E+03  d E =-.773088E+03  mag=     0.0000
  16 F= -.77305815E+03 E0= -.77305815E+03  d E =-.773058E+03  mag=    -0.0000
  17 F= -.77308810E+03 E0= -.77308810E+03  d E =-.773088E+03  mag=     0.0000
  18 F= -.77307561E+03 E0= -.77307561E+03  d E =-.773076E+03  mag=    -0.0000
  19 F= -.77307822E+03 E0= -.77307822E+03  d E =-.773078E+03  mag=     0.0000
  20 F= -.77305992E+03 E0= -.77305992E+03  d E =-.773060E+03  mag=     0.0000
  21 F= -.77305984E+03 E0= -.77305984E+03  d E =-.773060E+03  mag=     0.0000
  22 F= -.77302688E+03 E0= -.77302688E+03  d E =-.773027E+03  mag=    -0.0000
   1 F= -.77305973E+03 E0= -.77305973E+03  d E =-.164358E-31  mag=     0.0000
   1 F= -.77308805E+03 E0= -.77308805E+03  d E =-.103666E-11  mag=     0.0000

       N       E                     dE             d eps       ncg     rms          rms(c)
...
DAV:   4    -0.773087224220E+03    0.69252E-01   -0.41827E-01  1504   0.198E+00    0.105E+00
DAV:   5    -0.773089111267E+03   -0.18870E-02   -0.99728E-02  1408   0.958E-01    0.638E-01
DAV:   6    -0.773088612196E+03    0.49907E-03   -0.26474E-02  1440   0.458E-01    0.309E-01
DAV:   7    -0.773088230704E+03    0.38149E-03   -0.48173E-03  1488   0.236E-01    0.194E-01
DAV:   8    -0.773088094379E+03    0.13633E-03   -0.20200E-03  1408   0.145E-01    0.988E-02
DAV:   9    -0.773088049829E+03    0.44550E-04   -0.30016E-04   688   0.759E-02
   1 F= -.77308805E+03 E0= -.77308805E+03  d E =-.103666E-11  mag=     0.0000

  free  energy   TOTEN  =      -773.08804983 eV
  energy  without entropy=     -773.08804983  energy(sigma->0) =     -773.08804983
```

It has 2 holes more than the nominal charges would give. It started from PET-MAD's structure, with the bonds round one or two ions bent to hold the extra charge, slightly shaken. In 25 steps F fell by 1.03 eV, E0 ended at −773.0880 eV, and the largest force ended at 0.309 eV/Å. The cell's moment is 0.00 μB. The relaxation and the second sampling of k took 43 min of wall time on 16 CPU cores.

Its atoms are O 1 to 56, S 57 to 70, Ti 71 to 73 and Sn 74 to 80. These are the relaxed atoms nearest to the defect, and any others that moved far or hold much spin, with the moments that VASP found in their spheres.

| Atom | From the defect (Å) | Offset x, y, z (Å) | Moved (Å) | Moment (μB) |
|---|---|---|---|---|
| Sn74 (the defect's) | 0.00 | 0.00 0.00 0.00 | 0.05 | 0.00 |
| O26 | 1.95 | 0.03 −0.09 −1.95 | 0.18 | 0.00 |
| O2 | 2.04 | 0.00 −0.07 2.04 | 0.11 | 0.00 |
| O42 | 2.05 | −1.61 1.25 0.25 | 0.27 | 0.00 |
| O22 | 2.07 | 1.63 −1.26 0.20 | 0.11 | 0.00 |
| O4 | 2.08 | 1.08 1.78 0.03 | 0.12 | 0.00 |
| O39 | 2.10 | −1.05 −1.81 −0.07 | 0.08 | 0.00 |
| S57 | 3.18 | 2.40 1.98 −0.64 | 0.02 | 0.00 |
| S69 | 3.20 | −2.40 −2.01 −0.67 | 0.04 | 0.00 |
| S64 | 3.31 | −2.58 1.97 −0.63 | 0.05 | 0.00 |
| S62 | 3.34 | 2.58 −2.02 −0.66 | 0.04 | 0.00 |
| S59 | 3.42 | −0.70 −0.46 3.32 | 0.02 | 0.00 |
| O14 | 3.47 | 3.32 1.01 0.03 | 0.09 | 0.00 |
| O18 | 3.47 | 2.30 1.58 −2.06 | 0.05 | 0.00 |

These pairs are much closer than any of their kind in the perfect crystal: Sn–Sn at 3.52 Å.

VASP's levels round the last filled one were these, in eV. The second spin's were the same.

```
 spin component 1
 k-point     1 :       0.2300    0.3120    0.3330
  band No.  band energies     occupation
    269       0.6524      1.00000
    270       0.6676      1.00000
    271       1.2494      1.00000
    272       1.2742      1.00000
    273       1.5933      1.00000
    274       1.7380      1.00000
    275       3.9912      0.00000
    276       4.3257      0.00000
    277       4.3871      0.00000
    278       4.3993      0.00000
    279       4.4238      0.00000
    280       4.4428      0.00000
```

The mean potential at the atoms differs from the perfect cell's so that −0.141 eV is added to each, and the perfect cell's highest filled level, 1.586 eV, is taken away. The shares are from VASP's projections on the atoms.

| Band | Level (eV) | Filling | Atoms spanned | Largest shares |
|---|---|---|---|---|
| 274 | 0.01 | 1.00 | 6.9 | Sn76 32%, Sn79 14%, O48 9% |
| 275 | 2.26 | 0.00 | 1.3 | Ti73 88%, O14 3% |

E_defect − E_perfect = −773.0880 − (−766.4444) = −6.644 eV.

With the second sampling of k the same atoms gave this.

```
   1 F= -.77306381E+03 E0= -.77306381E+03  d E =-.182158E-30  mag=     0.0000
```

There the difference is −773.0638 − (−766.4153) = −6.649 eV. The error bar is √(0.005² + 0.006²), which is rounded to 0.01 eV.

Against the pure elements, with E_F = 0, E_f = −6.644 + (−12.696) − (−24.338) = 5.00 ± 0.01 eV. It becomes 5.00 + (−6.90) − (−2.26) = 0.35 eV when fixed by the rival phases.

Another start, started with one Sn oxidised by two, ended at nearly the same energy, in 24 min of wall time on 16 CPU cores.

```
1 F= -.77308401E+03 E0= -.77308401E+03  d E =-.207172E-13
```

##### Charge −1

VASP printed this energy after each step of the relaxation, in eV, and then these last iterations.

```
   1 F= -.76763577E+03 E0= -.76762785E+03  d E =-.158297E-01  mag=    -0.5671
   1 F= -.76711426E+03 E0= -.76710702E+03  d E =-.767114E+03  mag=    -0.6810
   2 F= -.76780406E+03 E0= -.76779810E+03  d E =-.767804E+03  mag=    -0.5733
   3 F= -.76783636E+03 E0= -.76783228E+03  d E =-.767836E+03  mag=    -0.6540
   4 F= -.76719870E+03 E0= -.76719868E+03  d E =-.767199E+03  mag=    -1.0000
   5 F= -.76834533E+03 E0= -.76834368E+03  d E =-.768345E+03  mag=    -1.0000
   6 F= -.76837828E+03 E0= -.76837824E+03  d E =-.768378E+03  mag=    -1.0000
   7 F= -.76817710E+03 E0= -.76817708E+03  d E =-.768177E+03  mag=    -1.0000
   8 F= -.76869547E+03 E0= -.76869538E+03  d E =-.768695E+03  mag=    -1.0000
   9 F= -.76807632E+03 E0= -.76807511E+03  d E =-.768076E+03  mag=    -0.9996
  10 F= -.76882517E+03 E0= -.76882509E+03  d E =-.768825E+03  mag=    -1.0000
  11 F= -.76851953E+03 E0= -.76851778E+03  d E =-.768520E+03  mag=    -0.9942
  12 F= -.76888565E+03 E0= -.76888515E+03  d E =-.768886E+03  mag=    -1.0000
  13 F= -.76870342E+03 E0= -.76870312E+03  d E =-.768703E+03  mag=    -1.0000
  14 F= -.76891043E+03 E0= -.76891004E+03  d E =-.768910E+03  mag=    -0.9957
  15 F= -.76880952E+03 E0= -.76880940E+03  d E =-.768810E+03  mag=    -0.9999
  16 F= -.76893851E+03 E0= -.76893836E+03  d E =-.768939E+03  mag=    -1.0000
  17 F= -.76886816E+03 E0= -.76886801E+03  d E =-.768868E+03  mag=    -1.0000
  18 F= -.76894848E+03 E0= -.76894833E+03  d E =-.768948E+03  mag=    -1.0000
  19 F= -.76893137E+03 E0= -.76893129E+03  d E =-.768931E+03  mag=    -1.0000
  20 F= -.76891771E+03 E0= -.76891768E+03  d E =-.768918E+03  mag=    -1.0000
  21 F= -.76796199E+03 E0= -.76796010E+03  d E =-.767962E+03  mag=    -0.9924
  22 F= -.76891172E+03 E0= -.76891167E+03  d E =-.768912E+03  mag=    -1.0000
  23 F= -.76879686E+03 E0= -.76879540E+03  d E =-.768797E+03  mag=    -1.0000
  24 F= -.76896400E+03 E0= -.76896315E+03  d E =-.768964E+03  mag=    -1.0000
  25 F= -.76887623E+03 E0= -.76887576E+03  d E =-.768876E+03  mag=    -1.0000
  26 F= -.76899775E+03 E0= -.76899683E+03  d E =-.768998E+03  mag=    -1.0000
  27 F= -.76897225E+03 E0= -.76897209E+03  d E =-.768972E+03  mag=    -1.0000
  28 F= -.76901762E+03 E0= -.76901746E+03  d E =-.769018E+03  mag=    -0.9998
  29 F= -.76893310E+03 E0= -.76893304E+03  d E =-.768933E+03  mag=    -1.0000
  30 F= -.76902385E+03 E0= -.76902375E+03  d E =-.769024E+03  mag=    -0.9999
  31 F= -.76898672E+03 E0= -.76898667E+03  d E =-.768987E+03  mag=    -1.0000
  32 F= -.76902988E+03 E0= -.76902977E+03  d E =-.769030E+03  mag=    -0.9989
  33 F= -.76898869E+03 E0= -.76898862E+03  d E =-.768989E+03  mag=    -1.0000
  34 F= -.76903244E+03 E0= -.76903239E+03  d E =-.769032E+03  mag=    -1.0000
  35 F= -.76900432E+03 E0= -.76900426E+03  d E =-.769004E+03  mag=    -1.0000
  36 F= -.76903488E+03 E0= -.76903482E+03  d E =-.769035E+03  mag=    -1.0000
  37 F= -.76899594E+03 E0= -.76899591E+03  d E =-.768996E+03  mag=    -1.0000
  38 F= -.76903608E+03 E0= -.76903604E+03  d E =-.769036E+03  mag=    -1.0000
  39 F= -.76900451E+03 E0= -.76900447E+03  d E =-.769005E+03  mag=    -1.0000
  40 F= -.76903395E+03 E0= -.76903391E+03  d E =-.769034E+03  mag=    -1.0000
  41 F= -.76901569E+03 E0= -.76901565E+03  d E =-.769016E+03  mag=    -0.9998
   1 F= -.76901743E+03 E0= -.76901734E+03  d E =-.187534E-03  mag=    -0.9996
   1 F= -.76903817E+03 E0= -.76903812E+03  d E =-.926966E-04  mag=    -1.0000

       N       E                     dE             d eps       ncg     rms          rms(c)
DAV:   1    -0.769038161059E+03   -0.76904E+03   -0.81958E-04   640   0.682E-02    0.103E-01
DAV:   2    -0.769038167599E+03   -0.65397E-05   -0.15896E-04   624   0.383E-02    0.822E-02
DAV:   3    -0.769038169039E+03   -0.14399E-05   -0.60997E-05   600   0.221E-02
   1 F= -.76903817E+03 E0= -.76903812E+03  d E =-.926966E-04  mag=    -1.0000

  free  energy   TOTEN  =      -769.03816904 eV
  energy  without entropy=     -769.03807634  energy(sigma->0) =     -769.03812269
```

It has 1 hole more than the nominal charges would give. It started from the perfect crystal's positions, with the bonds round one or two ions bent to hold the extra charge, slightly shaken. In 44 steps F fell by 1.40 eV, E0 ended at −769.0381 eV, and the largest force ended at 0.340 eV/Å. The cell's moment is −1.00 μB. The relaxation and the second sampling of k took 312 min of wall time on 16 CPU cores.

Its atoms are O 1 to 56, S 57 to 70, Ti 71 to 73 and Sn 74 to 80. These are the relaxed atoms nearest to the defect, and any others that moved far or hold much spin, with the moments that VASP found in their spheres.

| Atom | From the defect (Å) | Offset x, y, z (Å) | Moved (Å) | Moment (μB) |
|---|---|---|---|---|
| Sn74 (the defect's) | 0.00 | 0.00 0.00 0.00 | 0.07 | 0.00 |
| O26 | 1.95 | 0.03 −0.12 −1.95 | 0.23 | 0.00 |
| O42 | 2.05 | −1.65 1.19 0.27 | 0.26 | 0.00 |
| O2 | 2.07 | 0.01 −0.08 2.06 | 0.08 | 0.00 |
| O22 | 2.07 | 1.70 −1.16 0.22 | 0.07 | 0.00 |
| O4 | 2.08 | 1.00 1.82 0.00 | 0.21 | 0.00 |
| O39 | 2.08 | −0.98 −1.84 −0.06 | 0.10 | 0.00 |
| S69 | 3.17 | −2.36 −2.02 −0.64 | 0.04 | 0.00 |
| S57 | 3.19 | 2.36 2.05 −0.64 | 0.12 | 0.00 |
| S64 | 3.30 | −2.54 2.01 −0.63 | 0.08 | 0.00 |
| S62 | 3.34 | 2.60 −2.00 −0.63 | 0.01 | 0.00 |
| S59 | 3.44 | −0.69 −0.47 3.33 | 0.01 | 0.00 |
| O50 | 3.44 | −3.24 −1.16 0.15 | 0.05 | 0.00 |
| O46 | 3.46 | −2.43 1.43 −2.00 | 0.16 | 0.00 |
| Ti73 | 4.93 | −4.93 0.00 −0.05 | 0.08 | −0.81 |

These pairs are much closer than any of their kind in the perfect crystal: Sn–Sn at 3.49 Å.

VASP's levels round the last filled one were these, in eV.

```
 spin component 1
 k-point     1 :       0.2300    0.3120    0.3330
  band No.  band energies     occupation
    269       0.6513      1.00000
    270       0.7237      1.00000
    271       1.1470      1.00000
    272       1.1934      1.00000
    273       1.5780      1.00000
    274       1.7258      1.00000
    275       4.3184      0.00000
    276       4.3564      0.00000
    277       4.4103      0.00000
    278       4.5181      0.00000
    279       4.9708      0.00000
    280       5.0123      0.00000
 spin component 2
 k-point     1 :       0.2300    0.3120    0.3330
  band No.  band energies     occupation
    270       0.7234      1.00000
    271       1.1430      1.00000
    272       1.1919      1.00000
    273       1.5758      1.00000
    274       1.7228      1.00000
    275       4.1950      0.99903
    276       4.2827      0.00097
    277       4.3163      0.00000
    278       4.3544      0.00000
    279       4.3856      0.00000
    280       4.9694      0.00000
    281       5.0111      0.00000
```

The mean potential at the atoms differs from the perfect cell's so that −0.217 eV is added to each, and the perfect cell's highest filled level, 1.586 eV, is taken away. The shares are from VASP's projections on the atoms.

| Spin | Band | Level (eV) | Filling | Atoms spanned | Largest shares |
|---|---|---|---|---|---|
| up | 274 | −0.08 | 1.00 | 8.5 | Sn79 23%, Sn76 22%, O20 7% |
| up | 275 | 2.51 | 0.00 | 1.6 | Ti72 79%, Ti71 11% |
| down | 275 | 2.39 | 1.00 | 1.5 | Ti73 83%, S70 4% |
| down | 276 | 2.48 | 0.00 | 4.1 | S70 37%, O27 21%, O56 19% |

But the nominal charges don't describe this state. The highest filled orbital is led by Ti73, where an electron's potential energy has changed by +2.3 eV, so that ion has been reduced.

VASP's potentials at the atoms were these, in eV.

```
       1 -76.8225       2 -77.1976       3 -76.1236       4 -77.1271       5 -76.3243
       6 -76.9915       7 -77.2253       8 -76.6434       9 -76.8834      10 -76.8179
      11 -76.8952      12 -76.2427      13 -76.9156      14 -76.8031      15 -77.0984
      16 -76.8632      17 -77.3183      18 -77.1328      19 -77.2185      20 -76.5633
      21 -77.0864      22 -77.2383      23 -76.7042      24 -77.0051      25 -76.0337
      26 -75.3145      27 -76.8976      28 -77.0766      29 -76.6964      30 -76.6315
      31 -76.1684      32 -76.7557      33 -76.4722      34 -76.9860      35 -77.1124
      36 -76.7024      37 -76.7292      38 -76.8794      39 -77.3782      40 -76.1708
      41 -76.8178      42 -77.1299      43 -77.0528      44 -77.0052      45 -77.2992
      46 -77.1025      47 -77.2857      48 -76.5572      49 -77.1021      50 -76.9847
      51 -76.6701      52 -76.9500      53 -76.0727      54 -75.5285      55 -77.0203
      56 -76.9676      57 -96.5408      58 -96.9096      59 -96.7682      60 -96.6212
      61 -96.6204      62 -96.8076      63 -94.8237      64 -96.5365      65 -96.8644
      66 -96.5227      67 -96.5884      68 -96.5606      69 -96.8626      70 -94.6194
      71 -60.3679      72 -60.3954      73 -58.4685      74-110.2512      75-110.2152
      76-108.9390      77-109.4904      78-110.2858      79-108.9283      80-109.4637
```

Ti73, 4.9 Å away, lies 2.3 V from the far atoms' median, and its moment has gone from 0.00 to −0.81 μB, so it holds a carrier. So the alignment leaves out O30 and O54.

The point-charge model gives +0.195 eV for the images. Beyond 4.93 Å the 40 remaining far atoms' potentials differ from the model's by −0.157 V, with a scatter of 0.089 V. So E_corr = 0.195 − (−1)(−0.157) = +0.038 eV.

E_defect − E_perfect = −769.0381 − (−766.4444) = −2.594 eV.

With the second sampling of k the same atoms gave this.

```
   1 F= -.76900279E+03 E0= -.76900229E+03  d E =-.990800E-03  mag=    -1.0000
```

There the difference is −769.0023 − (−766.4153) = −2.587 eV. The error bar is √(0.007² + 0.089² + 0.006²), which is rounded to 0.09 eV.

Against the pure elements, with E_F = 0, E_f = −2.594 + (0.038) + (−12.696) − (−24.338) + (−1)(1.180) = 7.91 ± 0.09 eV. It becomes 7.91 + (−6.90) − (−2.26) = 3.26 eV when fixed by the rival phases.

##### Its transition levels

Its lowest states cross where E_F = (7.91 − (5.00))/1 = 2.91 eV, from 0 to −1. This leaves out charge −2, for which no run reached a usable energy, and which could add a level or replace one.

#### The Sn-on-S antisite, on site S1

##### Charge 0, started with one Sn oxidised by two

VASP printed this energy after each step of the relaxation, in eV, and then these last iterations.

```
   1 F= -.77235688E+03 E0= -.77235060E+03  d E =-.125620E-01
   1 F= -.77714025E+03 E0= -.77714025E+03  d E =-.777140E+03
   2 F= -.78005777E+03 E0= -.78005777E+03  d E =-.780058E+03
   3 F= -.78066533E+03 E0= -.78066533E+03  d E =-.780665E+03
   4 F= -.77994903E+03 E0= -.77994903E+03  d E =-.779949E+03
   5 F= -.78115992E+03 E0= -.78115992E+03  d E =-.781160E+03
   6 F= -.78122843E+03 E0= -.78122843E+03  d E =-.781228E+03
   7 F= -.78121380E+03 E0= -.78121380E+03  d E =-.781214E+03
   8 F= -.77983176E+03 E0= -.77983176E+03  d E =-.779832E+03
   9 F= -.78168854E+03 E0= -.78168854E+03  d E =-.781689E+03
  10 F= -.78108776E+03 E0= -.78108776E+03  d E =-.781088E+03
  11 F= -.78173658E+03 E0= -.78173658E+03  d E =-.781737E+03
  12 F= -.78158008E+03 E0= -.78158008E+03  d E =-.781580E+03
  13 F= -.78172466E+03 E0= -.78172466E+03  d E =-.781725E+03
  14 F= -.78155595E+03 E0= -.78155595E+03  d E =-.781556E+03
  15 F= -.78193206E+03 E0= -.78193206E+03  d E =-.781932E+03
  16 F= -.78151939E+03 E0= -.78151939E+03  d E =-.781519E+03
  17 F= -.78201196E+03 E0= -.78201196E+03  d E =-.782012E+03
  18 F= -.78177753E+03 E0= -.78177753E+03  d E =-.781778E+03
  19 F= -.78203772E+03 E0= -.78203772E+03  d E =-.782038E+03
  20 F= -.78194322E+03 E0= -.78194322E+03  d E =-.781943E+03
  21 F= -.78205255E+03 E0= -.78205255E+03  d E =-.782053E+03
  22 F= -.78202084E+03 E0= -.78202084E+03  d E =-.782021E+03
  23 F= -.78208726E+03 E0= -.78208726E+03  d E =-.782087E+03
  24 F= -.78211227E+03 E0= -.78211227E+03  d E =-.782112E+03
  25 F= -.78210370E+03 E0= -.78210370E+03  d E =-.782104E+03
  26 F= -.78215147E+03 E0= -.78215147E+03  d E =-.782151E+03
  27 F= -.78205541E+03 E0= -.78205541E+03  d E =-.782055E+03
  28 F= -.78221314E+03 E0= -.78221314E+03  d E =-.782213E+03
  29 F= -.78222167E+03 E0= -.78222167E+03  d E =-.782222E+03
  30 F= -.78217379E+03 E0= -.78217379E+03  d E =-.782174E+03
  31 F= -.78224605E+03 E0= -.78224605E+03  d E =-.782246E+03
  32 F= -.78226144E+03 E0= -.78226144E+03  d E =-.782261E+03
  33 F= -.78223112E+03 E0= -.78223112E+03  d E =-.782231E+03
  34 F= -.78227122E+03 E0= -.78227122E+03  d E =-.782271E+03
  35 F= -.78226753E+03 E0= -.78226753E+03  d E =-.782268E+03
  36 F= -.78226540E+03 E0= -.78226540E+03  d E =-.782265E+03
  37 F= -.78226254E+03 E0= -.78226254E+03  d E =-.782263E+03
  38 F= -.78225848E+03 E0= -.78225848E+03  d E =-.782258E+03
  39 F= -.78225230E+03 E0= -.78225230E+03  d E =-.782252E+03
  40 F= -.78223737E+03 E0= -.78223737E+03  d E =-.782237E+03
  41 F= -.78223419E+03 E0= -.78223419E+03  d E =-.782234E+03
   1 F= -.78223411E+03 E0= -.78223411E+03  d E =-.252298E-11
   1 F= -.78227124E+03 E0= -.78227124E+03  d E =-.130637E-42

       N       E                     dE             d eps       ncg     rms          rms(c)
...
DAV:   6    -0.782279710490E+03    0.63612E-02   -0.84816E-02   776   0.899E-01    0.948E-01
DAV:   7    -0.782273850721E+03    0.58598E-02   -0.29940E-02   784   0.600E-01    0.475E-01
DAV:   8    -0.782271342487E+03    0.25082E-02   -0.19656E-02   832   0.566E-01    0.220E-01
DAV:   9    -0.782271324868E+03    0.17619E-04   -0.97013E-03   728   0.316E-01    0.161E-01
DAV:  10    -0.782271290889E+03    0.33979E-04   -0.19363E-03   648   0.122E-01    0.117E-01
DAV:  11    -0.782271243892E+03    0.46997E-04   -0.20715E-04   336   0.682E-02
   1 F= -.78227124E+03 E0= -.78227124E+03  d E =-.130637E-42

  free  energy   TOTEN  =      -782.27124389 eV
  energy  without entropy=     -782.27124389  energy(sigma->0) =     -782.27124389
```

It has 4 holes more than the nominal charges would give. It started from the atoms of charge −2, with that cation's neighbours drawn in. In 44 steps F fell by 9.91 eV, E0 ended at −782.2712 eV, and the largest force ended at 0.202 eV/Å. Its electrons are even in number, and this run had no unpaired spins. The relaxation and the second sampling of k took 25 min of wall time on 16 CPU cores.

Its atoms are O 1 to 56, S 57 to 69, Ti 70 to 73 and Sn 74 to 80. These are the relaxed atoms nearest to the defect, and any others that moved far.

| Atom | From the defect (Å) | Offset x, y, z (Å) | Moved (Å) |
|---|---|---|---|
| Sn74 (the defect's) | 0.00 | 0.00 0.00 0.00 | 0.70 |
| O18 | 1.92 | −0.37 −0.46 −1.83 | 0.61 |
| O3 | 1.94 | 1.15 1.56 0.04 | 1.39 |
| O14 | 1.97 | 0.81 −1.68 0.62 | 0.29 |
| O4 | 1.99 | −1.71 −0.51 0.87 | 0.52 |
| O37 | 2.99 | −1.24 1.82 2.03 | 0.30 |
| Ti71 | 3.34 | −2.54 −2.06 0.66 | 0.57 |
| O32 | 3.41 | 3.24 −0.95 0.48 | 0.09 |
| O48 | 3.43 | 0.94 1.59 2.89 | 0.38 |
| Sn75 | 3.51 | −1.07 −2.20 −2.52 | 0.43 |
| O26 | 3.55 | −2.47 −2.30 −1.10 | 0.42 |
| Ti73 | 3.56 | 2.24 −2.71 0.51 | 0.15 |
| O36 | 3.59 | −1.41 3.27 −0.47 | 0.46 |
| Sn76 | 3.63 | 1.78 2.85 1.37 | 0.33 |
| O54 | 4.03 | 2.48 −2.92 −1.26 | 0.31 |
| O38 | 4.03 | −0.86 0.37 3.92 | 0.33 |
| O55 | 4.22 | 1.19 2.81 −2.91 | 0.57 |
| O12 | 4.22 | 1.15 0.11 −4.06 | 0.41 |
| O39 | 4.51 | 0.45 4.45 0.55 | 0.72 |
| S68 | 4.66 | −0.87 4.58 −0.17 | 0.35 |
| O8 | 4.87 | 3.20 3.68 0.00 | 0.48 |
| O27 | 5.41 | −3.83 2.76 −2.64 | 0.33 |
| O47 | 5.55 | −0.60 5.33 −1.44 | 0.39 |
| O17 | 5.65 | −1.49 −3.81 −3.89 | 0.31 |

These pairs are much closer than any of their kind in the perfect crystal: Sn–Sn at 3.51 Å.

VASP's levels round the last filled one were these, in eV.

```
 k-point     1 :       0.2300    0.3120    0.3330
  band No.  band energies     occupation
    271       0.6764      2.00000
    272       0.8328      2.00000
    273       0.8569      2.00000
    274       1.1977      2.00000
    275       1.2738      2.00000
    276       1.5156      2.00000
    277       4.0970      0.00000
    278       4.1852      0.00000
    279       4.3278      0.00000
    280       4.3628      0.00000
    281       4.4529      0.00000
    282       4.5540      0.00000
```

The mean potential at the atoms differs from the perfect cell's so that −0.177 eV is added to each, and the perfect cell's highest filled level, 1.586 eV, is taken away. The shares are from VASP's projections on the atoms.

| Band | Level (eV) | Filling | Atoms spanned | Largest shares |
|---|---|---|---|---|
| 276 | −0.25 | 1.00 | 4.4 | Sn79 44%, O36 10%, O20 10% |
| 277 | 2.33 | 0.00 | 1.3 | Ti70 87%, O13 3% |

E_defect − E_perfect = −782.2712 − (−766.4444) = −15.827 eV.

With the second sampling of k the same atoms gave this.

```
   1 F= -.78225754E+03 E0= -.78225754E+03  d E =-.221548E-11
```

There the difference is −782.2575 − (−766.4153) = −15.842 eV. The error bar is √(0.015² + 0.006²), which is rounded to 0.02 eV.

Against the pure elements, with E_F = 0, E_f = −15.827 − (−24.338) + (−7.878) = 0.63 ± 0.02 eV. It becomes 0.63 − (−2.26) + (0.04) = 2.93 eV when fixed by the rival phases.

Another start ended at nearly the same energy, in 67 min of wall time on 16 CPU cores.

```
1 F= -.78226810E+03 E0= -.78226810E+03  d E =-.130593E-14  mag=     0.0000
```

##### Charge −1

VASP printed this energy after each step of the relaxation, in eV, and then these last iterations.

```
   1 F= -.75169834E+03 E0= -.75169834E+03  d E =-.371886E-13  mag=     1.0001
   1 F= -.77029617E+03 E0= -.77029617E+03  d E =-.770296E+03  mag=     0.9995
   2 F= -.77305647E+03 E0= -.77305647E+03  d E =-.773056E+03  mag=     1.0002
   3 F= -.77510506E+03 E0= -.77510506E+03  d E =-.775105E+03  mag=     1.0001
   4 F= -.77644761E+03 E0= -.77644761E+03  d E =-.776448E+03  mag=     1.0003
   5 F= -.77741478E+03 E0= -.77741478E+03  d E =-.777415E+03  mag=     0.9998
   6 F= -.77730921E+03 E0= -.77730921E+03  d E =-.777309E+03  mag=     0.9994
   7 F= -.77784594E+03 E0= -.77784594E+03  d E =-.777846E+03  mag=     1.0000
   8 F= -.77786461E+03 E0= -.77786461E+03  d E =-.777865E+03  mag=     0.9998
   9 F= -.77732042E+03 E0= -.77732042E+03  d E =-.777320E+03  mag=     1.0000
  10 F= -.77818196E+03 E0= -.77818196E+03  d E =-.778182E+03  mag=     1.0000
  11 F= -.77791673E+03 E0= -.77791673E+03  d E =-.777917E+03  mag=     0.9997
  12 F= -.77830393E+03 E0= -.77830393E+03  d E =-.778304E+03  mag=     0.9997
  13 F= -.77815245E+03 E0= -.77815245E+03  d E =-.778152E+03  mag=     0.9998
  14 F= -.77838613E+03 E0= -.77838613E+03  d E =-.778386E+03  mag=     1.0001
  15 F= -.77820121E+03 E0= -.77820121E+03  d E =-.778201E+03  mag=     0.9998
  16 F= -.77843198E+03 E0= -.77843198E+03  d E =-.778432E+03  mag=     1.0000
  17 F= -.77834208E+03 E0= -.77834208E+03  d E =-.778342E+03  mag=     1.0000
  18 F= -.77845187E+03 E0= -.77845187E+03  d E =-.778452E+03  mag=     0.9999
  19 F= -.77843279E+03 E0= -.77843279E+03  d E =-.778433E+03  mag=     1.0000
  20 F= -.77845338E+03 E0= -.77845338E+03  d E =-.778453E+03  mag=     1.0000
  21 F= -.77838504E+03 E0= -.77838504E+03  d E =-.778385E+03  mag=     1.0001
  22 F= -.77846886E+03 E0= -.77846886E+03  d E =-.778469E+03  mag=     0.9999
  23 F= -.77843894E+03 E0= -.77843894E+03  d E =-.778439E+03  mag=     1.0001
  24 F= -.77847550E+03 E0= -.77847550E+03  d E =-.778476E+03  mag=     1.0000
  25 F= -.77846633E+03 E0= -.77846633E+03  d E =-.778466E+03  mag=     1.0000
  26 F= -.77847446E+03 E0= -.77847446E+03  d E =-.778474E+03  mag=     1.0000
  27 F= -.77845876E+03 E0= -.77845876E+03  d E =-.778459E+03  mag=     0.9999
  28 F= -.77847228E+03 E0= -.77847228E+03  d E =-.778472E+03  mag=     1.0000
  29 F= -.77842734E+03 E0= -.77842734E+03  d E =-.778427E+03  mag=     1.0000
  30 F= -.77848995E+03 E0= -.77848995E+03  d E =-.778490E+03  mag=     1.0000
  31 F= -.77845877E+03 E0= -.77845877E+03  d E =-.778459E+03  mag=     1.0000
  32 F= -.77849613E+03 E0= -.77849613E+03  d E =-.778496E+03  mag=     1.0000
  33 F= -.77848938E+03 E0= -.77848938E+03  d E =-.778489E+03  mag=     1.0000
  34 F= -.77849526E+03 E0= -.77849526E+03  d E =-.778495E+03  mag=     1.0000
  35 F= -.77847697E+03 E0= -.77847697E+03  d E =-.778477E+03  mag=     1.0000
  36 F= -.77849516E+03 E0= -.77849516E+03  d E =-.778495E+03  mag=     1.0000
  37 F= -.77844654E+03 E0= -.77844654E+03  d E =-.778447E+03  mag=     1.0000
  38 F= -.77850294E+03 E0= -.77850294E+03  d E =-.778503E+03  mag=     1.0000
  39 F= -.77848182E+03 E0= -.77848182E+03  d E =-.778482E+03  mag=     1.0000
  40 F= -.77851132E+03 E0= -.77851132E+03  d E =-.778511E+03  mag=     1.0000
  41 F= -.77849717E+03 E0= -.77849717E+03  d E =-.778497E+03  mag=     1.0000
  42 F= -.77850993E+03 E0= -.77850993E+03  d E =-.778510E+03  mag=     1.0000
  43 F= -.77848141E+03 E0= -.77848141E+03  d E =-.778481E+03  mag=     1.0000
  44 F= -.77851093E+03 E0= -.77851093E+03  d E =-.778511E+03  mag=     1.0000
  45 F= -.77849954E+03 E0= -.77849954E+03  d E =-.778500E+03  mag=     1.0000
  46 F= -.77851324E+03 E0= -.77851324E+03  d E =-.778513E+03  mag=     1.0000
  47 F= -.77848315E+03 E0= -.77848315E+03  d E =-.778483E+03  mag=     1.0000
   1 F= -.77851325E+03 E0= -.77851325E+03  d E =-.951870E-22  mag=     1.0000

       N       E                     dE             d eps       ncg     rms          rms(c)
...
DAV:   4    -0.778517050670E+03    0.85956E-01   -0.75683E-01  1632   0.293E+00    0.154E+00
DAV:   5    -0.778515547064E+03    0.15036E-02   -0.21486E-01  1536   0.145E+00    0.928E-01
DAV:   6    -0.778514190392E+03    0.13567E-02   -0.54195E-02  1600   0.742E-01    0.400E-01
DAV:   7    -0.778513467878E+03    0.72251E-03   -0.92726E-03  1456   0.353E-01    0.270E-01
DAV:   8    -0.778513308674E+03    0.15920E-03   -0.38535E-03  1664   0.198E-01    0.148E-01
DAV:   9    -0.778513251164E+03    0.57510E-04   -0.92167E-04  1152   0.111E-01
   1 F= -.77851325E+03 E0= -.77851325E+03  d E =-.951870E-22  mag=     1.0000

  free  energy   TOTEN  =      -778.51325116 eV
  energy  without entropy=     -778.51325116  energy(sigma->0) =     -778.51325116
```

It has 3 holes more than the nominal charges would give. It started from the perfect crystal's positions, with the bonds round one or two ions bent to hold the extra charge, slightly shaken. In 49 steps F fell by 26.81 eV, E0 ended at −778.5132 eV, and the largest force ended at 0.299 eV/Å. The cell's moment is 1.00 μB. The relaxation and the second sampling of k took 106 min of wall time on 16 CPU cores.

Its atoms are O 1 to 56, S 57 to 69, Ti 70 to 73 and Sn 74 to 80. These are the relaxed atoms nearest to the defect, and any others that moved far or hold much spin, with the moments that VASP found in their spheres.

| Atom | From the defect (Å) | Offset x, y, z (Å) | Moved (Å) | Moment (μB) |
|---|---|---|---|---|
| Sn74 (the defect's) | 0.00 | 0.00 0.00 0.00 | 0.55 | 0.01 |
| O3 | 1.93 | 1.38 1.35 0.01 | 1.31 | 0.16 |
| O18 | 1.94 | −0.30 −0.44 −1.86 | 0.51 | 0.01 |
| O14 | 1.96 | 0.87 −1.63 0.64 | 0.32 | 0.01 |
| O4 | 1.97 | −1.72 −0.59 0.75 | 0.41 | 0.00 |
| O37 | 2.85 | −1.03 1.73 2.02 | 0.21 | 0.00 |
| Ti71 | 3.37 | −2.51 −2.20 0.49 | 0.27 | 0.00 |
| O32 | 3.46 | 3.34 −0.82 0.44 | 0.12 | 0.00 |
| Ti73 | 3.49 | 2.32 −2.58 0.41 | 0.13 | 0.01 |
| O48 | 3.50 | 1.13 1.44 2.98 | 0.15 | 0.03 |
| Sn75 | 3.50 | −0.92 −2.16 −2.60 | 0.35 | 0.00 |
| O26 | 3.58 | −2.39 −2.34 −1.29 | 0.21 | 0.00 |
| O36 | 3.62 | −0.92 3.49 −0.26 | 0.27 | 0.00 |
| Sn76 | 3.65 | 1.91 2.81 1.32 | 0.18 | 0.37 |
| O55 | 4.29 | 1.40 2.95 −2.78 | 0.38 | 0.00 |
| O8 | 5.06 | 3.45 3.69 −0.15 | 0.36 | 0.04 |

These pairs are much closer than any of their kind in the perfect crystal: Sn–Sn at 3.50 Å.

VASP's levels round the last filled one were these, in eV.

```
 spin component 1
 k-point     1 :       0.2300    0.3120    0.3330
  band No.  band energies     occupation
    272       0.8693      1.00000
    273       0.9430      1.00000
    274       1.1386      1.00000
    275       1.2076      1.00000
    276       1.3714      1.00000
    277       2.9036      1.00000
    278       4.1854      0.00000
    279       4.2841      0.00000
    280       4.2949      0.00000
    281       4.3521      0.00000
    282       4.7036      0.00000
    283       4.7815      0.00000
 spin component 2
 k-point     1 :       0.2300    0.3120    0.3330
  band No.  band energies     occupation
    271       0.7358      1.00000
    272       0.8775      1.00000
    273       0.9517      1.00000
    274       1.1407      1.00000
    275       1.2121      1.00000
    276       1.3771      1.00000
    277       3.8741      0.00000
    278       4.1923      0.00000
    279       4.2911      0.00000
    280       4.3360      0.00000
    281       4.3608      0.00000
    282       4.7634      0.00000
```

The mean potential at the atoms differs from the perfect cell's so that −0.223 eV is added to each, and the perfect cell's highest filled level, 1.586 eV, is taken away. The shares are from VASP's projections on the atoms.

| Spin | Band | Level (eV) | Filling | Atoms spanned | Largest shares |
|---|---|---|---|---|---|
| up | 277 | 1.09 | 1.00 | 4.5 | Sn76 42%, O3 15%, O25 9% |
| up | 278 | 2.38 | 0.00 | 3.6 | S69 42%, O27 23%, O56 22% |
| down | 276 | −0.43 | 1.00 | 4.9 | Sn79 42%, O36 10%, O20 9% |
| down | 277 | 2.06 | 0.00 | 5.4 | Sn76 38%, O3 13%, Ti70 11% |

VASP's potentials at the atoms were these, in eV.

```
       1 -76.6504       2 -76.5469       3 -75.7188       4 -75.8232       5 -76.2665
       6 -77.0100       7 -77.1151       8 -77.1571       9 -77.0614      10 -76.9660
      11 -77.1152      12 -76.2085      13 -76.7994      14 -75.7983      15 -77.0197
      16 -76.8634      17 -77.0553      18 -75.1963      19 -77.2434      20 -76.7883
      21 -76.9892      22 -77.1252      23 -76.7649      24 -77.0789      25 -76.1684
      26 -75.7696      27 -77.2075      28 -77.1778      29 -76.8527      30 -76.5796
      31 -76.2564      32 -76.8683      33 -76.3744      34 -77.0807      35 -77.1431
      36 -76.4606      37 -77.1500      38 -77.0467      39 -76.6546      40 -76.1465
      41 -76.8998      42 -77.0885      43 -77.0605      44 -76.8972      45 -77.3870
      46 -77.1171      47 -77.1512      48 -76.9111      49 -77.1448      50 -76.8470
      51 -76.6577      52 -77.1436      53 -76.1164      54 -75.8039      55 -77.1399
      56 -77.2474      57 -96.8120      58 -96.5181      59 -96.8027      60 -96.5924
      61 -96.9909      62 -94.9168      63 -96.5644      64 -96.9514      65 -96.4985
      66 -96.8659      67 -96.5286      68 -96.5929      69 -95.0013      70 -60.4393
      71 -59.9553      72 -60.3928      73 -59.9285      74-109.4291      75-109.9995
      76-109.6244      77-109.5278      78-110.3183      79-109.2302      80-109.5307
```

The point-charge model gives +0.195 eV for the images. Beyond 4.93 Å the 43 far atoms' potentials differ from the model's by −0.168 V, with a scatter of 0.213 V. So E_corr = 0.195 − (−1)(−0.168) = +0.027 eV.

E_defect − E_perfect = −778.5132 − (−766.4444) = −12.069 eV.

With the second sampling of k the same atoms gave this.

```
   1 F= -.77849454E+03 E0= -.77849454E+03  d E =-.407977E-18  mag=     1.0000
```

There the difference is −778.4945 − (−766.4153) = −12.079 eV. The error bar is √(0.010² + 0.213² + 0.006²), which is rounded to 0.21 eV.

Against the pure elements, with E_F = 0, E_f = −12.069 + (0.027) − (−24.338) + (−7.878) + (−1)(1.180) = 3.24 ± 0.21 eV. It becomes 3.24 − (−2.26) + (0.04) = 5.53 eV when fixed by the rival phases.

##### Charge −2

VASP printed this energy after each step of the relaxation, in eV, and then these last iterations.

```
   1 F= -.74791430E+03 E0= -.74791430E+03  d E =-.182929E-08  mag=     0.0001
   1 F= -.76764171E+03 E0= -.76764171E+03  d E =-.767642E+03  mag=    -0.0000
   2 F= -.77072143E+03 E0= -.77072143E+03  d E =-.770721E+03  mag=     0.0000
   3 F= -.77242091E+03 E0= -.77242091E+03  d E =-.772421E+03  mag=    -0.0000
   4 F= -.77361686E+03 E0= -.77361686E+03  d E =-.773617E+03  mag=    -0.0000
   5 F= -.77406251E+03 E0= -.77406251E+03  d E =-.774063E+03  mag=     0.0000
   6 F= -.77363988E+03 E0= -.77363988E+03  d E =-.773640E+03  mag=     0.0000
   7 F= -.77439552E+03 E0= -.77439552E+03  d E =-.774396E+03  mag=     0.0000
   8 F= -.77472810E+03 E0= -.77472810E+03  d E =-.774728E+03  mag=    -0.0000
   9 F= -.77470833E+03 E0= -.77470833E+03  d E =-.774708E+03  mag=    -0.0000
  10 F= -.77462027E+03 E0= -.77462027E+03  d E =-.774620E+03  mag=     0.0000
  11 F= -.77488716E+03 E0= -.77488716E+03  d E =-.774887E+03  mag=    -0.0000
  12 F= -.77496609E+03 E0= -.77496609E+03  d E =-.774966E+03  mag=     0.0000
  13 F= -.77475899E+03 E0= -.77475899E+03  d E =-.774759E+03  mag=    -0.0000
  14 F= -.77507442E+03 E0= -.77507442E+03  d E =-.775074E+03  mag=     0.0000
  15 F= -.77497891E+03 E0= -.77497891E+03  d E =-.774979E+03  mag=     0.0000
  16 F= -.77512429E+03 E0= -.77512429E+03  d E =-.775124E+03  mag=     0.0000
  17 F= -.77511883E+03 E0= -.77511883E+03  d E =-.775119E+03  mag=    -0.0000
  18 F= -.77511858E+03 E0= -.77511858E+03  d E =-.775119E+03  mag=    -0.0000
  19 F= -.77510843E+03 E0= -.77510843E+03  d E =-.775108E+03  mag=    -0.0000
  20 F= -.77507811E+03 E0= -.77507811E+03  d E =-.775078E+03  mag=     0.0000
  21 F= -.77516468E+03 E0= -.77516468E+03  d E =-.775165E+03  mag=    -0.0000
  22 F= -.77506486E+03 E0= -.77506486E+03  d E =-.775065E+03  mag=     0.0000
  23 F= -.77518453E+03 E0= -.77518453E+03  d E =-.775185E+03  mag=     0.0000
  24 F= -.77515486E+03 E0= -.77515486E+03  d E =-.775155E+03  mag=     0.0000
  25 F= -.77518682E+03 E0= -.77518682E+03  d E =-.775187E+03  mag=     0.0000
  26 F= -.77518206E+03 E0= -.77518206E+03  d E =-.775182E+03  mag=    -0.0000
  27 F= -.77518108E+03 E0= -.77518108E+03  d E =-.775181E+03  mag=     0.0000
  28 F= -.77517658E+03 E0= -.77517658E+03  d E =-.775177E+03  mag=    -0.0000
  29 F= -.77517062E+03 E0= -.77517062E+03  d E =-.775171E+03  mag=     0.0000
  30 F= -.77515684E+03 E0= -.77515684E+03  d E =-.775157E+03  mag=     0.0000
   1 F= -.77515683E+03 E0= -.77515683E+03  d E =-.741123E-34  mag=    -0.0000
   1 F= -.77518682E+03 E0= -.77518682E+03  d E =-.956733E-42  mag=     0.0000

       N       E                     dE             d eps       ncg     rms          rms(c)
...
DAV:   5    -0.775194185569E+03    0.13580E-01   -0.21912E-01  1488   0.143E+00    0.137E+00
DAV:   6    -0.775190119324E+03    0.40662E-02   -0.11120E-01  1568   0.957E-01    0.692E-01
DAV:   7    -0.775187418279E+03    0.27010E-02   -0.17733E-02  1488   0.476E-01    0.363E-01
DAV:   8    -0.775186754731E+03    0.66355E-03   -0.11867E-02  1600   0.349E-01    0.149E-01
DAV:   9    -0.775186830294E+03   -0.75562E-04   -0.27418E-03  1504   0.160E-01    0.997E-02
DAV:  10    -0.775186822533E+03    0.77609E-05   -0.66383E-04  1056   0.774E-02
   1 F= -.77518682E+03 E0= -.77518682E+03  d E =-.956733E-42  mag=     0.0000

  free  energy   TOTEN  =      -775.18682253 eV
  energy  without entropy=     -775.18682253  energy(sigma->0) =     -775.18682253
```

It has 2 holes more than the nominal charges would give. It started from the perfect crystal's positions, with the bonds round one or two ions bent to hold the extra charge, slightly shaken. In 33 steps F fell by 27.27 eV, E0 ended at −775.1868 eV, and the largest force ended at 0.451 eV/Å. The cell's moment is 0.00 μB. The relaxation and the second sampling of k took 59 min of wall time on 16 CPU cores.

Its atoms are O 1 to 56, S 57 to 69, Ti 70 to 73 and Sn 74 to 80. These are the relaxed atoms nearest to the defect, and any others that moved far or hold much spin, with the moments that VASP found in their spheres.

| Atom | From the defect (Å) | Offset x, y, z (Å) | Moved (Å) | Moment (μB) |
|---|---|---|---|---|
| Sn74 (the defect's) | 0.00 | 0.00 0.00 0.00 | 0.42 | 0.00 |
| O3 | 1.88 | 1.40 1.26 −0.05 | 1.18 | 0.00 |
| O18 | 1.93 | −0.41 −0.36 −1.85 | 0.57 | 0.00 |
| O4 | 1.97 | −1.70 −0.64 0.76 | 0.39 | 0.00 |
| O14 | 1.97 | 0.87 −1.64 0.67 | 0.40 | 0.00 |
| O37 | 2.88 | −1.00 1.75 2.05 | 0.17 | 0.00 |
| Ti71 | 3.36 | −2.43 −2.27 0.49 | 0.11 | 0.00 |
| Sn75 | 3.45 | −0.87 −2.12 −2.59 | 0.28 | 0.00 |
| Ti73 | 3.47 | 2.38 −2.49 0.46 | 0.15 | 0.00 |
| O48 | 3.53 | 1.15 1.42 3.02 | 0.10 | 0.00 |
| O32 | 3.57 | 3.45 −0.75 0.55 | 0.12 | 0.00 |
| O26 | 3.57 | −2.34 −2.37 −1.29 | 0.07 | 0.00 |
| Sn76 | 3.64 | 1.88 2.90 1.17 | 0.26 | 0.00 |
| O36 | 3.66 | −0.86 3.55 −0.29 | 0.30 | 0.00 |
| O55 | 4.40 | 1.55 3.09 −2.72 | 0.36 | 0.00 |
| O42 | 4.53 | −4.22 −1.53 0.60 | 0.33 | 0.00 |
| O8 | 5.31 | 3.78 3.70 −0.40 | 0.31 | 0.00 |
| O50 | 5.53 | 3.96 −3.82 0.57 | 0.34 | 0.00 |

These pairs are much closer than any of their kind in the perfect crystal: Sn–Sn at 3.45 Å.

VASP's levels round the last filled one were these, in eV. The second spin's were the same.

```
 spin component 1
 k-point     1 :       0.2300    0.3120    0.3330
  band No.  band energies     occupation
    272       0.9941      1.00000
    273       1.0459      1.00000
    274       1.1148      1.00000
    275       1.1803      1.00000
    276       1.4322      1.00000
    277       2.7692      1.00000
    278       4.1483      0.00000
    279       4.3384      0.00000
    280       4.4079      0.00000
    281       4.7097      0.00000
    282       4.7843      0.00000
    283       4.8259      0.00000
```

The mean potential at the atoms differs from the perfect cell's so that −0.273 eV is added to each, and the perfect cell's highest filled level, 1.586 eV, is taken away. The shares are from VASP's projections on the atoms.

| Band | Level (eV) | Filling | Atoms spanned | Largest shares |
|---|---|---|---|---|
| 277 | 0.91 | 1.00 | 4.4 | Sn76 41%, O3 20%, O25 9% |
| 278 | 2.29 | 0.00 | 3.1 | S69 46%, O27 24%, O56 23% |

VASP's potentials at the atoms were these, in eV.

```
       1 -76.7331       2 -76.5028       3 -74.9790       4 -75.7779       5 -76.3030
       6 -77.0548       7 -77.1529       8 -76.6017       9 -76.5224      10 -76.9223
      11 -76.9998      12 -76.2879      13 -76.6430      14 -75.7986      15 -77.0148
      16 -76.7218      17 -77.1830      18 -75.1207      19 -77.1574      20 -76.7462
      21 -77.1230      22 -76.9807      23 -76.6844      24 -76.8639      25 -75.5284
      26 -75.7875      27 -77.2816      28 -77.1130      29 -76.9490      30 -76.5901
      31 -76.3325      32 -76.9243      33 -76.3899      34 -77.1475      35 -77.2818
      36 -76.4710      37 -77.1270      38 -77.0290      39 -76.6839      40 -76.3724
      41 -76.8285      42 -77.0881      43 -77.1991      44 -76.8873      45 -77.4691
      46 -77.1832      47 -77.2390      48 -76.5293      49 -77.2885      50 -76.8568
      51 -76.8479      52 -77.1082      53 -76.1107      54 -75.8076      55 -77.0818
      56 -77.3261      57 -96.8795      58 -96.4867      59 -96.5954      60 -96.6458
      61 -96.7491      62 -94.8999      63 -96.6352      64 -97.0668      65 -96.4745
      66 -96.7528      67 -96.7057      68 -96.6264      69 -95.0847      70 -59.6909
      71 -59.9405      72 -60.4064      73 -59.8978      74-109.1655      75-109.9719
      76-108.4878      77-109.5994      78-110.4287      79-109.1812      80-109.6540
```

The point-charge model gives +0.781 eV for the images. Beyond 4.93 Å the 44 far atoms' potentials differ from the model's by −0.257 V, with a scatter of 0.215 V. So E_corr = 0.781 − (−2)(−0.257) = +0.266 eV.

E_defect − E_perfect = −775.1868 − (−766.4444) = −8.742 eV.

With the second sampling of k the same atoms gave this.

```
   1 F= -.77516167E+03 E0= -.77516167E+03  d E =-.223253E-49  mag=     0.0000
```

There the difference is −775.1617 − (−766.4153) = −8.746 eV. The error bar is √(0.004² + 0.431² + 0.006²), which is rounded to 0.43 eV.

Against the pure elements, with E_F = 0, E_f = −8.742 + (0.266) − (−24.338) + (−7.878) + (−2)(1.180) = 5.62 ± 0.43 eV. It becomes 5.62 − (−2.26) + (0.04) = 7.92 eV when fixed by the rival phases.

##### Charge −2, another start, started with one Sn oxidised by two

VASP printed this energy after each step of the relaxation, in eV, and then these last iterations.

```
   1 F= -.76144273E+03 E0= -.76144200E+03  d E =-.145476E-02
   1 F= -.76630820E+03 E0= -.76630253E+03  d E =-.766308E+03
   2 F= -.76838536E+03 E0= -.76838349E+03  d E =-.768385E+03
   3 F= -.76959542E+03 E0= -.76959542E+03  d E =-.769595E+03
   4 F= -.77048612E+03 E0= -.77048612E+03  d E =-.770486E+03
   5 F= -.77106050E+03 E0= -.77106050E+03  d E =-.771060E+03
   6 F= -.77147075E+03 E0= -.77147075E+03  d E =-.771471E+03
   7 F= -.77188696E+03 E0= -.77188696E+03  d E =-.771887E+03
   8 F= -.77049167E+03 E0= -.77049167E+03  d E =-.770492E+03
   9 F= -.77245241E+03 E0= -.77245241E+03  d E =-.772452E+03
  10 F= -.77215972E+03 E0= -.77215972E+03  d E =-.772160E+03
  11 F= -.77281248E+03 E0= -.77281248E+03  d E =-.772812E+03
  12 F= -.77309411E+03 E0= -.77309411E+03  d E =-.773094E+03
  13 F= -.77219985E+03 E0= -.77219985E+03  d E =-.772200E+03
  14 F= -.77338743E+03 E0= -.77338743E+03  d E =-.773387E+03
  15 F= -.77306924E+03 E0= -.77306924E+03  d E =-.773069E+03
  16 F= -.77354850E+03 E0= -.77354850E+03  d E =-.773549E+03
  17 F= -.77335495E+03 E0= -.77335495E+03  d E =-.773355E+03
  18 F= -.77368980E+03 E0= -.77368980E+03  d E =-.773690E+03
  19 F= -.77332874E+03 E0= -.77332874E+03  d E =-.773329E+03
  20 F= -.77378150E+03 E0= -.77378150E+03  d E =-.773782E+03
  21 F= -.77357300E+03 E0= -.77357300E+03  d E =-.773573E+03
  22 F= -.77385534E+03 E0= -.77385534E+03  d E =-.773855E+03
  23 F= -.77382640E+03 E0= -.77382640E+03  d E =-.773826E+03
  24 F= -.77390715E+03 E0= -.77390715E+03  d E =-.773907E+03
  25 F= -.77391337E+03 E0= -.77391337E+03  d E =-.773913E+03
  26 F= -.77387752E+03 E0= -.77387752E+03  d E =-.773878E+03
  27 F= -.77394683E+03 E0= -.77394683E+03  d E =-.773947E+03
  28 F= -.77386958E+03 E0= -.77386958E+03  d E =-.773870E+03
  29 F= -.77396754E+03 E0= -.77396754E+03  d E =-.773968E+03
  30 F= -.77397913E+03 E0= -.77397913E+03  d E =-.773979E+03
  31 F= -.77395868E+03 E0= -.77395868E+03  d E =-.773959E+03
  32 F= -.77398666E+03 E0= -.77398666E+03  d E =-.773987E+03
  33 F= -.77397623E+03 E0= -.77397623E+03  d E =-.773976E+03
  34 F= -.77398527E+03 E0= -.77398527E+03  d E =-.773985E+03
  35 F= -.77396158E+03 E0= -.77396158E+03  d E =-.773962E+03
  36 F= -.77398861E+03 E0= -.77398861E+03  d E =-.773989E+03
  37 F= -.77397389E+03 E0= -.77397389E+03  d E =-.773974E+03
  38 F= -.77397347E+03 E0= -.77397347E+03  d E =-.773973E+03
  39 F= -.77393969E+03 E0= -.77393969E+03  d E =-.773940E+03
   1 F= -.77397354E+03 E0= -.77397354E+03  d E =-.631202E-11
   1 F= -.77398854E+03 E0= -.77398854E+03  d E =-.101083E-35

       N       E                     dE             d eps       ncg     rms          rms(c)
...
DAV:   5    -0.774002201891E+03    0.94252E-02   -0.46160E-01   744   0.195E+00    0.187E+00
DAV:   6    -0.773994375768E+03    0.78261E-02   -0.13257E-01   728   0.105E+00    0.819E-01
DAV:   7    -0.773989364902E+03    0.50109E-02   -0.26836E-02   712   0.579E-01    0.434E-01
DAV:   8    -0.773988671270E+03    0.69363E-03   -0.12200E-02   808   0.388E-01    0.206E-01
DAV:   9    -0.773988514654E+03    0.15662E-03   -0.40858E-03   800   0.211E-01    0.155E-01
DAV:  10    -0.773988541558E+03   -0.26904E-04   -0.88259E-04   576   0.869E-02
   1 F= -.77398854E+03 E0= -.77398854E+03  d E =-.101083E-35

  free  energy   TOTEN  =      -773.98854156 eV
  energy  without entropy=     -773.98854156  energy(sigma->0) =     -773.98854156
```

It has 2 holes more than the nominal charges would give. It started from the atoms of charge −3, with that cation's neighbours drawn in. In 42 steps F fell by 12.55 eV, E0 ended at −773.9885 eV, and the largest force ended at 0.520 eV/Å. Its electrons are even in number, and this run had no unpaired spins. The relaxation and the second sampling of k took 63 min of wall time on 16 CPU cores.

Its atoms are O 1 to 56, S 57 to 69, Ti 70 to 73 and Sn 74 to 80. These are the relaxed atoms nearest to the defect, and any others that moved far.

| Atom | From the defect (Å) | Offset x, y, z (Å) | Moved (Å) |
|---|---|---|---|
| Sn74 (the defect's) | 0.00 | 0.00 0.00 0.00 | 0.97 |
| O14 | 2.00 | 0.48 −1.94 0.15 | 0.44 |
| O18 | 2.01 | −0.58 −0.44 −1.88 | 0.70 |
| O48 | 2.03 | 1.16 0.40 1.63 | 1.55 |
| O3 | 2.04 | 0.76 1.81 −0.55 | 1.55 |
| O4 | 2.06 | −1.82 −0.59 0.76 | 0.59 |
| O37 | 2.95 | −1.01 1.95 1.97 | 0.76 |
| Sn76 | 3.05 | 1.82 2.20 1.08 | 0.39 |
| O32 | 3.19 | 2.97 −1.14 0.21 | 0.21 |
| Ti73 | 3.48 | 1.93 −2.89 0.20 | 0.24 |
| Ti71 | 3.49 | −2.80 −2.03 0.51 | 0.72 |
| Sn75 | 3.58 | −1.25 −2.17 −2.56 | 0.63 |
| S66 | 3.76 | −0.41 1.65 3.35 | 0.51 |
| O26 | 3.80 | −2.76 −2.29 −1.26 | 0.53 |
| Sn79 | 3.95 | −3.03 2.24 1.19 | 0.43 |
| O22 | 3.98 | −1.47 −3.63 0.69 | 0.31 |
| S62 | 4.03 | 2.02 1.82 −2.98 | 0.36 |
| O38 | 4.05 | −1.20 0.44 3.84 | 0.30 |
| O54 | 4.09 | 2.15 −3.10 −1.59 | 0.36 |
| O31 | 4.26 | 4.14 0.80 −0.60 | 0.67 |
| O19 | 4.39 | −0.69 −4.03 −1.59 | 0.35 |
| O55 | 4.42 | 0.94 2.70 −3.37 | 0.85 |
| O9 | 4.45 | 3.72 1.61 1.84 | 0.45 |
| O12 | 4.46 | 0.80 −0.01 −4.38 | 0.43 |

These pairs are much closer than any of their kind in the perfect crystal: Sn–Sn at 3.05 Å and Sn–Sn at 3.58 Å.

VASP's levels round the last filled one were these, in eV.

```
 k-point     1 :       0.2300    0.3120    0.3330
  band No.  band energies     occupation
    272       1.0852      2.00000
    273       1.1659      2.00000
    274       1.3632      2.00000
    275       1.5392      2.00000
    276       1.6622      2.00000
    277       1.9602      2.00000
    278       4.0083      0.00000
    279       4.2331      0.00000
    280       4.2775      0.00000
    281       4.4718      0.00000
    282       4.5425      0.00000
    283       4.5953      0.00000
```

The mean potential at the atoms differs from the perfect cell's so that −0.277 eV is added to each, and the perfect cell's highest filled level, 1.586 eV, is taken away. The shares are from VASP's projections on the atoms.

| Band | Level (eV) | Filling | Atoms spanned | Largest shares |
|---|---|---|---|---|
| 277 | 0.10 | 1.00 | 7.9 | O48 25%, S66 16%, Sn79 12% |
| 278 | 2.14 | 0.00 | 1.3 | Ti70 87% |

VASP's potentials at the atoms were these, in eV.

```
       1 -76.7393       2 -77.0049       3 -75.1916       4 -76.0746       5 -76.3318
       6 -76.8685       7 -77.2621       8 -77.3396       9 -77.2227      10 -76.9477
      11 -77.1028      12 -76.3646      13 -77.2054      14 -75.6323      15 -77.0723
      16 -77.0543      17 -76.7201      18 -75.0046      19 -77.2501      20 -76.6498
      21 -77.1667      22 -77.0755      23 -76.7632      24 -77.1634      25 -76.5802
      26 -75.9798      27 -77.1670      28 -77.0247      29 -76.8989      30 -76.6905
      31 -76.1785      32 -76.9694      33 -76.3701      34 -77.1277      35 -77.2413
      36 -76.3911      37 -76.6069      38 -76.3929      39 -76.1137      40 -76.2821
      41 -76.8303      42 -77.1333      43 -77.1014      44 -77.0313      45 -77.4983
      46 -77.2661      47 -76.8678      48 -74.7133      49 -77.1663      50 -76.6024
      51 -76.7048      52 -76.6444      53 -76.0664      54 -75.7017      55 -77.0036
      56 -77.1723      57 -96.7430      58 -96.7736      59 -96.7956      60 -96.7089
      61 -97.0728      62 -94.7710      63 -96.6733      64 -97.0037      65 -96.5862
      66 -94.7060      67 -96.6656      68 -96.3037      69 -94.9693      70 -60.9742
      71 -60.0598      72 -60.2190      73 -59.8237      74-109.0989      75-110.2939
      76-110.0032      77-109.6744      78-110.3207      79-109.0005      80-109.3674
```

S66, 3.8 Å away, lies 1.7 V from the far atoms' median. So the alignment leaves out O52.

The point-charge model gives +0.781 eV for the images. Beyond 4.93 Å the 37 remaining far atoms' potentials differ from the model's by −0.217 V, with a scatter of 0.258 V. So E_corr = 0.781 − (−2)(−0.217) = +0.347 eV.

E_defect − E_perfect = −773.9885 − (−766.4444) = −7.544 eV.

With the second sampling of k the same atoms gave this.

```
   1 F= -.77398848E+03 E0= -.77398848E+03  d E =-.558386E-14
```

There the difference is −773.9885 − (−766.4153) = −7.573 eV. The error bar is √(0.029² + 0.516² + 0.006²), which is rounded to 0.52 eV.

Against the pure elements, with E_F = 0, E_f = −7.544 + (0.347) − (−24.338) + (−7.878) + (−2)(1.180) = 6.90 ± 0.52 eV. It becomes 6.90 − (−2.26) + (0.04) = 9.20 eV when fixed by the rival phases. The first start shown for this charge has a formation energy lower by 1.279 eV, and that one counts.

##### Charge −3

VASP printed this energy after each step of the relaxation, in eV, and then these last iterations.

```
   1 F= -.74424722E+03 E0= -.74423964E+03  d E =-.151534E-01  mag=     0.4749
   1 F= -.76249345E+03 E0= -.76248607E+03  d E =-.762493E+03  mag=     0.5797
   2 F= -.76468326E+03 E0= -.76467593E+03  d E =-.764683E+03  mag=     0.6260
   3 F= -.76297097E+03 E0= -.76296353E+03  d E =-.762971E+03  mag=     0.2227
   4 F= -.76563287E+03 E0= -.76562450E+03  d E =-.765633E+03  mag=     0.3403
   5 F= -.76625761E+03 E0= -.76625015E+03  d E =-.766258E+03  mag=     0.5660
   6 F= -.76703488E+03 E0= -.76702931E+03  d E =-.767035E+03  mag=     0.7186
   7 F= -.76745396E+03 E0= -.76744979E+03  d E =-.767454E+03  mag=     0.9943
   8 F= -.76719474E+03 E0= -.76719096E+03  d E =-.767195E+03  mag=     1.0000
   9 F= -.76813177E+03 E0= -.76812704E+03  d E =-.768132E+03  mag=     1.0000
  10 F= -.76789680E+03 E0= -.76789153E+03  d E =-.767897E+03  mag=     1.0000
  11 F= -.76882056E+03 E0= -.76881604E+03  d E =-.768821E+03  mag=     1.0000
  12 F= -.76941174E+03 E0= -.76940854E+03  d E =-.769412E+03  mag=     1.0000
  13 F= -.76898569E+03 E0= -.76898249E+03  d E =-.768986E+03  mag=     1.0000
  14 F= -.76966633E+03 E0= -.76966234E+03  d E =-.769666E+03  mag=     1.0000
  15 F= -.76959350E+03 E0= -.76959071E+03  d E =-.769593E+03  mag=     1.0000
  16 F= -.77006442E+03 E0= -.77006159E+03  d E =-.770064E+03  mag=     1.0000
  17 F= -.77023787E+03 E0= -.77023787E+03  d E =-.770238E+03  mag=     1.0000
  18 F= -.76986740E+03 E0= -.76986740E+03  d E =-.769867E+03  mag=     1.0000
  19 F= -.77052701E+03 E0= -.77052701E+03  d E =-.770527E+03  mag=     1.0000
  20 F= -.77056536E+03 E0= -.77056536E+03  d E =-.770565E+03  mag=     1.0000
  21 F= -.77045864E+03 E0= -.77045864E+03  d E =-.770459E+03  mag=     1.0000
  22 F= -.77075807E+03 E0= -.77075807E+03  d E =-.770758E+03  mag=     1.0000
  23 F= -.77054298E+03 E0= -.77054298E+03  d E =-.770543E+03  mag=     1.0000
  24 F= -.77088629E+03 E0= -.77088629E+03  d E =-.770886E+03  mag=     1.0000
  25 F= -.77095614E+03 E0= -.77095614E+03  d E =-.770956E+03  mag=     1.0000
  26 F= -.77088771E+03 E0= -.77088771E+03  d E =-.770888E+03  mag=     1.0000
  27 F= -.77103752E+03 E0= -.77103752E+03  d E =-.771038E+03  mag=     1.0000
  28 F= -.77110906E+03 E0= -.77110906E+03  d E =-.771109E+03  mag=     1.0000
  29 F= -.77102247E+03 E0= -.77102247E+03  d E =-.771022E+03  mag=     1.0000
  30 F= -.77116244E+03 E0= -.77116244E+03  d E =-.771162E+03  mag=     1.0000
  31 F= -.77121137E+03 E0= -.77121137E+03  d E =-.771211E+03  mag=     1.0000
  32 F= -.77116697E+03 E0= -.77116697E+03  d E =-.771167E+03  mag=     1.0000
  33 F= -.77124026E+03 E0= -.77124026E+03  d E =-.771240E+03  mag=     1.0000
  34 F= -.77127009E+03 E0= -.77127009E+03  d E =-.771270E+03  mag=     1.0000
  35 F= -.77125250E+03 E0= -.77125250E+03  d E =-.771253E+03  mag=     1.0000
  36 F= -.77127688E+03 E0= -.77127688E+03  d E =-.771277E+03  mag=     1.0000
  37 F= -.77122686E+03 E0= -.77122686E+03  d E =-.771227E+03  mag=     1.0000
  38 F= -.77129431E+03 E0= -.77129431E+03  d E =-.771294E+03  mag=     1.0000
  39 F= -.77130758E+03 E0= -.77130758E+03  d E =-.771308E+03  mag=     1.0000
  40 F= -.77128100E+03 E0= -.77128100E+03  d E =-.771281E+03  mag=     1.0000
  41 F= -.77131703E+03 E0= -.77131703E+03  d E =-.771317E+03  mag=     1.0000
  42 F= -.77132377E+03 E0= -.77132377E+03  d E =-.771324E+03  mag=     1.0000
  43 F= -.77132044E+03 E0= -.77132044E+03  d E =-.771320E+03  mag=     1.0000
  44 F= -.77132806E+03 E0= -.77132806E+03  d E =-.771328E+03  mag=     1.0000
  45 F= -.77131433E+03 E0= -.77131433E+03  d E =-.771314E+03  mag=     1.0000
  46 F= -.77133427E+03 E0= -.77133427E+03  d E =-.771334E+03  mag=     1.0000
  47 F= -.77129011E+03 E0= -.77129011E+03  d E =-.771290E+03  mag=     1.0000
  48 F= -.77134635E+03 E0= -.77134635E+03  d E =-.771346E+03  mag=     1.0000
  49 F= -.77135637E+03 E0= -.77135637E+03  d E =-.771356E+03  mag=     1.0000
  50 F= -.77135025E+03 E0= -.77135025E+03  d E =-.771350E+03  mag=     1.0000
  51 F= -.77136900E+03 E0= -.77136900E+03  d E =-.771369E+03  mag=     1.0000
  52 F= -.77135225E+03 E0= -.77135225E+03  d E =-.771352E+03  mag=     1.0000
  53 F= -.77139104E+03 E0= -.77139104E+03  d E =-.771391E+03  mag=     1.0000
  54 F= -.77131834E+03 E0= -.77131834E+03  d E =-.771318E+03  mag=     1.0000
  55 F= -.77140735E+03 E0= -.77140735E+03  d E =-.771407E+03  mag=     1.0000
  56 F= -.77142065E+03 E0= -.77142065E+03  d E =-.771421E+03  mag=     1.0000
  57 F= -.77136420E+03 E0= -.77136420E+03  d E =-.771364E+03  mag=     1.0000
  58 F= -.77142643E+03 E0= -.77142643E+03  d E =-.771426E+03  mag=     1.0000
  59 F= -.77140712E+03 E0= -.77140712E+03  d E =-.771407E+03  mag=     1.0000
   1 F= -.77140773E+03 E0= -.77140773E+03  d E =-.610209E-18  mag=     1.0000
   1 F= -.77142719E+03 E0= -.77142719E+03  d E =-.444213E-23  mag=     1.0000

       N       E                     dE             d eps       ncg     rms          rms(c)
DAV:   1    -0.771427178499E+03   -0.77143E+03   -0.22605E-04   664   0.418E-02    0.341E-02
DAV:   2    -0.771427184785E+03   -0.62869E-05   -0.63720E-05   640   0.249E-02    0.196E-02
DAV:   3    -0.771427189133E+03   -0.43477E-05   -0.26902E-05   608   0.143E-02
   1 F= -.77142719E+03 E0= -.77142719E+03  d E =-.444213E-23  mag=     1.0000

  free  energy   TOTEN  =      -771.42718913 eV
  energy  without entropy=     -771.42718913  energy(sigma->0) =     -771.42718913
```

It has 1 hole more than the nominal charges would give. It started from the perfect crystal's positions, with the bonds round one or two ions bent to hold the extra charge, slightly shaken. In 62 steps F fell by 27.18 eV, E0 ended at −771.4272 eV, and the largest force ended at 0.330 eV/Å. The relaxation hadn't ended, with about 0.15 eV still to gain, so the energy is an upper bound. The cell's moment is 1.00 μB. The relaxation and the second sampling of k took 213 min of wall time on 16 CPU cores.

Its atoms are O 1 to 56, S 57 to 69, Ti 70 to 73 and Sn 74 to 80. These are the relaxed atoms nearest to the defect, and any others that moved far or hold much spin, with the moments that VASP found in their spheres.

| Atom | From the defect (Å) | Offset x, y, z (Å) | Moved (Å) | Moment (μB) |
|---|---|---|---|---|
| Sn74 (the defect's) | 0.00 | 0.00 0.00 0.00 | 0.50 | 0.00 |
| O3 | 1.90 | 1.34 1.35 −0.08 | 1.21 | 0.00 |
| O18 | 1.94 | −0.25 −0.47 −1.86 | 0.41 | 0.00 |
| O4 | 1.97 | −1.75 −0.60 0.67 | 0.41 | 0.00 |
| O14 | 1.98 | 0.85 −1.61 0.77 | 0.45 | 0.00 |
| O37 | 2.84 | −1.14 1.66 2.01 | 0.14 | 0.00 |
| O48 | 3.34 | 0.94 1.12 3.00 | 0.34 | 0.00 |
| Ti71 | 3.37 | −2.51 −2.21 0.45 | 0.20 | 0.00 |
| Ti73 | 3.45 | 2.31 −2.51 0.45 | 0.17 | 0.00 |
| O32 | 3.46 | 3.35 −0.75 0.47 | 0.14 | 0.00 |
| Sn75 | 3.52 | −0.94 −2.12 −2.64 | 0.32 | 0.00 |
| Sn76 | 3.59 | 1.69 2.87 1.34 | 0.31 | 0.00 |
| O26 | 3.61 | −2.42 −2.33 −1.33 | 0.16 | 0.00 |
| S66 | 3.65 | −0.44 1.46 3.32 | 0.19 | 0.00 |
| O55 | 4.38 | 1.38 3.04 −2.83 | 0.39 | 0.00 |
| S69 | 4.41 | −1.96 2.30 −3.21 | 0.78 | 0.34 |
| O30 | 4.47 | 2.61 −2.63 2.50 | 0.38 | 0.00 |
| O5 | 4.96 | 1.50 −1.64 4.43 | 0.35 | 0.00 |
| O8 | 5.15 | 3.55 3.73 −0.30 | 0.31 | 0.00 |
| O56 | 5.17 | −1.37 1.97 −4.58 | 0.86 | 0.14 |
| O27 | 5.63 | −3.30 3.00 −3.43 | 0.99 | 0.18 |
| O25 | 5.85 | 2.69 4.36 2.83 | 0.38 | 0.00 |
| O40 | 5.96 | −4.17 0.20 −4.26 | 0.39 | 0.00 |
| O6 | 6.21 | 1.20 1.26 5.96 | 0.31 | 0.00 |

These pairs are much closer than any of their kind in the perfect crystal: Sn–Sn at 3.52 Å and Sn–Sn at 3.59 Å.

VASP's levels round the last filled one were these, in eV.

```
 spin component 1
 k-point     1 :       0.2300    0.3120    0.3330
  band No.  band energies     occupation
    273       0.9143      1.00000
    274       1.2790      1.00000
    275       1.4794      1.00000
    276       1.6143      1.00000
    277       2.6317      1.00000
    278       3.3914      1.00000
    279       3.9437      0.00000
    280       4.3624      0.00000
    281       4.6383      0.00000
    282       4.6997      0.00000
    283       4.7779      0.00000
    284       4.8829      0.00000
 spin component 2
 k-point     1 :       0.2300    0.3120    0.3330
  band No.  band energies     occupation
    272       0.8659      1.00000
    273       0.9151      1.00000
    274       1.3449      1.00000
    275       1.4821      1.00000
    276       1.6907      1.00000
    277       2.6321      1.00000
    278       3.9680      0.00000
    279       4.3626      0.00000
    280       4.6382      0.00000
    281       4.6986      0.00000
    282       4.7767      0.00000
    283       4.8829      0.00000
```

The mean potential at the atoms differs from the perfect cell's so that −0.315 eV is added to each, and the perfect cell's highest filled level, 1.586 eV, is taken away. The shares are from VASP's projections on the atoms.

| Spin | Band | Level (eV) | Filling | Atoms spanned | Largest shares |
|---|---|---|---|---|---|
| up | 277 | 0.73 | 1.00 | 4.5 | Sn76 40%, O3 20%, O25 10% |
| up | 278 | 1.49 | 1.00 | 3.3 | S69 43%, O27 26%, O56 23% |
| up | 279 | 2.04 | 0.00 | 3.2 | S62 46%, O28 23%, O55 22% |
| down | 277 | 0.73 | 1.00 | 4.5 | Sn76 40%, O3 20%, O25 10% |
| down | 278 | 2.07 | 0.00 | 3.1 | S62 47%, O28 24%, O55 22% |

But the nominal charges don't describe this state. The highest filled orbital is led by S69, where an electron's potential energy has changed by +1.2 eV, so that ion has been reduced.

VASP's potentials at the atoms were these, in eV.

```
       1 -76.6901       2 -76.5660       3 -75.1441       4 -75.9276       5 -76.0053
       6 -76.4813       7 -77.2609       8 -76.8374       9 -76.4559      10 -76.2509
      11 -77.2095      12 -76.4935      13 -76.6341      14 -75.9583      15 -76.8614
      16 -76.6775      17 -77.1362      18 -75.2586      19 -77.2767      20 -76.5331
      21 -77.0970      22 -77.1356      23 -76.8138      24 -76.7597      25 -75.5573
      26 -75.8297      27 -76.2474      28 -77.5087      29 -77.0438      30 -76.6001
      31 -76.4343      32 -77.0226      33 -76.0329      34 -76.9373      35 -77.2615
      36 -76.4858      37 -77.0686      38 -76.8470      39 -76.7886      40 -76.2254
      41 -76.8539      42 -77.1796      43 -77.2201      44 -76.8942      45 -77.4495
      46 -77.3426      47 -77.2937      48 -76.5379      49 -77.3279      50 -76.9581
      51 -76.7394      52 -77.1186      53 -76.1043      54 -75.8930      55 -77.4675
      56 -76.2616      57 -96.6726      58 -96.3930      59 -96.3271      60 -96.7897
      61 -96.9476      62 -95.2422      63 -96.7530      64 -97.0393      65 -96.3689
      66 -96.7103      67 -96.6384      68 -96.6981      69 -93.4240      70 -59.6648
      71 -60.0281      72 -60.3886      73 -60.0414      74-109.4015      75-110.0817
      76-108.6671      77-109.1613      78-110.5034      79-109.1806      80-109.5507
```

The point-charge model gives +1.757 eV for the images. Beyond 4.93 Å the 45 far atoms' potentials differ from the model's by −0.435 V, with a scatter of 0.281 V. So E_corr = 1.757 − (−3)(−0.435) = +0.452 eV.

E_defect − E_perfect = −771.4272 − (−766.4444) = −4.983 eV.

With the second sampling of k the same atoms gave this.

```
   1 F= -.77140833E+03 E0= -.77140833E+03  d E =-.244980E-40  mag=     1.0000
```

There the difference is −771.4083 − (−766.4153) = −4.993 eV. The error bar is √(0.010² + 0.843² + 0.152²), which is rounded to 0.86 eV.

Against the pure elements, with E_F = 0, E_f = −4.983 + (0.452) − (−24.338) + (−7.878) + (−3)(1.180) = 8.39 ± 0.86 eV. It becomes 8.39 − (−2.26) + (0.04) = 10.69 eV when fixed by the rival phases.

##### Its transition levels

Its lowest states cross where E_F = (5.62 − (0.63))/2 = 2.50 eV, from 0 to −2 and E_F = (8.39 − (5.62))/1 = 2.77 eV, from −2 to −3. This leaves out charge −4, for which no run reached a usable energy, and which could add a level or replace one.

#### The S vacancy, on site S7

##### Charge −2

VASP printed this energy after each step of the relaxation, in eV, and then these last iterations.

```
   1 F= -.74221624E+03 E0= -.74221156E+03  d E =-.934604E-02  mag=     2.0000
   1 F= -.74383693E+03 E0= -.74383624E+03  d E =-.743837E+03  mag=     2.0000
   2 F= -.74440585E+03 E0= -.74440582E+03  d E =-.744406E+03  mag=     2.0000
   3 F= -.74493741E+03 E0= -.74493236E+03  d E =-.744937E+03  mag=     2.0000
   4 F= -.74481576E+03 E0= -.74481056E+03  d E =-.744816E+03  mag=     2.0000
   5 F= -.74511955E+03 E0= -.74511404E+03  d E =-.745120E+03  mag=     2.0000
   6 F= -.74549474E+03 E0= -.74548936E+03  d E =-.745495E+03  mag=     2.0000
   7 F= -.74432820E+03 E0= -.74432400E+03  d E =-.744328E+03  mag=     2.0000
   8 F= -.74565647E+03 E0= -.74565192E+03  d E =-.745656E+03  mag=     2.0000
   9 F= -.74585695E+03 E0= -.74585546E+03  d E =-.745857E+03  mag=     2.0000
  10 F= -.74603279E+03 E0= -.74603279E+03  d E =-.746033E+03  mag=     2.0000
  11 F= -.74646051E+03 E0= -.74646051E+03  d E =-.746461E+03  mag=     2.0000
  12 F= -.74693850E+03 E0= -.74693850E+03  d E =-.746938E+03  mag=     2.0000
  13 F= -.74707907E+03 E0= -.74707907E+03  d E =-.747079E+03  mag=     2.0000
  14 F= -.74668847E+03 E0= -.74668847E+03  d E =-.746688E+03  mag=     2.0000
  15 F= -.74749830E+03 E0= -.74749830E+03  d E =-.747498E+03  mag=     2.0000
  16 F= -.74701762E+03 E0= -.74701762E+03  d E =-.747018E+03  mag=     2.0000
  17 F= -.74764706E+03 E0= -.74764706E+03  d E =-.747647E+03  mag=     2.0000
  18 F= -.74743737E+03 E0= -.74743737E+03  d E =-.747437E+03  mag=     2.0000
  19 F= -.74771828E+03 E0= -.74771828E+03  d E =-.747718E+03  mag=     2.0000
  20 F= -.74758423E+03 E0= -.74758423E+03  d E =-.747584E+03  mag=     2.0000
  21 F= -.74775420E+03 E0= -.74775420E+03  d E =-.747754E+03  mag=     2.0000
  22 F= -.74775656E+03 E0= -.74775656E+03  d E =-.747757E+03  mag=     2.0000
  23 F= -.74775084E+03 E0= -.74775084E+03  d E =-.747751E+03  mag=     2.0000
  24 F= -.74775851E+03 E0= -.74775851E+03  d E =-.747759E+03  mag=     2.0000
  25 F= -.74774509E+03 E0= -.74774509E+03  d E =-.747745E+03  mag=     2.0000
  26 F= -.74775122E+03 E0= -.74775122E+03  d E =-.747751E+03  mag=     2.0000
  27 F= -.74770151E+03 E0= -.74770151E+03  d E =-.747702E+03  mag=     2.0000
  28 F= -.74778664E+03 E0= -.74778664E+03  d E =-.747787E+03  mag=     2.0000
  29 F= -.74771693E+03 E0= -.74771693E+03  d E =-.747717E+03  mag=     2.0000
  30 F= -.74779740E+03 E0= -.74779740E+03  d E =-.747797E+03  mag=     2.0000
  31 F= -.74777439E+03 E0= -.74777439E+03  d E =-.747774E+03  mag=     2.0000
  32 F= -.74780923E+03 E0= -.74780923E+03  d E =-.747809E+03  mag=     2.0000
  33 F= -.74779296E+03 E0= -.74779296E+03  d E =-.747793E+03  mag=     2.0000
  34 F= -.74780188E+03 E0= -.74780188E+03  d E =-.747802E+03  mag=     2.0000
  35 F= -.74778970E+03 E0= -.74778970E+03  d E =-.747790E+03  mag=     2.0000
  36 F= -.74779169E+03 E0= -.74779169E+03  d E =-.747792E+03  mag=     2.0000
  37 F= -.74776526E+03 E0= -.74776526E+03  d E =-.747765E+03  mag=     2.0000
  38 F= -.74781311E+03 E0= -.74781311E+03  d E =-.747813E+03  mag=     2.0000
  39 F= -.74776658E+03 E0= -.74776658E+03  d E =-.747767E+03  mag=     2.0000
   1 F= -.74781404E+03 E0= -.74781404E+03  d E =-.262737E-40  mag=     2.0000

       N       E                     dE             d eps       ncg     rms          rms(c)
DAV:   1    -0.747814033542E+03   -0.74781E+03   -0.11174E-04   640   0.325E-02    0.261E-02
DAV:   2    -0.747814035627E+03   -0.20849E-05   -0.32431E-05   592   0.186E-02    0.162E-02
DAV:   3    -0.747814036701E+03   -0.10733E-05   -0.12515E-05   568   0.104E-02
   1 F= -.74781404E+03 E0= -.74781404E+03  d E =-.262737E-40  mag=     2.0000

  free  energy   TOTEN  =      -747.81403670 eV
  energy  without entropy=     -747.81403670  energy(sigma->0) =     -747.81403670
```

It has 4 holes more than the nominal charges would give. It started from the perfect crystal's positions, with the bonds round one or two ions bent to hold the extra charge, slightly shaken. In 41 steps F fell by 5.60 eV, E0 ended at −747.8140 eV, and the largest force ended at 0.591 eV/Å. The cell's moment is 2.00 μB. The relaxation and the second sampling of k took 180 min of wall time on 16 CPU cores.

Its atoms are O 1 to 56, S 57 to 69, Ti 70 to 73 and Sn 74 to 79. These are the relaxed atoms nearest to the defect, and any others that moved far or hold much spin, with the moments that VASP found in their spheres.

| Atom | From the defect (Å) | Offset x, y, z (Å) | Moved (Å) | Moment (μB) |
|---|---|---|---|---|
| O55 | 1.70 | −1.22 1.13 −0.33 | 0.53 | 0.89 |
| O28 | 2.22 | 0.82 0.05 −2.06 | 0.85 | 0.14 |
| Sn79 | 2.59 | −1.07 0.58 −2.29 | 1.11 | 0.37 |
| O12 | 2.86 | −1.61 −1.76 −1.57 | 0.23 | 0.03 |
| O8 | 3.02 | 1.27 1.58 2.24 | 0.14 | 0.00 |
| O49 | 3.39 | 0.38 −3.08 −1.35 | 0.18 | 0.00 |
| O3 | 3.61 | −2.36 −1.16 2.48 | 0.10 | 0.00 |
| O31 | 3.69 | 2.55 −1.18 2.40 | 0.02 | 0.00 |
| S61 | 3.72 | −1.03 −3.03 −1.89 | 0.12 | 0.00 |
| O46 | 3.79 | 2.18 −2.97 0.91 | 0.02 | 0.00 |
| O27 | 3.86 | 3.74 0.95 0.02 | 0.15 | 0.00 |
| Sn76 | 3.89 | 2.64 0.45 −2.83 | 0.81 | 0.03 |
| Sn75 | 3.94 | −0.65 0.53 3.85 | 0.05 | 0.00 |
| O19 | 3.95 | 1.61 3.51 0.84 | 0.11 | 0.00 |
| O56 | 4.05 | −3.97 0.08 −0.81 | 0.44 | 0.00 |

VASP's levels round the last filled one were these, in eV.

```
 spin component 1
 k-point     1 :       0.2300    0.3120    0.3330
  band No.  band energies     occupation
    266       0.7470      1.00000
    267       0.9767      1.00000
    268       1.2185      1.00000
    269       1.3547      1.00000
    270       1.5921      1.00000
    271       2.1363      1.00000
    272       3.3320      0.00000
    273       3.4681      0.00000
    274       3.7286      0.00000
    275       3.8497      0.00000
    276       3.8848      0.00000
    277       3.9630      0.00000
 spin component 2
 k-point     1 :       0.2300    0.3120    0.3330
  band No.  band energies     occupation
    264       0.8026      1.00000
    265       0.9856      1.00000
    266       1.2220      1.00000
    267       1.3241      1.00000
    268       1.3861      1.00000
    269       1.7711      1.00000
    270       3.3045      0.00000
    271       3.3345      0.00000
    272       3.4682      0.00000
    273       3.6243      0.00000
    274       3.7311      0.00000
    275       3.8512      0.00000
```

The mean potential at the atoms differs from the perfect cell's so that +0.173 eV is added to each, and the perfect cell's highest filled level, 1.586 eV, is taken away. The shares are from VASP's projections on the atoms.

| Spin | Band | Level (eV) | Filling | Atoms spanned | Largest shares |
|---|---|---|---|---|---|
| up | 270 | 0.18 | 1.00 | 5.7 | Sn76 31%, O28 25%, Sn79 9% |
| up | 271 | 0.72 | 1.00 | 5 | Sn79 38%, O28 16%, Sn76 14% |
| up | 272 | 1.92 | 0.00 | 2.4 | Ti71 46%, Ti73 44% |
| up | 273 | 2.05 | 0.00 | 2.7 | Ti73 44%, Ti71 42% |
| down | 269 | 0.36 | 1.00 | 4.4 | Sn76 40%, O28 23%, O55 7% |
| down | 270 | 1.89 | 0.00 | 3.2 | O55 49%, Sn79 24%, O28 5% |
| down | 271 | 1.92 | 0.00 | 2.7 | Ti71 44%, Ti73 42%, O55 3% |
| down | 272 | 2.05 | 0.00 | 2.7 | Ti73 44%, Ti71 42% |

VASP's potentials at the atoms were these, in eV.

```
       1 -76.9017       2 -77.1771       3 -77.1095       4 -77.9081       5 -76.2495
       6 -77.0383       7 -77.7804       8 -77.1411       9 -76.9228      10 -76.5800
      11 -77.8968      12 -77.0368      13 -77.0193      14 -78.0405      15 -77.4001
      16 -77.2378      17 -77.7742      18 -78.0557      19 -78.0540      20 -76.8085
      21 -77.7473      22 -77.9980      23 -77.2214      24 -77.1251      25 -76.3867
      26 -76.9054      27 -77.5711      28 -74.9167      29 -76.2376      30 -77.1595
      31 -76.9933      32 -77.9272      33 -76.1195      34 -76.0426      35 -77.7553
      36 -77.3296      37 -76.9314      38 -76.0002      39 -77.9574      40 -76.9131
      41 -77.0346      42 -78.0242      43 -76.9746      44 -77.0688      45 -77.2841
      46 -78.0525      47 -78.0713      48 -76.7063      49 -77.6587      50 -78.0874
      51 -77.2009      52 -77.0783      53 -76.3296      54 -76.9778      55 -75.7222
      56 -77.5312      57 -97.5132      58 -97.0748      59 -96.6428      60 -96.6727
      61 -97.2408      62 -97.5306      63 -97.4753      64 -96.3512      65 -96.7345
      66 -96.4331      67 -97.2117      68 -97.6297      69 -95.3159      70 -60.5708
      71 -61.3879      72 -60.5736      73 -61.3751      74-111.0866      75-109.2800
      76-108.9588      77-111.0211      78-109.2626      79-109.2765
```

The point-charge model gives +0.781 eV for the images. Beyond 4.93 Å the 42 far atoms' potentials differ from the model's by −0.017 V, with a scatter of 0.369 V. So E_corr = 0.781 − (−2)(−0.017) = +0.746 eV.

E_defect − E_perfect = −747.8140 − (−766.4444) = 18.630 eV.

With the second sampling of k the same atoms gave this.

```
   1 F= -.74779460E+03 E0= -.74779460E+03  d E =-.372150E-25  mag=     2.0000
```

There the difference is −747.7946 − (−766.4153) = 18.621 eV. The error bar is √(0.010² + 0.739² + 0.006²), which is rounded to 0.74 eV.

Against the pure elements, with E_F = 0, E_f = 18.630 + (0.746) + (−7.878) + (−2)(1.180) = 9.14 ± 0.74 eV. It becomes 9.14 + (0.04) = 9.18 eV when fixed by the rival phases.

##### Charge −3

VASP printed this energy after each step of the relaxation, in eV, and then these last iterations.

```
   1 F= -.73869939E+03 E0= -.73869329E+03  d E =-.121861E-01  mag=     2.5768
   1 F= -.74005404E+03 E0= -.74004772E+03  d E =-.740054E+03  mag=     2.0422
   2 F= -.74008346E+03 E0= -.74007880E+03  d E =-.740083E+03  mag=     1.4161
   3 F= -.74121765E+03 E0= -.74121716E+03  d E =-.741218E+03  mag=     1.0000
   4 F= -.74164197E+03 E0= -.74164196E+03  d E =-.741642E+03  mag=     1.0000
   5 F= -.74277955E+03 E0= -.74277914E+03  d E =-.742780E+03  mag=     1.0000
   6 F= -.74237491E+03 E0= -.74236911E+03  d E =-.742375E+03  mag=     0.8020
   7 F= -.74303375E+03 E0= -.74303224E+03  d E =-.743034E+03  mag=     1.0000
   8 F= -.74335451E+03 E0= -.74335096E+03  d E =-.743355E+03  mag=     1.0000
   9 F= -.74391368E+03 E0= -.74390882E+03  d E =-.743914E+03  mag=     1.0000
  10 F= -.74415818E+03 E0= -.74415512E+03  d E =-.744158E+03  mag=     0.9996
  11 F= -.74396341E+03 E0= -.74396077E+03  d E =-.743963E+03  mag=     0.7813
  12 F= -.74453811E+03 E0= -.74453501E+03  d E =-.744538E+03  mag=     0.7262
  13 F= -.74468412E+03 E0= -.74468254E+03  d E =-.744684E+03  mag=     0.8894
  14 F= -.74415587E+03 E0= -.74415578E+03  d E =-.744156E+03  mag=     1.0000
  15 F= -.74480749E+03 E0= -.74480713E+03  d E =-.744807E+03  mag=     1.0000
  16 F= -.74470155E+03 E0= -.74470155E+03  d E =-.744702E+03  mag=     1.0000
  17 F= -.74487081E+03 E0= -.74487074E+03  d E =-.744871E+03  mag=     1.0000
  18 F= -.74492316E+03 E0= -.74492316E+03  d E =-.744923E+03  mag=     1.0000
  19 F= -.74487080E+03 E0= -.74487080E+03  d E =-.744871E+03  mag=     1.0000
  20 F= -.74495641E+03 E0= -.74495641E+03  d E =-.744956E+03  mag=     1.0000
  21 F= -.74498754E+03 E0= -.74498754E+03  d E =-.744988E+03  mag=     1.0000
  22 F= -.74497579E+03 E0= -.74497579E+03  d E =-.744976E+03  mag=     1.0000
  23 F= -.74502509E+03 E0= -.74502509E+03  d E =-.745025E+03  mag=     1.0000
  24 F= -.74496278E+03 E0= -.74496278E+03  d E =-.744963E+03  mag=     1.0000
  25 F= -.74505293E+03 E0= -.74505293E+03  d E =-.745053E+03  mag=     1.0000
  26 F= -.74509279E+03 E0= -.74509279E+03  d E =-.745093E+03  mag=     1.0000
  27 F= -.74513999E+03 E0= -.74513999E+03  d E =-.745140E+03  mag=     1.0000
  28 F= -.74517226E+03 E0= -.74517226E+03  d E =-.745172E+03  mag=     1.0000
  29 F= -.74529702E+03 E0= -.74529702E+03  d E =-.745297E+03  mag=     1.0000
  30 F= -.74539044E+03 E0= -.74539044E+03  d E =-.745390E+03  mag=     1.0000
  31 F= -.74433946E+03 E0= -.74433946E+03  d E =-.744339E+03  mag=     1.0000
  32 F= -.74559884E+03 E0= -.74559884E+03  d E =-.745599E+03  mag=     1.0000
  33 F= -.74552228E+03 E0= -.74552228E+03  d E =-.745522E+03  mag=     1.0000
  34 F= -.74584877E+03 E0= -.74584877E+03  d E =-.745849E+03  mag=     1.0000
  35 F= -.74606858E+03 E0= -.74606858E+03  d E =-.746069E+03  mag=     1.0000
  36 F= -.74561440E+03 E0= -.74561440E+03  d E =-.745614E+03  mag=     1.0000
  37 F= -.74615751E+03 E0= -.74615751E+03  d E =-.746158E+03  mag=     1.0000
  38 F= -.74616845E+03 E0= -.74616845E+03  d E =-.746168E+03  mag=     1.0000
  39 F= -.74617400E+03 E0= -.74617400E+03  d E =-.746174E+03  mag=     1.0000
  40 F= -.74611467E+03 E0= -.74611467E+03  d E =-.746115E+03  mag=     1.0000
  41 F= -.74624009E+03 E0= -.74624009E+03  d E =-.746240E+03  mag=     1.0000
  42 F= -.74616401E+03 E0= -.74616401E+03  d E =-.746164E+03  mag=     1.0000
  43 F= -.74627691E+03 E0= -.74627691E+03  d E =-.746277E+03  mag=     1.0000
  44 F= -.74630892E+03 E0= -.74630892E+03  d E =-.746309E+03  mag=     1.0000
  45 F= -.74627059E+03 E0= -.74627059E+03  d E =-.746271E+03  mag=     1.0000
  46 F= -.74632316E+03 E0= -.74632316E+03  d E =-.746323E+03  mag=     1.0000
  47 F= -.74633946E+03 E0= -.74633946E+03  d E =-.746339E+03  mag=     1.0000
  48 F= -.74634819E+03 E0= -.74634819E+03  d E =-.746348E+03  mag=     1.0000
  49 F= -.74639686E+03 E0= -.74639686E+03  d E =-.746397E+03  mag=     1.0000
  50 F= -.74640435E+03 E0= -.74640435E+03  d E =-.746404E+03  mag=     1.0000
  51 F= -.74640944E+03 E0= -.74640944E+03  d E =-.746409E+03  mag=     1.0000
  52 F= -.74637393E+03 E0= -.74637393E+03  d E =-.746374E+03  mag=     1.0000
  53 F= -.74648968E+03 E0= -.74648968E+03  d E =-.746490E+03  mag=     1.0000
  54 F= -.74651855E+03 E0= -.74651855E+03  d E =-.746519E+03  mag=     1.0000
  55 F= -.74647269E+03 E0= -.74647269E+03  d E =-.746473E+03  mag=     1.0000
  56 F= -.74653627E+03 E0= -.74653627E+03  d E =-.746536E+03  mag=     1.0000
  57 F= -.74653844E+03 E0= -.74653844E+03  d E =-.746538E+03  mag=     1.0000
  58 F= -.74653019E+03 E0= -.74653019E+03  d E =-.746530E+03  mag=     1.0000
  59 F= -.74653747E+03 E0= -.74653747E+03  d E =-.746537E+03  mag=     1.0000
   1 F= -.74653833E+03 E0= -.74653833E+03  d E =-.300563E-39  mag=     1.0000

       N       E                     dE             d eps       ncg     rms          rms(c)
DAV:   1    -0.746538330393E+03   -0.74654E+03   -0.39566E-05   592   0.127E-02    0.130E-02
DAV:   2    -0.746538332077E+03   -0.16839E-05   -0.87520E-06   592   0.865E-03    0.763E-03
DAV:   3    -0.746538332246E+03   -0.16995E-06   -0.29348E-06   592   0.432E-03
   1 F= -.74653833E+03 E0= -.74653833E+03  d E =-.300563E-39  mag=     1.0000

  free  energy   TOTEN  =      -746.53833225 eV
  energy  without entropy=     -746.53833225  energy(sigma->0) =     -746.53833225
```

It has 3 holes more than the nominal charges would give. It started from the perfect crystal's positions, with the bonds round one or two ions bent to hold the extra charge, slightly shaken. In 61 steps F fell by 7.84 eV, E0 ended at −746.5383 eV, and the largest force ended at 0.280 eV/Å. The relaxation hadn't ended, with about 0.17 eV still to gain, so the energy is an upper bound. The cell's moment is 1.00 μB. The relaxation and the second sampling of k took 326 min of wall time on 16 CPU cores.

Its atoms are O 1 to 56, S 57 to 69, Ti 70 to 73 and Sn 74 to 79. These are the relaxed atoms nearest to the defect, and any others that moved far or hold much spin, with the moments that VASP found in their spheres.

| Atom | From the defect (Å) | Offset x, y, z (Å) | Moved (Å) | Moment (μB) |
|---|---|---|---|---|
| O28 | 1.85 | 0.52 0.17 −1.77 | 0.64 | 0.01 |
| O55 | 2.58 | −2.47 0.66 −0.34 | 1.49 | 0.14 |
| Sn79 | 2.89 | −1.39 0.34 −2.51 | 0.82 | 0.01 |
| O12 | 2.94 | −1.69 −1.90 −1.47 | 0.19 | 0.00 |
| O8 | 3.11 | 1.26 1.62 2.34 | 0.07 | 0.00 |
| O49 | 3.38 | 0.35 −3.13 −1.23 | 0.22 | 0.00 |
| O3 | 3.50 | −2.26 −1.16 2.40 | 0.07 | 0.00 |
| Sn76 | 3.52 | 2.29 0.31 −2.65 | 1.24 | 0.00 |
| O31 | 3.60 | 2.52 −1.14 2.31 | 0.12 | 0.00 |
| S61 | 3.76 | −1.04 −3.13 −1.80 | 0.04 | 0.00 |
| O46 | 3.89 | 2.21 −3.05 0.95 | 0.12 | 0.00 |
| O17 | 3.89 | 0.04 3.57 −1.54 | 0.23 | 0.00 |
| S69 | 3.93 | −3.90 0.18 −0.43 | 1.10 | 0.19 |
| O40 | 3.96 | 3.15 −1.92 −1.44 | 0.27 | 0.00 |
| O6 | 4.25 | −0.07 2.32 −3.56 | 0.32 | 0.00 |
| O56 | 4.57 | −4.20 −0.31 −1.78 | 0.71 | 0.17 |
| O27 | 5.02 | −4.89 1.13 0.10 | 1.15 | 0.17 |

VASP's levels round the last filled one were these, in eV.

```
 spin component 1
 k-point     1 :       0.2300    0.3120    0.3330
  band No.  band energies     occupation
    266       1.2427      1.00000
    267       1.3253      1.00000
    268       1.3354      1.00000
    269       1.6758      1.00000
    270       2.2044      1.00000
    271       2.7920      1.00000
    272       3.1860      0.00000
    273       3.3481      0.00000
    274       3.5773      0.00000
    275       3.7094      0.00000
    276       3.8119      0.00000
    277       3.9141      0.00000
 spin component 2
 k-point     1 :       0.2300    0.3120    0.3330
  band No.  band energies     occupation
    265       1.2116      1.00000
    266       1.2853      1.00000
    267       1.3313      1.00000
    268       1.4446      1.00000
    269       1.7287      1.00000
    270       2.3870      1.00000
    271       3.1870      0.00000
    272       3.3492      0.00000
    273       3.5777      0.00000
    274       3.7102      0.00000
    275       3.8119      0.00000
    276       3.9151      0.00000
```

The mean potential at the atoms differs from the perfect cell's so that +0.150 eV is added to each, and the perfect cell's highest filled level, 1.586 eV, is taken away. The shares are from VASP's projections on the atoms.

| Spin | Band | Level (eV) | Filling | Atoms spanned | Largest shares |
|---|---|---|---|---|---|
| up | 269 | 0.24 | 1.00 | 4.5 | O28 37%, Sn76 27%, O55 7% |
| up | 270 | 0.77 | 1.00 | 7 | Sn79 25%, O28 19%, Sn76 15% |
| up | 271 | 1.36 | 1.00 | 6.6 | Sn79 19%, O56 19%, O55 17% |
| up | 272 | 1.75 | 0.00 | 2 | Ti71 65%, Ti73 26% |
| up | 273 | 1.91 | 0.00 | 2.2 | Ti73 62%, Ti71 24% |
| down | 269 | 0.29 | 1.00 | 4.5 | O28 35%, Sn76 29%, O55 8% |
| down | 270 | 0.95 | 1.00 | 4.2 | Sn79 41%, O28 22%, Sn76 12% |
| down | 271 | 1.75 | 0.00 | 2 | Ti71 65%, Ti73 26% |
| down | 272 | 1.91 | 0.00 | 2.2 | Ti73 62%, Ti71 24% |

VASP's potentials at the atoms were these, in eV.

```
       1 -76.8146       2 -77.2824       3 -77.2101       4 -78.1145       5 -76.5462
       6 -76.5924       7 -77.8894       8 -77.3724       9 -76.9019      10 -76.2691
      11 -78.1246      12 -76.9748      13 -77.1059      14 -78.1806      15 -77.3637
      16 -77.3799      17 -77.7003      18 -78.1922      19 -78.1610      20 -76.7593
      21 -77.8290      22 -78.1535      23 -77.3136      24 -77.1503      25 -76.3995
      26 -77.0346      27 -75.6612      28 -74.4763      29 -76.0221      30 -77.3806
      31 -77.1367      32 -78.0465      33 -76.1095      34 -75.8651      35 -77.8015
      36 -77.3386      37 -76.9549      38 -76.1307      39 -78.1253      40 -76.8149
      41 -77.2531      42 -78.1827      43 -76.9630      44 -77.1014      45 -77.2654
      46 -78.0882      47 -78.1460      48 -76.7986      49 -77.7971      50 -78.2304
      51 -77.1796      52 -77.1780      53 -76.3633      54 -77.0713      55 -75.9026
      56 -75.5458      57 -97.6717      58 -96.8932      59 -96.7013      60 -96.5593
      61 -97.3027      62 -97.7356      63 -97.6029      64 -96.2084      65 -96.9813
      66 -96.5301      67 -97.2168      68 -97.7217      69 -94.4574      70 -60.6635
      71 -61.5394      72 -60.6071      73 -61.4792      74-111.2412      75-109.3714
      76-108.8346      77-111.1593      78-109.3025      79-108.4446
```

The point-charge model gives +1.757 eV for the images. Beyond 4.93 Å the 43 far atoms' potentials differ from the model's by −0.050 V, with a scatter of 0.494 V. So E_corr = 1.757 − (−3)(−0.050) = +1.607 eV.

E_defect − E_perfect = −746.5383 − (−766.4444) = 19.906 eV.

With the second sampling of k the same atoms gave this.

```
   1 F= -.74652170E+03 E0= -.74652170E+03  d E =-.303223E-25  mag=     1.0000
```

There the difference is −746.5217 − (−766.4153) = 19.894 eV. The error bar is √(0.012² + 1.482² + 0.167²), which is rounded to 1.49 eV.

Against the pure elements, with E_F = 0, E_f = 19.906 + (1.607) + (−7.878) + (−3)(1.180) = 10.09 ± 1.49 eV. It becomes 10.09 + (0.04) = 10.14 eV when fixed by the rival phases.

##### Charge −4

VASP printed this energy after each step of the relaxation, in eV, and then these last iterations.

```
   1 F= -.73513526E+03 E0= -.73512678E+03  d E =-.169713E-01  mag=     3.5505
   1 F= -.73633866E+03 E0= -.73632970E+03  d E =-.736339E+03  mag=     3.2296
   2 F= -.73706032E+03 E0= -.73705195E+03  d E =-.737060E+03  mag=     2.8608
   3 F= -.73788719E+03 E0= -.73788223E+03  d E =-.737887E+03  mag=     2.0999
   4 F= -.73844675E+03 E0= -.73844335E+03  d E =-.738447E+03  mag=     1.9373
   5 F= -.73926367E+03 E0= -.73925928E+03  d E =-.739264E+03  mag=     1.6872
   6 F= -.73971667E+03 E0= -.73970933E+03  d E =-.739717E+03  mag=     0.6734
   7 F= -.73877298E+03 E0= -.73876558E+03  d E =-.738773E+03  mag=     0.7964
   8 F= -.74033168E+03 E0= -.74032439E+03  d E =-.740332E+03  mag=     0.6772
   9 F= -.74058210E+03 E0= -.74057537E+03  d E =-.740582E+03  mag=     0.5275
  10 F= -.74029671E+03 E0= -.74028981E+03  d E =-.740297E+03  mag=     0.7915
  11 F= -.74071293E+03 E0= -.74070608E+03  d E =-.740713E+03  mag=     0.6660
  12 F= -.73985186E+03 E0= -.73984491E+03  d E =-.739852E+03  mag=     0.7545
  13 F= -.74075691E+03 E0= -.74074961E+03  d E =-.740757E+03  mag=     0.8024
  14 F= -.73963892E+03 E0= -.73963139E+03  d E =-.739639E+03  mag=     0.7336
  15 F= -.74072630E+03 E0= -.74071895E+03  d E =-.740726E+03  mag=     0.7544
  16 F= -.74108224E+03 E0= -.74107495E+03  d E =-.741082E+03  mag=     0.7458
  17 F= -.74092462E+03 E0= -.74091757E+03  d E =-.740925E+03  mag=     0.8524
  18 F= -.73951923E+03 E0= -.73951228E+03  d E =-.739519E+03  mag=     1.0666
  19 F= -.74069192E+03 E0= -.74068464E+03  d E =-.740692E+03  mag=     0.6954
  20 F= -.74103404E+03 E0= -.74102677E+03  d E =-.741034E+03  mag=     0.8156
  21 F= -.74112236E+03 E0= -.74111515E+03  d E =-.741122E+03  mag=     0.8787
  22 F= -.74075471E+03 E0= -.74074914E+03  d E =-.740755E+03  mag=     1.2410
  23 F= -.73825455E+03 E0= -.73824819E+03  d E =-.738255E+03  mag=     1.4300
  24 F= -.73350998E+03 E0= -.73350445E+03  d E =-.733510E+03  mag=     1.9999
  25 F= -.72956346E+03 E0= -.72955831E+03  d E =-.729563E+03  mag=     0.6308
  26 F= -.73339851E+03 E0= -.73339258E+03  d E =-.733399E+03  mag=     1.6883
  27 F= -.73422382E+03 E0= -.73422032E+03  d E =-.734224E+03  mag=     1.6786
  28 F= -.73575749E+03 E0= -.73575257E+03  d E =-.735757E+03  mag=     1.7519
   1 F= -.73580039E+03 E0= -.73579670E+03  d E =-.738439E-02  mag=     1.8551
   1 F= -.74117318E+03 E0= -.74116592E+03  d E =-.145364E-01  mag=     0.9661
   1 F= -.74118265E+03 E0= -.74117834E+03  d E =-.862085E-02  mag=    -0.4354
   1 F= -.73930270E+03 E0= -.73930270E+03  d E =-.739303E+03  mag=     0.0000
   2 F= -.74143423E+03 E0= -.74143273E+03  d E =-.741434E+03  mag=    -0.1031
   3 F= -.74152566E+03 E0= -.74152566E+03  d E =-.741526E+03  mag=    -0.0000
   4 F= -.74117905E+03 E0= -.74117905E+03  d E =-.741179E+03  mag=     0.0000
   5 F= -.74168799E+03 E0= -.74168799E+03  d E =-.741688E+03  mag=    -0.0000
   6 F= -.74188174E+03 E0= -.74188173E+03  d E =-.741882E+03  mag=    -0.0000
   7 F= -.74196906E+03 E0= -.74196906E+03  d E =-.741969E+03  mag=     0.0000
   8 F= -.74227628E+03 E0= -.74227628E+03  d E =-.742276E+03  mag=     0.0000
   9 F= -.74192609E+03 E0= -.74192608E+03  d E =-.741926E+03  mag=    -0.0000
  10 F= -.74241335E+03 E0= -.74241334E+03  d E =-.742413E+03  mag=    -0.0000
  11 F= -.74228331E+03 E0= -.74228331E+03  d E =-.742283E+03  mag=    -0.0000
  12 F= -.74263634E+03 E0= -.74263633E+03  d E =-.742636E+03  mag=    -0.0000
  13 F= -.74279879E+03 E0= -.74279879E+03  d E =-.742799E+03  mag=    -0.0000
  14 F= -.74202022E+03 E0= -.74202022E+03  d E =-.742020E+03  mag=    -0.0000
  15 F= -.74289776E+03 E0= -.74289776E+03  d E =-.742898E+03  mag=    -0.0000
  16 F= -.74276532E+03 E0= -.74276532E+03  d E =-.742765E+03  mag=     0.0000
  17 F= -.74299247E+03 E0= -.74299247E+03  d E =-.742992E+03  mag=     0.0000
  18 F= -.74295745E+03 E0= -.74295745E+03  d E =-.742957E+03  mag=    -0.0000
  19 F= -.74304962E+03 E0= -.74304962E+03  d E =-.743050E+03  mag=     0.0000
  20 F= -.74308424E+03 E0= -.74308424E+03  d E =-.743084E+03  mag=    -0.0000
  21 F= -.74304192E+03 E0= -.74304192E+03  d E =-.743042E+03  mag=     0.0000
  22 F= -.74315137E+03 E0= -.74315137E+03  d E =-.743151E+03  mag=     0.0000
  23 F= -.74320257E+03 E0= -.74320257E+03  d E =-.743203E+03  mag=     0.0000
  24 F= -.74311301E+03 E0= -.74311301E+03  d E =-.743113E+03  mag=     0.0000
  25 F= -.74324313E+03 E0= -.74324313E+03  d E =-.743243E+03  mag=     0.0000
  26 F= -.74322783E+03 E0= -.74322783E+03  d E =-.743228E+03  mag=    -0.0000
  27 F= -.74322820E+03 E0= -.74322820E+03  d E =-.743228E+03  mag=     0.0000
  28 F= -.74315950E+03 E0= -.74315950E+03  d E =-.743160E+03  mag=     0.0000
  29 F= -.74327331E+03 E0= -.74327331E+03  d E =-.743273E+03  mag=     0.0000
  30 F= -.74322745E+03 E0= -.74322745E+03  d E =-.743227E+03  mag=    -0.0000
  31 F= -.74329197E+03 E0= -.74329197E+03  d E =-.743292E+03  mag=     0.0000
  32 F= -.74327067E+03 E0= -.74327067E+03  d E =-.743271E+03  mag=    -0.0000
  33 F= -.74329412E+03 E0= -.74329412E+03  d E =-.743294E+03  mag=    -0.0000
  34 F= -.74328137E+03 E0= -.74328137E+03  d E =-.743281E+03  mag=    -0.0000
  35 F= -.74328514E+03 E0= -.74328514E+03  d E =-.743285E+03  mag=    -0.0000
  36 F= -.74323770E+03 E0= -.74323770E+03  d E =-.743238E+03  mag=    -0.0000
  37 F= -.74329994E+03 E0= -.74329994E+03  d E =-.743300E+03  mag=    -0.0000
  38 F= -.74321535E+03 E0= -.74321535E+03  d E =-.743215E+03  mag=     0.0000
  39 F= -.74330081E+03 E0= -.74330081E+03  d E =-.743301E+03  mag=     0.0000
  40 F= -.74327178E+03 E0= -.74327178E+03  d E =-.743272E+03  mag=    -0.0000
  41 F= -.74329529E+03 E0= -.74329529E+03  d E =-.743295E+03  mag=     0.0000
  42 F= -.74325642E+03 E0= -.74325642E+03  d E =-.743256E+03  mag=    -0.0000
  43 F= -.74330458E+03 E0= -.74330458E+03  d E =-.743305E+03  mag=     0.0000
  44 F= -.74329079E+03 E0= -.74329079E+03  d E =-.743291E+03  mag=     0.0000
   1 F= -.74329260E+03 E0= -.74329260E+03  d E =-.251266E-06  mag=     0.0000

       N       E                     dE             d eps       ncg     rms          rms(c)
DAV:   1    -0.743292586318E+03   -0.74329E+03   -0.11833E-04   616   0.105E-01    0.256E-02
DAV:   2    -0.743292598251E+03   -0.11932E-04   -0.12102E-04   592   0.277E-02    0.212E-02
DAV:   3    -0.743292601404E+03   -0.31534E-05   -0.31384E-05   592   0.157E-02
   1 F= -.74329260E+03 E0= -.74329260E+03  d E =-.251266E-06  mag=     0.0000

  free  energy   TOTEN  =      -743.29260140 eV
  energy  without entropy=     -743.29260115  energy(sigma->0) =     -743.29260128
```

It has 2 holes more than the nominal charges would give. It started from the perfect crystal's positions, with the bonds round one or two ions bent to hold the extra charge, slightly shaken. In 77 steps F fell by 8.16 eV, E0 ended at −743.2926 eV, and the largest force ended at 0.361 eV/Å. The cell's moment is 0.00 μB. The last 46 of those steps, a run of their own, and the second sampling of k took 253 min of wall time on 16 CPU cores.

Its atoms are O 1 to 56, S 57 to 69, Ti 70 to 73 and Sn 74 to 79. These are the relaxed atoms nearest to the defect, and any others that moved far or hold much spin, with the moments that VASP found in their spheres.

| Atom | From the defect (Å) | Offset x, y, z (Å) | Moved (Å) | Moment (μB) |
|---|---|---|---|---|
| O28 | 1.98 | 0.68 0.16 −1.85 | 0.67 | 0.00 |
| O55 | 2.60 | −2.48 0.69 −0.39 | 1.50 | 0.14 |
| Sn79 | 2.86 | −1.24 0.34 −2.55 | 0.83 | 0.01 |
| O12 | 2.87 | −1.62 −1.88 −1.44 | 0.11 | 0.00 |
| O8 | 3.12 | 1.26 1.59 2.37 | 0.04 | 0.00 |
| O31 | 3.42 | 2.39 −1.05 2.21 | 0.29 | 0.00 |
| O49 | 3.45 | 0.39 −3.18 −1.29 | 0.13 | 0.00 |
| O3 | 3.46 | −2.25 −1.12 2.38 | 0.11 | 0.00 |
| Sn76 | 3.63 | 2.52 0.38 −2.58 | 1.07 | 0.00 |
| S61 | 3.75 | −1.02 −3.13 −1.80 | 0.03 | 0.00 |
| O17 | 3.89 | 0.07 3.58 −1.52 | 0.20 | 0.00 |
| S69 | 3.90 | −3.86 0.11 −0.52 | 1.17 | 0.20 |
| O46 | 3.90 | 2.23 −3.06 0.96 | 0.13 | 0.00 |
| O19 | 3.93 | 1.59 3.47 0.93 | 0.04 | 0.00 |
| O56 | 4.54 | −4.12 −0.35 −1.89 | 0.82 | 0.17 |
| O27 | 5.02 | 4.92 0.96 0.03 | 1.09 | 0.17 |
| Ti73 | 5.37 | −0.15 −4.49 2.94 | 0.02 | −0.36 |
| Ti71 | 5.90 | −0.97 5.01 2.97 | 0.09 | −0.62 |

VASP's levels round the last filled one were these, in eV.

```
 spin component 1
 k-point     1 :       0.2300    0.3120    0.3330
  band No.  band energies     occupation
    266       1.1140      1.00000
    267       1.2341      1.00000
    268       1.2856      1.00000
    269       1.5030      1.00000
    270       2.1443      1.00000
    271       2.6746      1.00000
    272       4.0143      0.00000
    273       4.1376      0.00000
    274       4.3124      0.00000
    275       4.5241      0.00000
    276       4.5532      0.00000
    277       4.6112      0.00000
 spin component 2
 k-point     1 :       0.2300    0.3120    0.3330
  band No.  band energies     occupation
    266       1.1458      1.00000
    267       1.2853      1.00000
    268       1.3462      1.00000
    269       1.5607      1.00000
    270       2.2947      1.00000
    271       3.3548      1.00000
    272       3.4857      0.00000
    273       4.0103      0.00000
    274       4.0900      0.00000
    275       4.1444      0.00000
    276       4.3565      0.00000
    277       4.4063      0.00000
```

The mean potential at the atoms differs from the perfect cell's so that +0.051 eV is added to each, and the perfect cell's highest filled level, 1.586 eV, is taken away. The shares are from VASP's projections on the atoms.

| Spin | Band | Level (eV) | Filling | Atoms spanned | Largest shares |
|---|---|---|---|---|---|
| up | 270 | 0.61 | 1.00 | 7 | Sn79 25%, O28 19%, Sn76 17% |
| up | 271 | 1.14 | 1.00 | 6.8 | O56 19%, O55 18%, Sn79 17% |
| up | 272 | 2.48 | 0.00 | 1.3 | Ti70 87%, O24 3% |
| down | 270 | 0.76 | 1.00 | 4.6 | Sn79 38%, O28 22%, Sn76 16% |
| down | 271 | 1.82 | 1.00 | 2.2 | Ti71 59%, Ti73 33% |
| down | 272 | 1.95 | 0.00 | 2.4 | Ti73 56%, Ti71 31% |

But the nominal charges don't describe this state. The highest filled orbital is led by Ti71, where an electron's potential energy has changed by +1.2 eV, so that ion has been reduced.

VASP's potentials at the atoms were these, in eV.

```
       1 -76.8874       2 -77.0777       3 -76.9515       4 -77.6095       5 -76.5972
       6 -76.7265       7 -77.9417       8 -77.2056       9 -77.0585      10 -76.4322
      11 -77.7403      12 -77.0526      13 -77.1003      14 -77.7515      15 -77.5054
      16 -77.3774      17 -77.7936      18 -77.8971      19 -77.9373      20 -76.8118
      21 -77.7046      22 -77.6794      23 -77.3625      24 -77.2875      25 -76.4967
      26 -76.3821      27 -75.7901      28 -74.5965      29 -76.0867      30 -77.2524
      31 -76.8471      32 -77.7022      33 -76.1525      34 -75.9815      35 -77.7705
      36 -77.2248      37 -76.9627      38 -76.1993      39 -77.6694      40 -76.8427
      41 -77.2360      42 -77.5968      43 -76.9975      44 -77.1010      45 -77.2976
      46 -77.7964      47 -77.8988      48 -76.8789      49 -77.8187      50 -77.8143
      51 -77.2123      52 -77.2098      53 -76.3417      54 -76.7100      55 -75.9778
      56 -75.6079      57 -97.3271      58 -97.0229      59 -96.6931      60 -96.7065
      61 -97.3775      62 -97.4573      63 -97.2558      64 -96.3059      65 -96.9861
      66 -96.5987      67 -97.2209      68 -97.4579      69 -94.5627      70 -60.7306
      71 -59.7771      72 -60.6161      73 -60.4556      74-111.0939      75-109.4447
      76-108.9543      77-111.0337      78-109.5159      79-108.6418
```

The point-charge model gives +3.124 eV for the images. Beyond 4.93 Å the 43 far atoms' potentials differ from the model's by −0.238 V, with a scatter of 0.441 V. So E_corr = 3.124 − (−4)(−0.238) = +2.173 eV.

E_defect − E_perfect = −743.2926 − (−766.4444) = 23.152 eV.

With the second sampling of k the same atoms gave this.

```
   1 F= -.74328708E+03 E0= -.74328708E+03  d E =-.487788E-08  mag=     0.0000
```

There the difference is −743.2871 − (−766.4153) = 23.128 eV. The error bar is √(0.024² + 1.765² + 0.018²), which is rounded to 1.77 eV.

Against the pure elements, with E_F = 0, E_f = 23.152 + (2.173) + (−7.878) + (−4)(1.180) = 12.73 ± 1.77 eV. It becomes 12.73 + (0.04) = 12.77 eV when fixed by the rival phases.

##### Charge −5

VASP printed this energy after each step of the relaxation, in eV, and then these last iterations.

```
   1 F= -.73073811E+03 E0= -.73073064E+03  d E =-.149398E-01  mag=     3.4619
   1 F= -.73246616E+03 E0= -.73245896E+03  d E =-.732466E+03  mag=     3.1418
   2 F= -.73349262E+03 E0= -.73348568E+03  d E =-.733493E+03  mag=     2.6361
   3 F= -.73448976E+03 E0= -.73448338E+03  d E =-.734490E+03  mag=     2.1302
   4 F= -.73442811E+03 E0= -.73442182E+03  d E =-.734428E+03  mag=     1.9603
   5 F= -.73427504E+03 E0= -.73427207E+03  d E =-.734275E+03  mag=     1.2388
   6 F= -.73522211E+03 E0= -.73521978E+03  d E =-.735222E+03  mag=     1.1837
   7 F= -.73579491E+03 E0= -.73579491E+03  d E =-.735795E+03  mag=     1.0000
   8 F= -.73624373E+03 E0= -.73624372E+03  d E =-.736244E+03  mag=     1.0000
   9 F= -.73574464E+03 E0= -.73574431E+03  d E =-.735745E+03  mag=     1.0174
  10 F= -.73659348E+03 E0= -.73659347E+03  d E =-.736593E+03  mag=     1.0000
  11 F= -.73679768E+03 E0= -.73679765E+03  d E =-.736798E+03  mag=     1.0000
  12 F= -.73644830E+03 E0= -.73644827E+03  d E =-.736448E+03  mag=     1.0000
  13 F= -.73711730E+03 E0= -.73711688E+03  d E =-.737117E+03  mag=     1.0000
  14 F= -.73674866E+03 E0= -.73674711E+03  d E =-.736749E+03  mag=     0.8922
  15 F= -.73753148E+03 E0= -.73753132E+03  d E =-.737531E+03  mag=     1.0000
  16 F= -.73710828E+03 E0= -.73710809E+03  d E =-.737108E+03  mag=     0.9954
  17 F= -.73773420E+03 E0= -.73773413E+03  d E =-.737734E+03  mag=     1.0000
  18 F= -.73781752E+03 E0= -.73781751E+03  d E =-.737818E+03  mag=     1.0000
  19 F= -.73773987E+03 E0= -.73773977E+03  d E =-.737740E+03  mag=     0.9964
  20 F= -.73790915E+03 E0= -.73790914E+03  d E =-.737909E+03  mag=     1.0000
  21 F= -.73799674E+03 E0= -.73799674E+03  d E =-.737997E+03  mag=     1.0000
  22 F= -.73801482E+03 E0= -.73801482E+03  d E =-.738015E+03  mag=     1.0000
  23 F= -.73805190E+03 E0= -.73805190E+03  d E =-.738052E+03  mag=     1.0000
  24 F= -.73792742E+03 E0= -.73792742E+03  d E =-.737927E+03  mag=     1.0000
  25 F= -.73816175E+03 E0= -.73816175E+03  d E =-.738162E+03  mag=     1.0000
  26 F= -.73829331E+03 E0= -.73829331E+03  d E =-.738293E+03  mag=     1.0000
  27 F= -.73847891E+03 E0= -.73847891E+03  d E =-.738479E+03  mag=     1.0000
  28 F= -.73871391E+03 E0= -.73871278E+03  d E =-.738714E+03  mag=     0.9993
  29 F= -.73739309E+03 E0= -.73739193E+03  d E =-.737393E+03  mag=     1.0000
  30 F= -.73879319E+03 E0= -.73879153E+03  d E =-.738793E+03  mag=     0.9886
  31 F= -.73861228E+03 E0= -.73861082E+03  d E =-.738612E+03  mag=     0.9084
  32 F= -.73876858E+03 E0= -.73876619E+03  d E =-.738769E+03  mag=     0.8919
  33 F= -.73897627E+03 E0= -.73897460E+03  d E =-.738976E+03  mag=     0.9718
  34 F= -.73902016E+03 E0= -.73902016E+03  d E =-.739020E+03  mag=     1.0000
  35 F= -.73893023E+03 E0= -.73893023E+03  d E =-.738930E+03  mag=     1.0000
  36 F= -.73912013E+03 E0= -.73911998E+03  d E =-.739120E+03  mag=     0.9994
  37 F= -.73922991E+03 E0= -.73922949E+03  d E =-.739230E+03  mag=     1.0000
  38 F= -.73914005E+03 E0= -.73913935E+03  d E =-.739140E+03  mag=     1.0000
  39 F= -.73928691E+03 E0= -.73928618E+03  d E =-.739287E+03  mag=     1.0000
  40 F= -.73931690E+03 E0= -.73931593E+03  d E =-.739317E+03  mag=     1.0000
  41 F= -.73898363E+03 E0= -.73898244E+03  d E =-.738984E+03  mag=     1.0000
  42 F= -.73939413E+03 E0= -.73939402E+03  d E =-.739394E+03  mag=     1.0000
   1 F= -.73939555E+03 E0= -.73939547E+03  d E =-.163226E-03  mag=     1.0000
   1 F= -.73939545E+03 E0= -.73939474E+03  d E =-.141787E-02  mag=    -2.9862
   1 F= -.73860416E+03 E0= -.73860416E+03  d E =-.738604E+03  mag=    -3.0008
   2 F= -.73956451E+03 E0= -.73956451E+03  d E =-.739565E+03  mag=    -2.9853
   3 F= -.73938045E+03 E0= -.73937814E+03  d E =-.739380E+03  mag=    -2.9605
   4 F= -.73962583E+03 E0= -.73962583E+03  d E =-.739626E+03  mag=    -2.9938
   5 F= -.73966744E+03 E0= -.73966268E+03  d E =-.739667E+03  mag=    -2.9811
   1 F= -.73958429E+03 E0= -.73958429E+03  d E =-.107510E-11  mag=    -2.9806
   1 F= -.73969638E+03 E0= -.73969625E+03  d E =-.243387E-03  mag=    -3.0001
   1 F= -.73968685E+03 E0= -.73968678E+03  d E =-.155951E-03  mag=    -2.9994
   1 F= -.73969993E+03 E0= -.73969993E+03  d E =-.631931E-13  mag=    -2.9996
   1 F= -.73966075E+03 E0= -.73966075E+03  d E =-.149296E-13  mag=    -2.9980
   1 F= -.73971713E+03 E0= -.73971711E+03  d E =-.392891E-04  mag=    -2.9998
   1 F= -.73969479E+03 E0= -.73969479E+03  d E =-.752036E-07  mag=    -3.0000
   1 F= -.73972297E+03 E0= -.73972296E+03  d E =-.334114E-05  mag=    -2.9995
   1 F= -.73972386E+03 E0= -.73972386E+03  d E =-.184465E-09  mag=    -3.0000
   1 F= -.73971996E+03 E0= -.73971995E+03  d E =-.189776E-04  mag=    -2.9993
   1 F= -.73972076E+03 E0= -.73972076E+03  d E =-.232200E-08  mag=    -2.9995
   1 F= -.73971172E+03 E0= -.73971172E+03  d E =-.410895E-07  mag=    -3.0000
   1 F= -.73971802E+03 E0= -.73971802E+03  d E =-.387800E-07  mag=    -3.0000
   1 F= -.73969361E+03 E0= -.73969361E+03  d E =-.232034E-06  mag=    -3.0001
   1 F= -.73972452E+03 E0= -.73972452E+03  d E =-.105310E-05  mag=    -3.0008

       N       E                     dE             d eps       ncg     rms          rms(c)
...
DAV:   4    -0.739750758968E+03    0.13447E-01   -0.71062E-01  1536   0.238E+00    0.164E+00
DAV:   5    -0.739728166841E+03    0.22592E-01   -0.14272E-01  1536   0.118E+00    0.855E-01
DAV:   6    -0.739725112103E+03    0.30547E-02   -0.32510E-02  1608   0.541E-01    0.455E-01
DAV:   7    -0.739724695401E+03    0.41670E-03   -0.69674E-03  1584   0.293E-01    0.238E-01
DAV:   8    -0.739724563959E+03    0.13144E-03   -0.21605E-03  1432   0.163E-01    0.125E-01
DAV:   9    -0.739724516029E+03    0.47930E-04   -0.83089E-04  1056   0.100E-01
   1 F= -.73972452E+03 E0= -.73972452E+03  d E =-.105310E-05  mag=    -3.0008

  free  energy   TOTEN  =      -739.72451603 eV
  energy  without entropy=     -739.72451498  energy(sigma->0) =     -739.72451550
```

It has 1 hole more than the nominal charges would give. It started from the perfect crystal's positions, with the bonds round one or two ions bent to hold the extra charge, slightly shaken. In 65 steps F fell by 8.99 eV, E0 ended at −739.7245 eV, and the largest force ended at 0.249 eV/Å. The cell's moment is −3.00 μB. The last 21 of those steps, a run of their own, and the second sampling of k took 84 min of wall time on 16 CPU cores.

Its atoms are O 1 to 56, S 57 to 69, Ti 70 to 73 and Sn 74 to 79. These are the relaxed atoms nearest to the defect, and any others that moved far or hold much spin, with the moments that VASP found in their spheres.

| Atom | From the defect (Å) | Offset x, y, z (Å) | Moved (Å) | Moment (μB) |
|---|---|---|---|---|
| O28 | 2.00 | 0.73 0.13 −1.86 | 0.67 | 0.00 |
| O55 | 2.63 | −2.52 0.67 −0.36 | 1.53 | −0.14 |
| O12 | 2.84 | −1.57 −1.88 −1.44 | 0.09 | 0.00 |
| Sn79 | 2.84 | −1.19 0.32 −2.56 | 0.84 | −0.01 |
| O8 | 3.13 | 1.19 1.61 2.40 | 0.12 | 0.00 |
| O31 | 3.37 | 2.42 −1.01 2.12 | 0.37 | 0.00 |
| O3 | 3.44 | −2.36 −1.04 2.27 | 0.18 | 0.00 |
| O49 | 3.51 | 0.40 −3.22 −1.32 | 0.08 | 0.00 |
| Sn76 | 3.65 | 2.58 0.38 −2.55 | 1.04 | 0.00 |
| S61 | 3.76 | −1.01 −3.14 −1.81 | 0.04 | 0.00 |
| O17 | 3.89 | 0.10 3.57 −1.53 | 0.18 | 0.00 |
| Sn75 | 3.89 | −0.59 0.55 3.80 | 0.05 | 0.00 |
| O19 | 3.89 | 1.60 3.43 0.92 | 0.03 | 0.00 |
| S69 | 3.91 | −3.87 0.08 −0.53 | 1.16 | −0.20 |
| O56 | 4.53 | −4.09 −0.37 −1.91 | 0.85 | −0.16 |
| O27 | 4.97 | 4.89 0.89 0.03 | 1.06 | −0.16 |
| Ti73 | 5.34 | −0.19 −4.45 2.94 | 0.09 | −0.91 |
| O42 | 5.41 | 3.12 −3.07 3.18 | 0.37 | −0.01 |
| O4 | 5.63 | −4.11 −2.59 2.85 | 0.31 | 0.00 |
| Ti71 | 5.93 | −1.01 5.04 2.96 | 0.14 | −0.91 |

VASP's levels round the last filled one were these, in eV.

```
 spin component 1
 k-point     1 :       0.2300    0.3120    0.3330
  band No.  band energies     occupation
    265       0.9516      1.00000
    266       1.1548      1.00000
    267       1.2296      1.00000
    268       1.3355      1.00000
    269       1.3981      1.00000
    270       2.1194      1.00000
    271       3.9198      0.00000
    272       4.0075      0.00000
    273       4.4750      0.00000
    274       4.5110      0.00000
    275       4.5877      0.00000
    276       4.6717      0.00000
 spin component 2
 k-point     1 :       0.2300    0.3120    0.3330
  band No.  band energies     occupation
    268       1.3206      1.00000
    269       1.3405      1.00000
    270       2.0074      1.00000
    271       2.5871      1.00000
    272       3.6515      1.00000
    273       3.7949      0.99999
    274       3.9183      0.00000
    275       4.0065      0.00000
    276       4.4732      0.00000
    277       4.5097      0.00000
    278       4.6642      0.00000
    279       4.7353      0.00000
```

The mean potential at the atoms differs from the perfect cell's so that −0.035 eV is added to each, and the perfect cell's highest filled level, 1.586 eV, is taken away. The shares are from VASP's projections on the atoms.

| Spin | Band | Level (eV) | Filling | Atoms spanned | Largest shares |
|---|---|---|---|---|---|
| up | 270 | 0.50 | 1.00 | 4.8 | Sn79 37%, O28 21%, Sn76 16% |
| up | 271 | 2.30 | 0.00 | 1.3 | Ti70 87%, O24 3% |
| down | 270 | 0.39 | 1.00 | 6.4 | Sn79 28%, O28 20%, Sn76 17% |
| down | 271 | 0.97 | 1.00 | 6.3 | O56 21%, O55 19%, S69 18% |
| down | 272 | 2.03 | 1.00 | 1.2 | Ti71 90% |
| down | 273 | 2.17 | 1.00 | 1.2 | Ti73 90% |
| down | 274 | 2.30 | 0.00 | 1.3 | Ti70 86%, O24 3%, Ti72 3% |

But the nominal charges don't describe this state. The highest filled orbital is led by Ti73, where an electron's potential energy has changed by +2.3 eV, so that ion has been reduced.

VASP's potentials at the atoms were these, in eV.

```
       1 -77.0306       2 -77.1407       3 -76.6164       4 -77.2327       5 -76.7596
       6 -76.9394       7 -77.8727       8 -77.0438       9 -77.0428      10 -76.4875
      11 -77.3569      12 -77.0475      13 -77.2355      14 -77.2248      15 -77.5544
      16 -77.5294      17 -77.7917      18 -77.6526      19 -77.7338      20 -76.7858
      21 -77.7227      22 -77.3737      23 -77.3749      24 -77.3257      25 -76.5910
      26 -76.0380      27 -75.8890      28 -74.7861      29 -76.1812      30 -77.3135
      31 -76.4314      32 -77.1132      33 -76.2981      34 -76.0670      35 -77.7916
      36 -77.0354      37 -77.0464      38 -76.3070      39 -77.3306      40 -76.9457
      41 -77.4163      42 -77.0905      43 -77.1120      44 -77.2384      45 -77.3005
      46 -77.5059      47 -77.6476      48 -76.8512      49 -77.7368      50 -77.3447
      51 -77.2857      52 -77.3403      53 -76.4784      54 -75.9781      55 -76.0113
      56 -75.7373      57 -96.9817      58 -97.1537      59 -96.8334      60 -96.7349
      61 -97.3735      62 -97.2180      63 -96.8446      64 -96.4104      65 -97.1441
      66 -96.6846      67 -97.3022      68 -97.1804      69 -94.6551      70 -60.8197
      71 -58.7337      72 -60.7310      73 -58.5966      74-110.9814      75-109.5241
      76-109.1741      77-110.8264      78-109.5157      79-108.8595
```

Ti73, 5.3 Å away, lies 2.4 V from the far atoms' median, and its moment has gone from 0.00 to −0.91 μB, so it holds a carrier. So the alignment leaves out O11, O30, O50 and Ti73. Ti71, 5.9 Å away, lies 2.3 V from the far atoms' median, and its moment has gone from 0.00 to −0.91 μB, so it holds a carrier. So the alignment leaves out O2, O4, O22, O26, Ti71 and O42.

The point-charge model gives +4.882 eV for the images. Beyond 4.93 Å the 33 remaining far atoms' potentials differ from the model's by −0.231 V, with a scatter of 0.425 V. So E_corr = 4.882 − (−5)(−0.231) = +3.727 eV.

E_defect − E_perfect = −739.7245 − (−766.4444) = 26.720 eV.

With the second sampling of k the same atoms gave this.

```
   1 F= -.73970649E+03 E0= -.73970649E+03  d E =-.181010E-08  mag=    -2.9997
```

There the difference is −739.7065 − (−766.4153) = 26.709 eV. The error bar is √(0.011² + 2.127² + 0.006²), which is rounded to 2.13 eV.

Against the pure elements, with E_F = 0, E_f = 26.720 + (3.727) + (−7.878) + (−5)(1.180) = 16.67 ± 2.13 eV. It becomes 16.67 + (0.04) = 16.71 eV when fixed by the rival phases.

##### Its transition levels

Its lowest states cross where E_F = (10.09 − (9.14))/1 = 0.96 eV, from −2 to −3 and E_F = (12.73 − (10.09))/1 = 2.63 eV, from −3 to −4. This leaves out charge −6, for which no run reached a usable energy, and which could add a level or replace one.

#### The S interstitial, from void 1

##### Charge +6

VASP printed this energy after each step of the relaxation, in eV, and then these last iterations.

```
   1 F= -.78017699E+03 E0= -.78017180E+03  d E =-.103863E-01
   1 F= -.78201301E+03 E0= -.78200932E+03  d E =-.782013E+03
   2 F= -.78299659E+03 E0= -.78299580E+03  d E =-.782997E+03
   3 F= -.78305666E+03 E0= -.78305635E+03  d E =-.783057E+03
   4 F= -.78260999E+03 E0= -.78260963E+03  d E =-.782610E+03
   5 F= -.78390299E+03 E0= -.78390299E+03  d E =-.783903E+03
   6 F= -.78567832E+03 E0= -.78567832E+03  d E =-.785678E+03
   7 F= -.78355896E+03 E0= -.78355894E+03  d E =-.783559E+03
   8 F= -.78415628E+03 E0= -.78415581E+03  d E =-.784156E+03
   1 F= -.78412332E+03 E0= -.78412330E+03  d E =-.360967E-04
   1 F= -.78444688E+03 E0= -.78444669E+03  d E =-.378027E-03
   1 F= -.78488554E+03 E0= -.78488554E+03  d E =-.347418E-06
   1 F= -.78529756E+03 E0= -.78529756E+03  d E =-.828346E-26
   1 F= -.78445354E+03 E0= -.78445354E+03  d E =-.401801E-43
   1 F= -.78374814E+03 E0= -.78374782E+03  d E =-.632862E-03
   1 F= -.78374805E+03 E0= -.78374770E+03  d E =-.698913E-03
   1 F= -.78323881E+03 E0= -.78323853E+03  d E =-.783239E+03
   2 F= -.78427567E+03 E0= -.78427537E+03  d E =-.784276E+03
   3 F= -.78466329E+03 E0= -.78466329E+03  d E =-.784663E+03
   4 F= -.78525274E+03 E0= -.78525274E+03  d E =-.785253E+03
   5 F= -.78364839E+03 E0= -.78364839E+03  d E =-.783648E+03
   6 F= -.78531209E+03 E0= -.78531209E+03  d E =-.785312E+03
   7 F= -.78528204E+03 E0= -.78528204E+03  d E =-.785282E+03
   8 F= -.78557539E+03 E0= -.78557539E+03  d E =-.785575E+03
   9 F= -.78587499E+03 E0= -.78587499E+03  d E =-.785875E+03
  10 F= -.78580770E+03 E0= -.78580770E+03  d E =-.785808E+03
  11 F= -.78597421E+03 E0= -.78597421E+03  d E =-.785974E+03
  12 F= -.78605905E+03 E0= -.78605905E+03  d E =-.786059E+03
  13 F= -.78597448E+03 E0= -.78597448E+03  d E =-.785974E+03
  14 F= -.78613751E+03 E0= -.78613751E+03  d E =-.786138E+03
  15 F= -.78624565E+03 E0= -.78624565E+03  d E =-.786246E+03
  16 F= -.78606107E+03 E0= -.78606107E+03  d E =-.786061E+03
  17 F= -.78626987E+03 E0= -.78626987E+03  d E =-.786270E+03
  18 F= -.78623234E+03 E0= -.78623234E+03  d E =-.786232E+03
  19 F= -.78639181E+03 E0= -.78639181E+03  d E =-.786392E+03
  20 F= -.78643380E+03 E0= -.78643380E+03  d E =-.786434E+03
  21 F= -.78638489E+03 E0= -.78638489E+03  d E =-.786385E+03
  22 F= -.78648343E+03 E0= -.78648343E+03  d E =-.786483E+03
  23 F= -.78647793E+03 E0= -.78647793E+03  d E =-.786478E+03
  24 F= -.78644551E+03 E0= -.78644551E+03  d E =-.786446E+03
  25 F= -.78652345E+03 E0= -.78652345E+03  d E =-.786523E+03
  26 F= -.78649531E+03 E0= -.78649531E+03  d E =-.786495E+03
  27 F= -.78654500E+03 E0= -.78654500E+03  d E =-.786545E+03
  28 F= -.78653889E+03 E0= -.78653889E+03  d E =-.786539E+03
  29 F= -.78653338E+03 E0= -.78653338E+03  d E =-.786533E+03
  30 F= -.78651966E+03 E0= -.78651966E+03  d E =-.786520E+03
  31 F= -.78651171E+03 E0= -.78651171E+03  d E =-.786512E+03
  32 F= -.78645499E+03 E0= -.78645499E+03  d E =-.786455E+03
  33 F= -.78656023E+03 E0= -.78656023E+03  d E =-.786560E+03
  34 F= -.78658794E+03 E0= -.78658794E+03  d E =-.786588E+03
  35 F= -.78652679E+03 E0= -.78652679E+03  d E =-.786527E+03
  36 F= -.78660251E+03 E0= -.78660251E+03  d E =-.786603E+03
  37 F= -.78657982E+03 E0= -.78657982E+03  d E =-.786580E+03
  38 F= -.78661680E+03 E0= -.78661680E+03  d E =-.786617E+03
  39 F= -.78662148E+03 E0= -.78662148E+03  d E =-.786621E+03
  40 F= -.78660631E+03 E0= -.78660631E+03  d E =-.786606E+03
  41 F= -.78661998E+03 E0= -.78661998E+03  d E =-.786620E+03
  42 F= -.78656361E+03 E0= -.78656361E+03  d E =-.786564E+03
  43 F= -.78662658E+03 E0= -.78662658E+03  d E =-.786627E+03
  44 F= -.78660495E+03 E0= -.78660495E+03  d E =-.786605E+03
  45 F= -.78663714E+03 E0= -.78663714E+03  d E =-.786637E+03
  46 F= -.78661877E+03 E0= -.78661877E+03  d E =-.786619E+03
  47 F= -.78663260E+03 E0= -.78663260E+03  d E =-.786633E+03
  48 F= -.78659525E+03 E0= -.78659525E+03  d E =-.786595E+03
  49 F= -.78662909E+03 E0= -.78662909E+03  d E =-.786629E+03
  50 F= -.78662277E+03 E0= -.78662277E+03  d E =-.786623E+03
  51 F= -.78661832E+03 E0= -.78661832E+03  d E =-.786618E+03
  52 F= -.78661366E+03 E0= -.78661366E+03  d E =-.786614E+03
   1 F= -.78661364E+03 E0= -.78661364E+03  d E =-.439854E-13
   1 F= -.78663691E+03 E0= -.78663691E+03  d E =-.125881E-17

       N       E                     dE             d eps       ncg     rms          rms(c)
...
DAV:   6    -0.786641304630E+03    0.38777E-02   -0.55077E-02   744   0.672E-01    0.169E+00
DAV:   7    -0.786636303855E+03    0.50008E-02   -0.59533E-02   792   0.701E-01    0.801E-01
DAV:   8    -0.786637398764E+03   -0.10949E-02   -0.20187E-02   728   0.398E-01    0.584E-01
DAV:   9    -0.786635872687E+03    0.15261E-02   -0.10501E-02   724   0.320E-01    0.352E-01
DAV:  10    -0.786636768296E+03   -0.89561E-03   -0.26183E-03   680   0.142E-01    0.182E-01
DAV:  11    -0.786636907172E+03   -0.13888E-03   -0.49580E-04   392   0.737E-02
   1 F= -.78663691E+03 E0= -.78663691E+03  d E =-.125881E-17

  free  energy   TOTEN  =      -786.63690717 eV
  energy  without entropy=     -786.63690717  energy(sigma->0) =     -786.63690717
```

At this charge every ion could keep its nominal one. It started from PET-MAD's structure, slightly shaken. In 70 steps F fell by 6.46 eV, E0 ended at −786.6369 eV, and the largest force ended at 0.298 eV/Å. Its electrons are even in number, and this run had no unpaired spins. The last 55 of those steps, a run of their own, and the second sampling of k took 59 min of wall time on 16 CPU cores.

Its atoms are O 1 to 56, S 57 to 71, Ti 72 to 75 and Sn 76 to 81. These are the relaxed atoms nearest to the defect, and any others that moved far.

| Atom | From the defect (Å) | Offset x, y, z (Å) | Moved (Å) |
|---|---|---|---|
| S71 (the defect's) | 0.00 | 0.00 0.00 0.00 |  |
| S70 | 1.91 | −0.25 1.19 −1.48 | 0.85 |
| Sn80 | 2.70 | −0.49 1.58 2.14 | 0.46 |
| O36 | 2.71 | 1.14 2.24 1.02 | 0.53 |
| O31 | 2.74 | −2.64 −0.50 0.53 | 0.60 |
| O56 | 2.84 | 0.20 0.73 −2.74 | 0.88 |
| O27 | 2.88 | −0.90 2.43 −1.26 | 1.01 |
| O42 | 2.89 | −1.17 −2.24 1.42 | 0.67 |
| O4 | 2.99 | 1.59 −2.07 1.44 | 0.44 |
| O37 | 3.10 | 0.92 0.20 2.95 | 0.56 |
| S64 | 3.16 | −2.44 −1.90 0.66 | 0.07 |
| S57 | 3.54 | 2.88 −1.96 0.63 | 0.38 |
| O3 | 3.56 | 3.43 −0.65 0.67 | 0.59 |
| O20 | 3.56 | −1.64 0.26 3.15 | 0.87 |
| O55 | 3.62 | 2.97 0.77 −1.92 | 1.39 |
| Ti73 | 3.79 | 0.32 −3.47 1.49 | 0.55 |
| O26 | 3.97 | 0.33 −3.95 −0.19 | 0.30 |
| O11 | 4.03 | −1.78 3.31 1.45 | 0.52 |
| O47 | 4.36 | 2.13 3.76 −0.58 | 0.39 |
| S67 | 4.40 | 2.03 0.24 3.89 | 0.42 |
| O8 | 4.52 | −3.85 2.18 0.93 | 0.55 |
| O48 | 4.55 | 3.30 0.24 3.12 | 0.89 |
| O32 | 4.58 | −3.54 −2.47 1.52 | 0.33 |
| O39 | 4.73 | 3.39 3.03 1.32 | 0.78 |

These pairs are much closer than any of their kind in the perfect crystal: S–S at 1.91 Å and Sn–S at 2.70 Å.

VASP's levels round the last filled one were these, in eV.

```
 k-point     1 :       0.2300    0.3120    0.3330
  band No.  band energies     occupation
    267       0.6316      2.00000
    268       0.7003      2.00000
    269       0.8704      2.00000
    270       0.9820      2.00000
    271       1.1199      2.00000
    272       1.3785      2.00000
    273       3.4424      0.00000
    274       3.6985      0.00000
    275       3.8884      0.00000
    276       3.9675      0.00000
    277       4.0065      0.00000
    278       4.1174      0.00000
```

The mean potential at the atoms differs from the perfect cell's so that +0.112 eV is added to each, and the perfect cell's highest filled level, 1.586 eV, is taken away. The shares are from VASP's projections on the atoms.

| Band | Level (eV) | Filling | Atoms spanned | Largest shares |
|---|---|---|---|---|
| 272 | −0.10 | 1.00 | 6.3 | Sn78 35%, O40 13%, O1 8% |
| 273 | 1.97 | 0.00 | 7.4 | Sn81 33%, Sn80 9%, O28 6% |

VASP's potentials at the atoms were these, in eV.

```
       1 -76.2732       2 -76.9172       3 -76.4412       4 -77.4879       5 -77.2832
       6 -77.4781       7 -77.0284       8 -77.8318       9 -77.2691      10 -76.7217
      11 -77.8987      12 -76.8528      13 -76.8385      14 -77.2909      15 -77.0030
      16 -77.1018      17 -77.1179      18 -77.1107      19 -77.4688      20 -77.3921
      21 -76.6484      22 -77.2656      23 -76.5981      24 -76.9917      25 -76.3312
      26 -76.4362      27 -77.5087      28 -77.7857      29 -77.3135      30 -76.8851
      31 -75.9809      32 -77.3544      33 -76.4217      34 -76.7158      35 -76.7782
      36 -77.6927      37 -77.4775      38 -77.9791      39 -77.9987      40 -75.4954
      41 -77.0205      42 -77.1004      43 -76.9950      44 -76.8804      45 -77.1525
      46 -76.9764      47 -77.3980      48 -77.8066      49 -77.1465      50 -77.3625
      51 -76.2993      52 -77.4137      53 -76.2757      54 -76.3727      55 -76.7848
      56 -77.5934      57 -96.7168      58 -96.6844      59 -96.5466      60 -96.7990
      61 -96.6472      62 -97.3794      63 -95.0921      64 -96.4415      65 -96.8459
      66 -96.9130      67 -97.3901      68 -95.9511      69 -97.3423      70 -96.2015
      71 -92.7749      72 -60.8090      73 -60.7940      74 -61.0226      75 -60.7789
      76-110.4372      77-110.9815      78-108.9045      79-110.3186      80-110.8173
      81-111.1734
```

The point-charge model gives +7.030 eV for the images. Beyond 4.93 Å the 46 far atoms' potentials differ from the model's by +0.538 V, with a scatter of 0.580 V. So E_corr = 7.030 − (+6)(0.538) = +3.805 eV.

E_defect − E_perfect = −786.6369 − (−766.4444) = −20.193 eV.

With the second sampling of k the same atoms gave this.

```
   1 F= -.78664869E+03 E0= -.78664869E+03  d E =-.442701E-29
```

There the difference is −786.6487 − (−766.4153) = −20.233 eV. The error bar is √(0.041² + 3.479² + 0.006²), which is rounded to 3.48 eV.

Against the pure elements, with E_F = 0, E_f = −20.193 + (3.805) − (−7.878) + (+6)(1.180) = −1.43 ± 3.48 eV. It becomes −1.43 − (0.04) = −1.47 eV when fixed by the rival phases.

##### Charge +5

VASP printed this energy after each step of the relaxation, in eV, and then these last iterations.

```
   1 F= -.77952609E+03 E0= -.77952609E+03  d E =-.704173E-17  mag=     1.0000
   1 F= -.78102073E+03 E0= -.78102073E+03  d E =-.781021E+03  mag=     1.0000
   2 F= -.78124556E+03 E0= -.78124556E+03  d E =-.781246E+03  mag=     1.0000
   3 F= -.78148750E+03 E0= -.78148750E+03  d E =-.781487E+03  mag=     1.0000
   4 F= -.78107805E+03 E0= -.78107805E+03  d E =-.781078E+03  mag=     1.0000
   5 F= -.78227797E+03 E0= -.78227797E+03  d E =-.782278E+03  mag=     1.0000
   6 F= -.78252342E+03 E0= -.78252342E+03  d E =-.782523E+03  mag=     1.0000
   7 F= -.78214720E+03 E0= -.78214720E+03  d E =-.782147E+03  mag=     1.0000
   8 F= -.78289098E+03 E0= -.78289098E+03  d E =-.782891E+03  mag=     1.0000
   9 F= -.78225684E+03 E0= -.78225684E+03  d E =-.782257E+03  mag=     1.0000
  10 F= -.78309759E+03 E0= -.78309759E+03  d E =-.783098E+03  mag=     1.0000
  11 F= -.78289730E+03 E0= -.78289730E+03  d E =-.782897E+03  mag=     1.0000
  12 F= -.78322513E+03 E0= -.78322513E+03  d E =-.783225E+03  mag=     1.0000
  13 F= -.78323355E+03 E0= -.78323355E+03  d E =-.783234E+03  mag=     1.0000
  14 F= -.78299188E+03 E0= -.78299188E+03  d E =-.782992E+03  mag=     1.0000
  15 F= -.78331222E+03 E0= -.78331222E+03  d E =-.783312E+03  mag=     1.0000
  16 F= -.78314360E+03 E0= -.78314360E+03  d E =-.783144E+03  mag=     1.0000
  17 F= -.78335837E+03 E0= -.78335837E+03  d E =-.783358E+03  mag=     1.0000
  18 F= -.78338203E+03 E0= -.78338203E+03  d E =-.783382E+03  mag=     1.0000
  19 F= -.78325320E+03 E0= -.78325320E+03  d E =-.783253E+03  mag=     1.0000
  20 F= -.78339468E+03 E0= -.78339468E+03  d E =-.783395E+03  mag=     1.0000
  21 F= -.78337122E+03 E0= -.78337122E+03  d E =-.783371E+03  mag=     1.0000
  22 F= -.78341431E+03 E0= -.78341431E+03  d E =-.783414E+03  mag=     1.0000
  23 F= -.78342928E+03 E0= -.78342928E+03  d E =-.783429E+03  mag=     1.0000
  24 F= -.78339494E+03 E0= -.78339494E+03  d E =-.783395E+03  mag=     1.0000
  25 F= -.78343402E+03 E0= -.78343402E+03  d E =-.783434E+03  mag=     1.0000
  26 F= -.78343915E+03 E0= -.78343915E+03  d E =-.783439E+03  mag=     1.0000
  27 F= -.78342847E+03 E0= -.78342847E+03  d E =-.783428E+03  mag=     1.0000
  28 F= -.78343743E+03 E0= -.78343743E+03  d E =-.783437E+03  mag=     1.0000
  29 F= -.78340096E+03 E0= -.78340096E+03  d E =-.783401E+03  mag=     1.0000
  30 F= -.78344647E+03 E0= -.78344647E+03  d E =-.783446E+03  mag=     1.0000
  31 F= -.78345101E+03 E0= -.78345101E+03  d E =-.783451E+03  mag=     1.0000
  32 F= -.78343718E+03 E0= -.78343718E+03  d E =-.783437E+03  mag=     1.0000
  33 F= -.78344777E+03 E0= -.78344777E+03  d E =-.783448E+03  mag=     1.0000
  34 F= -.78339371E+03 E0= -.78339371E+03  d E =-.783394E+03  mag=     1.0000
  35 F= -.78345114E+03 E0= -.78345114E+03  d E =-.783451E+03  mag=     1.0000
  36 F= -.78343250E+03 E0= -.78343250E+03  d E =-.783432E+03  mag=     1.0000
  37 F= -.78344113E+03 E0= -.78344113E+03  d E =-.783441E+03  mag=     1.0000
   1 F= -.78344202E+03 E0= -.78344202E+03  d E =-.447960E-12  mag=     1.0000

       N       E                     dE             d eps       ncg     rms          rms(c)
DAV:   1    -0.783442013937E+03   -0.78344E+03   -0.51106E-05   608   0.136E-02    0.139E-02
DAV:   2    -0.783442014984E+03   -0.10473E-05   -0.12078E-05   576   0.963E-03    0.803E-03
DAV:   3    -0.783442015149E+03   -0.16479E-06   -0.41243E-06   576   0.474E-03
   1 F= -.78344202E+03 E0= -.78344202E+03  d E =-.447960E-12  mag=     1.0000

  free  energy   TOTEN  =      -783.44201515 eV
  energy  without entropy=     -783.44201515  energy(sigma->0) =     -783.44201515
```

It has 1 electron more than the nominal charges would give. It started from PET-MAD's structure, with the bonds round one or two ions bent to hold the extra charge, slightly shaken. In 39 steps F fell by 3.92 eV, E0 ended at −783.4420 eV, and the largest force ended at 0.462 eV/Å. The cell's moment is 1.00 μB. The relaxation and the second sampling of k took 97 min of wall time on 16 CPU cores.

Its atoms are O 1 to 56, S 57 to 71, Ti 72 to 75 and Sn 76 to 81. These are the relaxed atoms nearest to the defect, and any others that moved far or hold much spin, with the moments that VASP found in their spheres.

| Atom | From the defect (Å) | Offset x, y, z (Å) | Moved (Å) | Moment (μB) |
|---|---|---|---|---|
| S71 (the defect's) | 0.00 | 0.00 0.00 0.00 |  | −0.01 |
| S70 | 1.93 | −0.38 1.32 −1.35 | 0.92 | 0.00 |
| Sn80 | 2.64 | −0.16 1.35 2.27 | 0.36 | 0.00 |
| O31 | 2.74 | −2.61 −0.45 0.71 | 0.40 | 0.00 |
| O4 | 2.76 | 1.11 −2.10 1.41 | 0.14 | 0.00 |
| O56 | 2.84 | −0.01 0.95 −2.68 | 0.98 | −0.01 |
| O36 | 2.88 | 1.38 2.26 1.13 | 0.38 | 0.01 |
| O27 | 2.92 | −1.02 2.54 −1.01 | 1.15 | 0.00 |
| O3 | 3.13 | 2.94 −0.59 0.88 | 0.26 | 0.02 |
| S57 | 3.21 | 2.46 −1.92 0.77 | 0.11 | 0.00 |
| O37 | 3.25 | 1.27 0.14 2.99 | 0.15 | 0.01 |
| O42 | 3.33 | −1.60 −2.54 1.43 | 0.26 | 0.00 |
| S64 | 3.37 | −2.72 −1.87 0.70 | 0.16 | 0.00 |
| O18 | 3.39 | 2.37 −2.33 −0.66 | 0.08 | 0.00 |
| O20 | 3.65 | −1.45 0.16 3.34 | 0.60 | 0.00 |
| O55 | 4.00 | 3.57 1.16 −1.41 | 0.53 | 0.02 |
| O8 | 4.55 | −3.84 2.25 0.96 | 0.39 | 0.08 |
| S63 | 5.07 | 4.68 0.42 −1.90 | 0.54 | 0.01 |
| Sn77 | 5.21 | 4.47 1.42 2.28 | 0.24 | 0.45 |
| Sn78 | 5.49 | −1.29 1.36 −5.16 | 0.38 | −0.43 |
| O10 | 5.70 | −3.00 −0.98 4.75 | 0.41 | −0.03 |
| O28 | 5.82 | −4.74 0.81 −3.28 | 0.88 | 0.08 |
| Sn81 | 6.37 | 3.77 1.26 −4.98 | 0.34 | 0.42 |

These pairs are much closer than any of their kind in the perfect crystal: S–S at 1.93 Å and Sn–S at 2.64 Å.

VASP's levels round the last filled one were these, in eV.

```
 spin component 1
 k-point     1 :       0.2300    0.3120    0.3330
  band No.  band energies     occupation
    268       0.7333      1.00000
    269       0.7756      1.00000
    270       0.8644      1.00000
    271       0.9846      1.00000
    272       1.4951      1.00000
    273       1.6155      1.00000
    274       2.2619      0.00000
    275       3.1264      0.00000
    276       3.9777      0.00000
    277       4.0748      0.00000
    278       4.1824      0.00000
    279       4.1913      0.00000
 spin component 2
 k-point     1 :       0.2300    0.3120    0.3330
  band No.  band energies     occupation
    267       0.6195      1.00000
    268       0.7427      1.00000
    269       0.7833      1.00000
    270       0.8520      1.00000
    271       0.9362      1.00000
    272       1.1603      1.00000
    273       2.6970      0.00000
    274       2.8518      0.00000
    275       3.1259      0.00000
    276       3.9542      0.00000
    277       4.0833      0.00000
    278       4.1852      0.00000
```

The mean potential at the atoms differs from the perfect cell's so that +0.036 eV is added to each, and the perfect cell's highest filled level, 1.586 eV, is taken away. The shares are from VASP's projections on the atoms.

| Spin | Band | Level (eV) | Filling | Atoms spanned | Largest shares |
|---|---|---|---|---|---|
| up | 273 | 0.07 | 1.00 | 6.2 | Sn81 37%, O28 8%, O29 7% |
| up | 274 | 0.71 | 0.00 | 3.3 | Sn78 53%, O1 10%, O33 8% |
| up | 275 | 1.58 | 0.00 | 4.1 | Sn80 45%, S71 15%, O20 8% |
| down | 272 | −0.39 | 1.00 | 7.1 | Sn78 32%, O40 14%, O1 10% |
| down | 273 | 1.15 | 0.00 | 4.4 | Sn81 45%, O28 7%, O29 6% |
| down | 274 | 1.30 | 0.00 | 3.8 | Sn77 49%, O48 9%, O8 7% |
| down | 275 | 1.58 | 0.00 | 4.2 | Sn80 44%, S71 15%, O20 7% |

But the nominal charges don't describe this state. The lowest empty orbital is led by Sn78, where an electron's potential energy has changed by −1.0 eV, so that ion has been oxidised.

VASP's potentials at the atoms were these, in eV.

```
       1 -77.0298       2 -76.6178       3 -76.2069       4 -77.1127       5 -76.9040
       6 -77.2703       7 -77.0156       8 -77.1976       9 -77.1667      10 -77.4471
      11 -77.1636      12 -76.2733      13 -76.8959      14 -77.0760      15 -77.1034
      16 -76.8934      17 -77.1837      18 -76.9690      19 -77.1755      20 -77.5535
      21 -76.8221      22 -77.0988      23 -76.5460      24 -77.0872      25 -76.2360
      26 -76.2327      27 -78.1066      28 -77.5386      29 -76.8152      30 -76.4419
      31 -75.9316      32 -76.8541      33 -76.9618      34 -77.4112      35 -76.8870
      36 -77.6572      37 -77.4810      38 -77.2380      39 -77.3144      40 -75.7324
      41 -76.9185      42 -76.9995      43 -77.0590      44 -76.9282      45 -77.2565
      46 -76.9302      47 -77.3844      48 -77.0606      49 -77.0043      50 -77.3724
      51 -76.4647      52 -77.0363      53 -76.3295      54 -76.1643      55 -77.0145
      56 -78.2565      57 -96.4909      58 -96.9576      59 -96.6726      60 -97.0621
      61 -96.4273      62 -96.9210      63 -94.9483      64 -96.3208      65 -96.9268
      66 -96.5950      67 -96.9325      68 -96.1669      69 -97.1497      70 -96.8161
      71 -93.5066      72 -60.7228      73 -60.6173      74 -60.9645      75 -60.4358
      76-110.2694      77-109.9581      78-110.4354      79-110.2138      80-110.9360
      81-110.1844
```

The point-charge model gives +4.882 eV for the images. Beyond 4.93 Å the 45 far atoms' potentials differ from the model's by +0.421 V, with a scatter of 0.459 V. So E_corr = 4.882 − (+5)(0.421) = +2.777 eV.

E_defect − E_perfect = −783.4420 − (−766.4444) = −16.998 eV.

With the second sampling of k the same atoms gave this.

```
   1 F= -.78345216E+03 E0= -.78345216E+03  d E =-.225887E-15  mag=     1.0000
```

There the difference is −783.4522 − (−766.4153) = −17.037 eV. The error bar is √(0.039² + 2.294² + 0.015²), which is rounded to 2.30 eV.

Against the pure elements, with E_F = 0, E_f = −16.998 + (2.777) − (−7.878) + (+5)(1.180) = −0.44 ± 2.30 eV. It becomes −0.44 − (0.04) = −0.48 eV when fixed by the rival phases.

##### Charge +4

VASP printed this energy after each step of the relaxation, in eV, and then these last iterations.

```
   1 F= -.77651927E+03 E0= -.77651437E+03  d E =-.981283E-02  mag=    -0.4194
   1 F= -.77926575E+03 E0= -.77926155E+03  d E =-.779266E+03  mag=    -0.4421
   2 F= -.77929696E+03 E0= -.77929172E+03  d E =-.779297E+03  mag=    -0.7024
   3 F= -.77906683E+03 E0= -.77906186E+03  d E =-.779067E+03  mag=    -1.3866
   4 F= -.78013846E+03 E0= -.78013323E+03  d E =-.780138E+03  mag=    -1.3021
   5 F= -.78089602E+03 E0= -.78089602E+03  d E =-.780896E+03  mag=    -2.0000
   6 F= -.77948833E+03 E0= -.77948833E+03  d E =-.779488E+03  mag=    -2.0000
   7 F= -.78110827E+03 E0= -.78110827E+03  d E =-.781108E+03  mag=    -2.0000
   8 F= -.78123597E+03 E0= -.78123597E+03  d E =-.781236E+03  mag=    -2.0000
   9 F= -.78069143E+03 E0= -.78069143E+03  d E =-.780691E+03  mag=    -2.0000
  10 F= -.78137773E+03 E0= -.78137773E+03  d E =-.781378E+03  mag=    -2.0000
  11 F= -.78090721E+03 E0= -.78090721E+03  d E =-.780907E+03  mag=    -2.0000
  12 F= -.78150427E+03 E0= -.78150427E+03  d E =-.781504E+03  mag=    -2.0000
  13 F= -.78138556E+03 E0= -.78138556E+03  d E =-.781386E+03  mag=    -2.0000
  14 F= -.78158527E+03 E0= -.78158527E+03  d E =-.781585E+03  mag=    -2.0000
  15 F= -.78157851E+03 E0= -.78157851E+03  d E =-.781579E+03  mag=    -2.0000
  16 F= -.78147401E+03 E0= -.78147401E+03  d E =-.781474E+03  mag=    -2.0000
  17 F= -.78161610E+03 E0= -.78161610E+03  d E =-.781616E+03  mag=    -2.0000
  18 F= -.78166923E+03 E0= -.78166923E+03  d E =-.781669E+03  mag=    -2.0000
  19 F= -.78152622E+03 E0= -.78152622E+03  d E =-.781526E+03  mag=    -2.0000
  20 F= -.78167828E+03 E0= -.78167828E+03  d E =-.781678E+03  mag=    -2.0000
  21 F= -.78166791E+03 E0= -.78166791E+03  d E =-.781668E+03  mag=    -2.0000
  22 F= -.78163902E+03 E0= -.78163902E+03  d E =-.781639E+03  mag=    -2.0000
  23 F= -.78168620E+03 E0= -.78168620E+03  d E =-.781686E+03  mag=    -2.0000
  24 F= -.78167913E+03 E0= -.78167913E+03  d E =-.781679E+03  mag=    -2.0000
  25 F= -.78166780E+03 E0= -.78166780E+03  d E =-.781668E+03  mag=    -2.0000
  26 F= -.78166239E+03 E0= -.78166239E+03  d E =-.781662E+03  mag=    -2.0000
  27 F= -.78162053E+03 E0= -.78162053E+03  d E =-.781621E+03  mag=    -2.0000
  28 F= -.78168595E+03 E0= -.78168595E+03  d E =-.781686E+03  mag=    -2.0000
  29 F= -.78168205E+03 E0= -.78168205E+03  d E =-.781682E+03  mag=    -2.0000
  30 F= -.78165051E+03 E0= -.78165051E+03  d E =-.781651E+03  mag=    -2.0000
   1 F= -.78168246E+03 E0= -.78168246E+03  d E =-.226279E-33  mag=    -2.0000

       N       E                     dE             d eps       ncg     rms          rms(c)
DAV:   1    -0.781682451147E+03   -0.78168E+03   -0.23190E-04   672   0.437E-02    0.292E-02
DAV:   2    -0.781682456362E+03   -0.52151E-05   -0.53450E-05   624   0.227E-02    0.175E-02
DAV:   3    -0.781682457606E+03   -0.12437E-05   -0.21143E-05   624   0.135E-02
   1 F= -.78168246E+03 E0= -.78168246E+03  d E =-.226279E-33  mag=    -2.0000

  free  energy   TOTEN  =      -781.68245761 eV
  energy  without entropy=     -781.68245761  energy(sigma->0) =     -781.68245761
```

It has 2 electrons more than the nominal charges would give. It started from PET-MAD's structure, with the bonds round one or two ions bent to hold the extra charge, slightly shaken. In 32 steps F fell by 5.16 eV, E0 ended at −781.6825 eV, and the largest force ended at 0.745 eV/Å. The cell's moment is −2.00 μB. The relaxation and the second sampling of k took 87 min of wall time on 16 CPU cores.

Its atoms are O 1 to 56, S 57 to 71, Ti 72 to 75 and Sn 76 to 81. These are the relaxed atoms nearest to the defect, and any others that moved far or hold much spin, with the moments that VASP found in their spheres.

| Atom | From the defect (Å) | Offset x, y, z (Å) | Moved (Å) | Moment (μB) |
|---|---|---|---|---|
| S71 (the defect's) | 0.00 | 0.00 0.00 0.00 |  | 0.00 |
| S70 | 1.92 | −0.24 1.26 −1.42 | 0.76 | 0.00 |
| Sn80 | 2.65 | −0.22 1.44 2.21 | 0.35 | 0.00 |
| O31 | 2.72 | −2.62 −0.43 0.61 | 0.40 | 0.00 |
| O4 | 2.74 | 1.13 −2.09 1.36 | 0.13 | 0.00 |
| O56 | 2.83 | 0.34 0.90 −2.66 | 0.64 | 0.00 |
| O36 | 2.86 | 1.35 2.29 1.04 | 0.38 | −0.01 |
| O27 | 2.90 | −1.02 2.44 −1.21 | 0.96 | 0.00 |
| O3 | 3.13 | 2.96 −0.57 0.83 | 0.31 | −0.02 |
| O37 | 3.16 | 1.27 0.23 2.89 | 0.12 | −0.01 |
| S57 | 3.19 | 2.47 −1.90 0.70 | 0.15 | 0.00 |
| O42 | 3.25 | −1.57 −2.50 1.36 | 0.25 | 0.00 |
| S64 | 3.34 | −2.71 −1.84 0.62 | 0.13 | 0.00 |
| O18 | 3.35 | 2.35 −2.28 −0.73 | 0.09 | 0.00 |
| O20 | 3.60 | −1.45 0.22 3.29 | 0.56 | 0.00 |
| O55 | 4.06 | 3.60 1.22 −1.41 | 0.52 | −0.02 |
| O8 | 4.53 | −3.84 2.28 0.79 | 0.35 | −0.07 |
| S63 | 5.13 | 4.70 0.51 −1.99 | 0.50 | −0.02 |
| Sn77 | 5.19 | 4.47 1.47 2.19 | 0.24 | −0.46 |
| O10 | 5.66 | −3.03 −0.90 4.69 | 0.37 | 0.00 |
| O28 | 5.89 | −4.75 0.93 −3.36 | 0.87 | −0.07 |
| Sn81 | 6.45 | 3.75 1.39 −5.07 | 0.34 | −0.42 |

These pairs are much closer than any of their kind in the perfect crystal: S–S at 1.92 Å and Sn–S at 2.65 Å.

VASP's levels round the last filled one were these, in eV.

```
 spin component 1
 k-point     1 :       0.2300    0.3120    0.3330
  band No.  band energies     occupation
    267       0.6234      1.00000
    268       0.7365      1.00000
    269       0.7577      1.00000
    270       0.8380      1.00000
    271       0.9199      1.00000
    272       1.3901      1.00000
    273       2.7207      0.00000
    274       2.8273      0.00000
    275       3.0546      0.00000
    276       4.0167      0.00000
    277       4.0595      0.00000
    278       4.1333      0.00000
 spin component 2
 k-point     1 :       0.2300    0.3120    0.3330
  band No.  band energies     occupation
    269       0.7416      1.00000
    270       0.8306      1.00000
    271       0.9163      1.00000
    272       1.3644      1.00000
    273       1.4781      1.00000
    274       1.6481      1.00000
    275       3.0458      0.00000
    276       4.0152      0.00000
    277       4.0552      0.00000
    278       4.1239      0.00000
    279       4.2263      0.00000
    280       4.2694      0.00000
```

The mean potential at the atoms differs from the perfect cell's so that −0.003 eV is added to each, and the perfect cell's highest filled level, 1.586 eV, is taken away. The shares are from VASP's projections on the atoms.

| Spin | Band | Level (eV) | Filling | Atoms spanned | Largest shares |
|---|---|---|---|---|---|
| up | 272 | −0.20 | 1.00 | 5.4 | Sn78 39%, O1 11%, O33 9% |
| up | 273 | 1.13 | 0.00 | 5.9 | Sn81 37%, Sn77 14%, O29 6% |
| up | 274 | 1.24 | 0.00 | 5 | Sn77 41%, Sn81 13%, O48 7% |
| up | 275 | 1.47 | 0.00 | 4.5 | Sn80 43%, S71 14%, O20 8% |
| down | 274 | 0.06 | 1.00 | 5.3 | Sn81 40%, O29 9%, O28 8% |
| down | 275 | 1.46 | 0.00 | 4.3 | Sn80 44%, S71 15%, O20 8% |

But the nominal charges don't describe this state. The lowest empty orbital is led by Sn81, where an electron's potential energy has changed by −0.7 eV, so that ion has been oxidised.

VASP's potentials at the atoms were these, in eV.

```
       1 -76.2762       2 -76.6200       3 -76.3294       4 -77.1645       5 -76.7626
       6 -77.0974       7 -77.0461       8 -77.2074       9 -76.9767      10 -76.8519
      11 -77.3368      12 -76.3042      13 -76.7893      14 -77.2473      15 -76.8998
      16 -76.8874      17 -77.0817      18 -77.0224      19 -77.2753      20 -77.5146
      21 -76.8107      22 -77.1992      23 -76.5735      24 -76.9624      25 -76.1877
      26 -76.2355      27 -78.0961      28 -77.7017      29 -76.7654      30 -76.4999
      31 -76.0353      32 -77.0082      33 -76.3571      34 -76.6971      35 -76.8682
      36 -77.7847      37 -77.5263      38 -77.2520      39 -77.4941      40 -75.7241
      41 -76.8917      42 -77.0971      43 -76.9382      44 -76.7750      45 -77.1207
      46 -77.0202      47 -77.5099      48 -77.1549      49 -76.9846      50 -77.6025
      51 -76.5331      52 -77.1667      53 -76.3738      54 -76.2828      55 -77.1235
      56 -78.1417      57 -96.6051      58 -96.6168      59 -96.4327      60 -96.8159
      61 -96.4645      62 -97.0267      63 -95.0505      64 -96.4457      65 -96.6898
      66 -96.5847      67 -97.0089      68 -96.1923      69 -97.3235      70 -96.7801
      71 -93.4115      72 -60.6343      73 -60.7201      74 -60.9339      75 -60.6189
      76-110.2783      77-109.9917      78-109.0018      79-110.2730      80-110.9853
      81-110.1860
```

The point-charge model gives +3.124 eV for the images. Beyond 4.93 Å the 45 far atoms' potentials differ from the model's by +0.239 V, with a scatter of 0.357 V. So E_corr = 3.124 − (+4)(0.239) = +2.167 eV.

E_defect − E_perfect = −781.6825 − (−766.4444) = −15.238 eV.

With the second sampling of k the same atoms gave this.

```
   1 F= -.78168391E+03 E0= -.78168391E+03  d E =-.802965E-39  mag=    -2.0000
```

There the difference is −781.6839 − (−766.4153) = −15.269 eV. The error bar is √(0.031² + 1.430² + 0.010²), which is rounded to 1.43 eV.

Against the pure elements, with E_F = 0, E_f = −15.238 + (2.167) − (−7.878) + (+4)(1.180) = −0.47 ± 1.43 eV. It becomes −0.47 − (0.04) = −0.51 eV when fixed by the rival phases.

##### Its transition levels

Its lowest states cross where E_F = (−0.47 − (−1.43))/2 = 0.48 eV, from +6 to +4.

#### The S-on-Ti antisite, on site Ti1

##### Charge +1

VASP printed this energy after each step of the relaxation, in eV, and then these last iterations.

```
   1 F= -.75095911E+03 E0= -.75095881E+03  d E =-.599327E-03  mag=     1.0005
   1 F= -.75331434E+03 E0= -.75331434E+03  d E =-.753314E+03  mag=     0.9999
   2 F= -.75361369E+03 E0= -.75361369E+03  d E =-.753614E+03  mag=     1.0000
   3 F= -.75329180E+03 E0= -.75329180E+03  d E =-.753292E+03  mag=     1.0001
   4 F= -.75396684E+03 E0= -.75396684E+03  d E =-.753967E+03  mag=     0.9999
   5 F= -.75388025E+03 E0= -.75388025E+03  d E =-.753880E+03  mag=     1.0000
   6 F= -.75419668E+03 E0= -.75419668E+03  d E =-.754197E+03  mag=     1.0000
   7 F= -.75434021E+03 E0= -.75434021E+03  d E =-.754340E+03  mag=     1.0000
   8 F= -.75391058E+03 E0= -.75391058E+03  d E =-.753911E+03  mag=     0.9999
   9 F= -.75445308E+03 E0= -.75445308E+03  d E =-.754453E+03  mag=     1.0000
  10 F= -.75437920E+03 E0= -.75437920E+03  d E =-.754379E+03  mag=     1.0000
  11 F= -.75454688E+03 E0= -.75454688E+03  d E =-.754547E+03  mag=     1.0000
  12 F= -.75436022E+03 E0= -.75436022E+03  d E =-.754360E+03  mag=     1.0000
  13 F= -.75457586E+03 E0= -.75457586E+03  d E =-.754576E+03  mag=     1.0000
  14 F= -.75455855E+03 E0= -.75455855E+03  d E =-.754559E+03  mag=     1.0000
  15 F= -.75456748E+03 E0= -.75456748E+03  d E =-.754567E+03  mag=     1.0000
  16 F= -.75449362E+03 E0= -.75449362E+03  d E =-.754494E+03  mag=     1.0000
  17 F= -.75463022E+03 E0= -.75463022E+03  d E =-.754630E+03  mag=     1.0000
  18 F= -.75465921E+03 E0= -.75465921E+03  d E =-.754659E+03  mag=     1.0000
  19 F= -.75460074E+03 E0= -.75460074E+03  d E =-.754601E+03  mag=     1.0000
  20 F= -.75468568E+03 E0= -.75468568E+03  d E =-.754686E+03  mag=     1.0000
  21 F= -.75468367E+03 E0= -.75468367E+03  d E =-.754684E+03  mag=     1.0000
  22 F= -.75468563E+03 E0= -.75468563E+03  d E =-.754686E+03  mag=     1.0000
  23 F= -.75467512E+03 E0= -.75467512E+03  d E =-.754675E+03  mag=     1.0000
  24 F= -.75461828E+03 E0= -.75461828E+03  d E =-.754618E+03  mag=     1.0000
  25 F= -.75471118E+03 E0= -.75471118E+03  d E =-.754711E+03  mag=     1.0000
  26 F= -.75473941E+03 E0= -.75473941E+03  d E =-.754739E+03  mag=     1.0000
  27 F= -.75469908E+03 E0= -.75469908E+03  d E =-.754699E+03  mag=     1.0000
  28 F= -.75475198E+03 E0= -.75475198E+03  d E =-.754752E+03  mag=     1.0000
  29 F= -.75474307E+03 E0= -.75474307E+03  d E =-.754743E+03  mag=     1.0000
  30 F= -.75474800E+03 E0= -.75474800E+03  d E =-.754748E+03  mag=     1.0000
  31 F= -.75470743E+03 E0= -.75470743E+03  d E =-.754707E+03  mag=     1.0000
  32 F= -.75474854E+03 E0= -.75474854E+03  d E =-.754749E+03  mag=     1.0000
  33 F= -.75472974E+03 E0= -.75472974E+03  d E =-.754730E+03  mag=     1.0000
  34 F= -.75471319E+03 E0= -.75471319E+03  d E =-.754713E+03  mag=     1.0000
  35 F= -.75470703E+03 E0= -.75470703E+03  d E =-.754707E+03  mag=     1.0000
   1 F= -.75470698E+03 E0= -.75470698E+03  d E =-.388350E-13  mag=     1.0000
   1 F= -.75475184E+03 E0= -.75475184E+03  d E =-.883333E-13  mag=     1.0000

       N       E                     dE             d eps       ncg     rms          rms(c)
...
DAV:   8    -0.754749235577E+03   -0.40740E-03   -0.64056E-02  1456   0.719E-01    0.457E-01
DAV:   9    -0.754750091471E+03   -0.85589E-03   -0.87831E-03  1616   0.282E-01    0.355E-01
DAV:  10    -0.754750870457E+03   -0.77899E-03   -0.30746E-03  1456   0.189E-01    0.198E-01
DAV:  11    -0.754751560140E+03   -0.68968E-03   -0.19116E-03  1256   0.175E-01    0.631E-02
DAV:  12    -0.754751777745E+03   -0.21761E-03   -0.10541E-03  1104   0.111E-01    0.539E-02
DAV:  13    -0.754751835667E+03   -0.57921E-04   -0.22716E-04   672   0.534E-02
   1 F= -.75475184E+03 E0= -.75475184E+03  d E =-.883333E-13  mag=     1.0000

  free  energy   TOTEN  =      -754.75183567 eV
  energy  without entropy=     -754.75183567  energy(sigma->0) =     -754.75183567
```

It has 1 electron more than the nominal charges would give. It started from the perfect crystal's positions, with the bonds round one or two ions bent to hold the extra charge, slightly shaken. In 38 steps F fell by 3.79 eV, E0 ended at −754.7518 eV, and the largest force ended at 0.212 eV/Å. The cell's moment is 1.00 μB. The relaxation and the second sampling of k took 56 min of wall time on 16 CPU cores.

Its atoms are O 1 to 56, S 57 to 71, Ti 72 to 74 and Sn 75 to 80. These are the relaxed atoms nearest to the defect, and any others that moved far or hold much spin, with the moments that VASP found in their spheres.

| Atom | From the defect (Å) | Offset x, y, z (Å) | Moved (Å) | Moment (μB) |
|---|---|---|---|---|
| S64 (the defect's) | 0.00 | 0.00 0.00 0.00 | 0.46 | 0.00 |
| O25 | 1.43 | −0.52 −0.46 −1.26 | 0.23 | 0.00 |
| O13 | 1.60 | −0.93 1.24 0.39 | 0.18 | 0.00 |
| O15 | 2.03 | −0.97 −1.12 1.39 | 0.37 | 0.00 |
| O24 | 2.46 | 1.64 −1.81 −0.26 | 0.21 | 0.00 |
| O16 | 2.60 | 1.97 1.47 −0.85 | 0.45 | 0.00 |
| O23 | 2.74 | 1.44 1.25 1.96 | 0.71 | 0.00 |
| S59 | 2.93 | −2.10 1.95 −0.60 | 0.20 | 0.00 |
| O2 | 3.19 | −1.35 2.26 −1.79 | 0.11 | 0.00 |
| S58 | 3.29 | −0.75 −2.41 2.11 | 0.15 | 0.00 |
| O44 | 3.36 | −3.11 0.94 −0.86 | 0.15 | 0.00 |
| S60 | 3.60 | 1.66 −3.01 −1.06 | 0.18 | 0.00 |
| O1 | 3.60 | 0.65 −2.77 2.21 | 0.31 | 0.00 |
| O9 | 3.77 | 0.78 −2.92 −2.25 | 0.23 | 0.00 |
| O5 | 4.50 | 2.84 3.49 0.24 | 0.47 | 0.00 |
| Sn80 | 4.72 | 1.18 4.27 1.62 | 0.33 | 0.00 |
| O20 | 4.73 | 3.07 −3.24 −1.59 | 0.35 | 0.11 |
| O12 | 4.88 | 1.25 2.13 4.21 | 0.61 | 0.00 |
| O30 | 5.00 | 3.86 2.64 −1.77 | 0.36 | 0.00 |
| Sn79 | 5.26 | 4.04 −1.84 −2.82 | 0.14 | 0.43 |
| O28 | 6.29 | 3.22 4.10 3.51 | 0.37 | 0.00 |
| O55 | 6.67 | −1.05 −1.61 −6.39 | 0.41 | 0.00 |

VASP's levels round the last filled one were these, in eV.

```
 spin component 1
 k-point     1 :       0.2300    0.3120    0.3330
  band No.  band energies     occupation
    265       0.7759      1.00000
    266       0.8909      1.00000
    267       0.9945      1.00000
    268       1.1513      1.00000
    269       1.2572      1.00000
    270       1.3236      1.00000
    271       3.8212      0.00000
    272       3.9589      0.00000
    273       4.1063      0.00000
    274       4.1902      0.00000
    275       4.2679      0.00000
    276       4.3549      0.00000
 spin component 2
 k-point     1 :       0.2300    0.3120    0.3330
  band No.  band energies     occupation
    264       0.6996      1.00000
    265       0.7815      1.00000
    266       0.8937      1.00000
    267       1.0051      1.00000
    268       1.1757      1.00000
    269       1.2641      1.00000
    270       2.5648      0.00000
    271       3.8232      0.00000
    272       3.9612      0.00000
    273       4.1099      0.00000
    274       4.2049      0.00000
    275       4.2689      0.00000
```

The mean potential at the atoms differs from the perfect cell's so that +0.033 eV is added to each, and the perfect cell's highest filled level, 1.586 eV, is taken away. The shares are from VASP's projections on the atoms.

| Spin | Band | Level (eV) | Filling | Atoms spanned | Largest shares |
|---|---|---|---|---|---|
| up | 270 | −0.23 | 1.00 | 6.4 | Sn79 36%, O20 12%, O36 6% |
| up | 271 | 2.27 | 0.00 | 2.3 | Ti72 55%, Ti74 36% |
| down | 269 | −0.29 | 1.00 | 11.9 | Sn80 19%, Sn77 15%, O5 11% |
| down | 270 | 1.01 | 0.00 | 3.3 | Sn79 52%, O20 12%, O53 7% |

But the nominal charges don't describe this state. The lowest empty orbital is led by Sn79, where an electron's potential energy has changed by −1.2 eV, so that ion has been oxidised.

VASP's potentials at the atoms were these, in eV.

```
       1 -76.8233       2 -77.4219       3 -76.7615       4 -77.4106       5 -76.4233
       6 -77.0050       7 -77.1401       8 -76.7997       9 -76.7427      10 -76.7307
      11 -77.4247      12 -76.0896      13 -78.6432      14 -77.5988      15 -77.2789
      16 -75.9610      17 -77.5034      18 -77.4731      19 -77.4975      20 -77.0008
      21 -77.2188      22 -77.5786      23 -75.9898      24 -76.0488      25 -77.9502
      26 -76.7463      27 -77.0035      28 -77.0864      29 -76.2229      30 -76.5584
      31 -76.6486      32 -77.3379      33 -77.0762      34 -76.8600      35 -77.2054
      36 -77.3805      37 -77.2999      38 -76.8508      39 -77.5916      40 -76.1637
      41 -76.8675      42 -77.4999      43 -77.1355      44 -77.5084      45 -77.2018
      46 -77.3670      47 -77.6645      48 -76.9094      49 -76.9962      50 -77.6409
      51 -76.7721      52 -77.0652      53 -76.4116      54 -76.4772      55 -76.9504
      56 -77.0517      57 -97.0392      58 -96.9115      59 -97.1823      60 -96.3509
      61 -96.2640      62 -97.0809      63 -94.8049      64 -96.0434      65 -96.9362
      66 -96.6274      67 -96.2198      68 -96.8303      69 -96.6096      70 -97.3493
      71 -94.7582      72 -60.9602      73 -60.7553      74 -60.9078      75-110.6725
      76-109.5860      77-109.2818      78-110.5262      79-110.2437      80-109.3272
```

The point-charge model gives +0.195 eV for the images. Beyond 4.93 Å the 36 far atoms' potentials differ from the model's by +0.063 V, with a scatter of 0.288 V. So E_corr = 0.195 − (+1)(0.063) = +0.132 eV.

E_defect − E_perfect = −754.7518 − (−766.4444) = 11.693 eV.

With the second sampling of k the same atoms gave this.

```
   1 F= -.75471903E+03 E0= -.75471903E+03  d E =-.328688E-33  mag=     1.0000
```

There the difference is −754.7190 − (−766.4153) = 11.696 eV. The error bar is √(0.004² + 0.288² + 0.006²), which is rounded to 0.29 eV.

Against the pure elements, with E_F = 0, E_f = 11.693 + (0.132) + (−12.696) − (−7.878) + (+1)(1.180) = 8.19 ± 0.29 eV. It becomes 8.19 + (−6.90) − (0.04) = 1.24 eV when fixed by the rival phases.

##### Charge 0, started with one S reduced by two

VASP printed this energy after each step of the relaxation, in eV, and then these last iterations.

```
   1 F= -.74892639E+03 E0= -.74892187E+03  d E =-.904352E-02
   1 F= -.75193613E+03 E0= -.75193613E+03  d E =-.751936E+03
   2 F= -.75150425E+03 E0= -.75150425E+03  d E =-.751504E+03
   3 F= -.75226591E+03 E0= -.75226591E+03  d E =-.752266E+03
   4 F= -.75172177E+03 E0= -.75172177E+03  d E =-.751722E+03
   5 F= -.75246348E+03 E0= -.75246348E+03  d E =-.752463E+03
   6 F= -.75213485E+03 E0= -.75213485E+03  d E =-.752135E+03
   7 F= -.75258481E+03 E0= -.75258481E+03  d E =-.752585E+03
   8 F= -.75233679E+03 E0= -.75233679E+03  d E =-.752337E+03
   9 F= -.75264149E+03 E0= -.75264149E+03  d E =-.752641E+03
  10 F= -.75253504E+03 E0= -.75253504E+03  d E =-.752535E+03
  11 F= -.75266829E+03 E0= -.75266829E+03  d E =-.752668E+03
  12 F= -.75265234E+03 E0= -.75265234E+03  d E =-.752652E+03
  13 F= -.75266419E+03 E0= -.75266419E+03  d E =-.752664E+03
  14 F= -.75262629E+03 E0= -.75262629E+03  d E =-.752626E+03
  15 F= -.75267804E+03 E0= -.75267804E+03  d E =-.752678E+03
  16 F= -.75265071E+03 E0= -.75265071E+03  d E =-.752651E+03
  17 F= -.75268812E+03 E0= -.75268812E+03  d E =-.752688E+03
  18 F= -.75267141E+03 E0= -.75267141E+03  d E =-.752671E+03
  19 F= -.75268350E+03 E0= -.75268350E+03  d E =-.752684E+03
  20 F= -.75264668E+03 E0= -.75264668E+03  d E =-.752647E+03
  21 F= -.75269037E+03 E0= -.75269037E+03  d E =-.752690E+03
  22 F= -.75267397E+03 E0= -.75267397E+03  d E =-.752674E+03
  23 F= -.75268709E+03 E0= -.75268709E+03  d E =-.752687E+03
  24 F= -.75265567E+03 E0= -.75265567E+03  d E =-.752656E+03
   1 F= -.75268709E+03 E0= -.75268709E+03  d E =-.130491E-48

       N       E                     dE             d eps       ncg     rms          rms(c)
...
DAV:   4    -0.752704980985E+03    0.71655E-01   -0.10094E+00   808   0.338E+00    0.194E+00
DAV:   5    -0.752694269584E+03    0.10711E-01   -0.23616E-01   760   0.149E+00    0.114E+00
DAV:   6    -0.752688976237E+03    0.52933E-02   -0.69067E-02   688   0.824E-01    0.449E-01
DAV:   7    -0.752687512734E+03    0.14635E-02   -0.12883E-02   648   0.394E-01    0.263E-01
DAV:   8    -0.752687184449E+03    0.32828E-03   -0.48161E-03   824   0.249E-01    0.143E-01
DAV:   9    -0.752687091588E+03    0.92861E-04   -0.14653E-03   640   0.120E-01
   1 F= -.75268709E+03 E0= -.75268709E+03  d E =-.130491E-48

  free  energy   TOTEN  =      -752.68709159 eV
  energy  without entropy=     -752.68709159  energy(sigma->0) =     -752.68709159
```

It has 2 electrons more than the nominal charges would give. It started from the atoms of charge +1, with that cation's neighbours pushed out. In 26 steps F fell by 3.76 eV, E0 ended at −752.6871 eV, and the largest force ended at 0.445 eV/Å. Its electrons are even in number, and this run had no unpaired spins. The relaxation and the second sampling of k took 37 min of wall time on 16 CPU cores.

Its atoms are O 1 to 56, S 57 to 71, Ti 72 to 74 and Sn 75 to 80. These are the relaxed atoms nearest to the defect, and any others that moved far.

| Atom | From the defect (Å) | Offset x, y, z (Å) | Moved (Å) |
|---|---|---|---|
| S64 (the defect's) | 0.00 | 0.00 0.00 0.00 | 0.47 |
| O25 | 1.43 | −0.52 −0.44 −1.26 | 0.25 |
| O13 | 1.61 | −0.94 1.25 0.39 | 0.14 |
| O15 | 2.04 | −0.97 −1.12 1.41 | 0.39 |
| O24 | 2.43 | 1.56 −1.85 −0.22 | 0.19 |
| O16 | 2.56 | 1.94 1.43 −0.86 | 0.44 |
| O23 | 2.75 | 1.41 1.27 1.98 | 0.78 |
| S59 | 2.93 | −2.12 1.94 −0.59 | 0.21 |
| O2 | 3.21 | −1.37 2.30 −1.78 | 0.07 |
| S58 | 3.31 | −0.77 −2.40 2.14 | 0.18 |
| O44 | 3.36 | −3.11 0.91 −0.88 | 0.14 |
| S60 | 3.60 | 1.63 −3.05 −1.02 | 0.17 |
| O1 | 3.66 | 0.63 −2.79 2.28 | 0.28 |
| O9 | 3.76 | 0.76 −2.94 −2.22 | 0.22 |
| S61 | 3.88 | 1.63 1.00 3.37 | 0.32 |
| O5 | 4.46 | 2.82 3.46 0.18 | 0.45 |
| Sn80 | 4.71 | 1.17 4.29 1.58 | 0.31 |
| O12 | 4.93 | 1.33 2.10 4.26 | 0.69 |
| O30 | 4.95 | 3.86 2.52 −1.79 | 0.31 |
| O28 | 6.29 | 3.24 4.10 3.49 | 0.39 |
| O55 | 6.69 | −1.04 −1.64 −6.40 | 0.41 |

VASP's levels round the last filled one were these, in eV.

```
 k-point     1 :       0.2300    0.3120    0.3330
  band No.  band energies     occupation
    265       0.7895      2.00000
    266       0.9000      2.00000
    267       1.1495      2.00000
    268       1.2345      2.00000
    269       1.3099      2.00000
    270       1.6702      2.00000
    271       3.8096      0.00000
    272       3.9514      0.00000
    273       4.0983      0.00000
    274       4.2098      0.00000
    275       4.3156      0.00000
    276       4.3483      0.00000
```

The mean potential at the atoms differs from the perfect cell's so that −0.010 eV is added to each, and the perfect cell's highest filled level, 1.586 eV, is taken away. The shares are from VASP's projections on the atoms.

| Band | Level (eV) | Filling | Atoms spanned | Largest shares |
|---|---|---|---|---|
| 270 | 0.07 | 1.00 | 4 | Sn79 47%, O20 13%, O53 7% |
| 271 | 2.21 | 0.00 | 2.4 | Ti74 53%, Ti72 39% |

E_defect − E_perfect = −752.6871 − (−766.4444) = 13.757 eV.

With the second sampling of k the same atoms gave this.

```
   1 F= -.75264088E+03 E0= -.75264088E+03  d E =-.119313E-12
```

There the difference is −752.6409 − (−766.4153) = 13.774 eV. The error bar is √(0.017² + 0.009²), which is rounded to 0.02 eV.

Against the pure elements, with E_F = 0, E_f = 13.757 + (−12.696) − (−7.878) = 8.94 ± 0.02 eV. It becomes 8.94 + (−6.90) − (0.04) = 2.00 eV when fixed by the rival phases.

##### Charge 0, another start

VASP printed this energy after each step of the relaxation, in eV, and then these last iterations.

```
   1 F= -.75072109E+03 E0= -.75072109E+03  d E =-.960171E-15  mag=    -0.0001
   1 F= -.75184220E+03 E0= -.75184220E+03  d E =-.751842E+03  mag=     0.0000
   2 F= -.74927713E+03 E0= -.74927713E+03  d E =-.749277E+03  mag=    -0.0000
   3 F= -.75229437E+03 E0= -.75229437E+03  d E =-.752294E+03  mag=    -0.0000
   4 F= -.75136920E+03 E0= -.75136920E+03  d E =-.751369E+03  mag=    -0.0000
   5 F= -.75248236E+03 E0= -.75248236E+03  d E =-.752482E+03  mag=     0.0000
   6 F= -.75210463E+03 E0= -.75210463E+03  d E =-.752105E+03  mag=     0.0000
   7 F= -.75259551E+03 E0= -.75259551E+03  d E =-.752596E+03  mag=     0.0000
   8 F= -.75234135E+03 E0= -.75234135E+03  d E =-.752341E+03  mag=    -0.0000
   9 F= -.75262120E+03 E0= -.75262120E+03  d E =-.752621E+03  mag=    -0.0000
  10 F= -.75256448E+03 E0= -.75256448E+03  d E =-.752564E+03  mag=    -0.0000
  11 F= -.75264623E+03 E0= -.75264623E+03  d E =-.752646E+03  mag=     0.0000
  12 F= -.75259848E+03 E0= -.75259848E+03  d E =-.752598E+03  mag=     0.0000
  13 F= -.75265563E+03 E0= -.75265563E+03  d E =-.752656E+03  mag=    -0.0000
  14 F= -.75263892E+03 E0= -.75263892E+03  d E =-.752639E+03  mag=     0.0000
  15 F= -.75264935E+03 E0= -.75264935E+03  d E =-.752649E+03  mag=     0.0000
  16 F= -.75261898E+03 E0= -.75261898E+03  d E =-.752619E+03  mag=     0.0000
  17 F= -.75265279E+03 E0= -.75265279E+03  d E =-.752653E+03  mag=     0.0000
  18 F= -.75262744E+03 E0= -.75262744E+03  d E =-.752627E+03  mag=     0.0000
  19 F= -.75265871E+03 E0= -.75265871E+03  d E =-.752659E+03  mag=    -0.0000
  20 F= -.75263695E+03 E0= -.75263695E+03  d E =-.752637E+03  mag=    -0.0000
   1 F= -.75265859E+03 E0= -.75265859E+03  d E =-.665900E-11  mag=    -0.0000

       N       E                     dE             d eps       ncg     rms          rms(c)
...
DAV:   4    -0.752675294463E+03    0.47410E-01   -0.64944E-01  1488   0.246E+00    0.184E+00
DAV:   5    -0.752662671695E+03    0.12623E-01   -0.17550E-01  1568   0.129E+00    0.105E+00
DAV:   6    -0.752659830393E+03    0.28413E-02   -0.47578E-02  1520   0.683E-01    0.400E-01
DAV:   7    -0.752658748333E+03    0.10821E-02   -0.79253E-03  1312   0.314E-01    0.224E-01
DAV:   8    -0.752658573718E+03    0.17461E-03   -0.26841E-03  1456   0.179E-01    0.826E-02
DAV:   9    -0.752658585253E+03   -0.11535E-04   -0.90988E-04  1024   0.104E-01
   1 F= -.75265859E+03 E0= -.75265859E+03  d E =-.665900E-11  mag=    -0.0000

  free  energy   TOTEN  =      -752.65858525 eV
  energy  without entropy=     -752.65858525  energy(sigma->0) =     -752.65858525
```

It has 2 electrons more than the nominal charges would give. It started from PET-MAD's structure, with the bonds round one or two ions bent to hold the extra charge, slightly shaken. In 22 steps F fell by 1.94 eV, E0 ended at −752.6586 eV, and the largest force ended at 0.378 eV/Å. The cell's moment is 0.00 μB. The relaxation and the second sampling of k took 49 min of wall time on 16 CPU cores.

Its atoms are O 1 to 56, S 57 to 71, Ti 72 to 74 and Sn 75 to 80. These are the relaxed atoms nearest to the defect, and any others that moved far or hold much spin, with the moments that VASP found in their spheres.

| Atom | From the defect (Å) | Offset x, y, z (Å) | Moved (Å) | Moment (μB) |
|---|---|---|---|---|
| S64 (the defect's) | 0.00 | 0.00 0.00 0.00 | 0.40 | 0.00 |
| O25 | 1.43 | −0.49 −0.45 −1.27 | 0.21 | 0.00 |
| O13 | 1.60 | −0.99 1.18 0.42 | 0.08 | 0.00 |
| O16 | 2.27 | 1.76 1.16 −0.85 | 0.30 | 0.00 |
| O15 | 2.31 | −1.11 −1.38 1.48 | 0.34 | 0.00 |
| O24 | 2.46 | 1.49 −1.95 −0.09 | 0.14 | 0.00 |
| O23 | 2.64 | 1.30 1.10 2.02 | 0.70 | 0.00 |
| S59 | 2.95 | −2.22 1.87 −0.52 | 0.17 | 0.00 |
| O2 | 3.20 | −1.50 2.24 −1.72 | 0.03 | 0.00 |
| O44 | 3.39 | −3.20 0.82 −0.78 | 0.09 | 0.00 |
| S58 | 3.56 | −0.92 −2.58 2.26 | 0.13 | 0.00 |
| S67 | 3.56 | 2.90 2.01 −0.46 | 0.15 | 0.00 |
| S60 | 3.62 | 1.53 −3.15 −0.89 | 0.11 | 0.00 |
| O9 | 3.75 | 0.67 −3.03 −2.10 | 0.15 | 0.00 |
| O12 | 4.84 | 1.14 1.99 4.26 | 0.60 | 0.00 |

VASP's levels round the last filled one were these, in eV. The second spin's were the same.

```
 spin component 1
 k-point     1 :       0.2300    0.3120    0.3330
  band No.  band energies     occupation
    265       0.8299      1.00000
    266       0.9019      1.00000
    267       1.1060      1.00000
    268       1.1621      1.00000
    269       1.3137      1.00000
    270       1.6276      1.00000
    271       3.7754      0.00000
    272       3.9057      0.00000
    273       3.9756      0.00000
    274       4.0917      0.00000
    275       4.2656      0.00000
    276       4.2811      0.00000
```

The mean potential at the atoms differs from the perfect cell's so that −0.010 eV is added to each, and the perfect cell's highest filled level, 1.586 eV, is taken away. The shares are from VASP's projections on the atoms.

| Band | Level (eV) | Filling | Atoms spanned | Largest shares |
|---|---|---|---|---|
| 270 | 0.03 | 1.00 | 4.2 | Sn79 45%, O20 14%, O53 7% |
| 271 | 2.18 | 0.00 | 2.4 | Ti72 53%, Ti74 38% |

E_defect − E_perfect = −752.6586 − (−766.4444) = 13.786 eV.

With the second sampling of k the same atoms gave this.

```
   1 F= -.75261710E+03 E0= -.75261710E+03  d E =-.620114E-27  mag=    -0.0000
```

There the difference is −752.6171 − (−766.4153) = 13.798 eV. The error bar is √(0.012² + 0.006²), which is rounded to 0.02 eV.

Against the pure elements, with E_F = 0, E_f = 13.786 + (−12.696) − (−7.878) = 8.97 ± 0.02 eV. It becomes 8.97 + (−6.90) − (0.04) = 2.02 eV when fixed by the rival phases. The first start shown for this charge has a formation energy lower by 0.029 eV, and that one counts.

##### Its transition levels

Its lowest states cross where E_F = (8.94 − (8.19))/1 = 0.75 eV, from +1 to 0. This leaves out charge +2, for which no run reached a usable energy, and which could add a level or replace one.

#### The S-on-Sn antisite, on site Sn2

##### Charge +4

VASP printed this energy after each step of the relaxation, in eV, and then these last iterations.

```
   1 F= -.74661579E+03 E0= -.74661148E+03  d E =-.862725E-02
   1 F= -.74907358E+03 E0= -.74907231E+03  d E =-.749074E+03
   2 F= -.75107986E+03 E0= -.75107941E+03  d E =-.751080E+03
   3 F= -.75284437E+03 E0= -.75284401E+03  d E =-.752844E+03
   4 F= -.75281460E+03 E0= -.75281460E+03  d E =-.752815E+03
   5 F= -.75335355E+03 E0= -.75335341E+03  d E =-.753354E+03
   1 F= -.75322337E+03 E0= -.75322337E+03  d E =-.952260E-08
   1 F= -.75383640E+03 E0= -.75383640E+03  d E =-.493581E-07
   1 F= -.75428375E+03 E0= -.75428375E+03  d E =-.473741E-37
   1 F= -.75388042E+03 E0= -.75388042E+03  d E =-.520714E-12
   1 F= -.75451679E+03 E0= -.75451679E+03  d E =-.317725E-11
   1 F= -.75404015E+03 E0= -.75404015E+03  d E =-.562395E-27
   1 F= -.75469373E+03 E0= -.75469373E+03  d E =-.763758E-48
   1 F= -.75488845E+03 E0= -.75488845E+03  d E =-.156609E-12
   1 F= -.75415776E+03 E0= -.75415776E+03  d E =-.723208E-18
   1 F= -.75510973E+03 E0= -.75510973E+03  d E =-.906372E-29
   1 F= -.75505319E+03 E0= -.75505319E+03  d E =-.152818E-48
   1 F= -.75527234E+03 E0= -.75527234E+03  d E =-.356771E-28
   1 F= -.75544773E+03 E0= -.75544773E+03  d E =-.295884E-41
   1 F= -.75502515E+03 E0= -.75502515E+03  d E =-.172839E-48
   1 F= -.75549923E+03 E0= -.75549923E+03  d E =-.412707E-11
   1 F= -.75541816E+03 E0= -.75541816E+03  d E =-.495831E-11
   1 F= -.75558990E+03 E0= -.75558990E+03  d E =-.777397E-43
   1 F= -.75552458E+03 E0= -.75552458E+03  d E =-.807547E-23
   1 F= -.75563535E+03 E0= -.75563535E+03  d E =-.785672E-12
   1 F= -.75560355E+03 E0= -.75560355E+03  d E =-.267148E-12
   1 F= -.75566501E+03 E0= -.75566501E+03  d E =-.172183E-48
   1 F= -.75565641E+03 E0= -.75565641E+03  d E =-.263485E-51
   1 F= -.75565003E+03 E0= -.75565003E+03  d E =-.370763E-50
   1 F= -.75558537E+03 E0= -.75558537E+03  d E =-.671381E-41
   1 F= -.75567101E+03 E0= -.75567101E+03  d E =-.843233E-12
   1 F= -.75561883E+03 E0= -.75561883E+03  d E =-.851978E-49
   1 F= -.75568747E+03 E0= -.75568747E+03  d E =-.411325E-12
   1 F= -.75568577E+03 E0= -.75568577E+03  d E =-.112137E-11
   1 F= -.75565087E+03 E0= -.75565087E+03  d E =-.788624E-14
   1 F= -.75568944E+03 E0= -.75568944E+03  d E =-.166384E-45
   1 F= -.75568467E+03 E0= -.75568467E+03  d E =-.753861E-13
   1 F= -.75567306E+03 E0= -.75567306E+03  d E =-.973888E-52
   1 F= -.75566560E+03 E0= -.75566560E+03  d E =-.261156E-27
   1 F= -.75562498E+03 E0= -.75562498E+03  d E =-.246898E-18
   1 F= -.75568944E+03 E0= -.75568944E+03  d E =-.656721E-47

       N       E                     dE             d eps       ncg     rms          rms(c)
...
DAV:   4    -0.755705727704E+03    0.44893E-01   -0.10796E+00   744   0.286E+00    0.224E+00
DAV:   5    -0.755694680876E+03    0.11047E-01   -0.18050E-01   752   0.126E+00    0.157E+00
DAV:   6    -0.755691566220E+03    0.31147E-02   -0.64031E-02   768   0.804E-01    0.717E-01
DAV:   7    -0.755689742751E+03    0.18235E-02   -0.19248E-02   760   0.489E-01    0.306E-01
DAV:   8    -0.755689374721E+03    0.36803E-03   -0.51323E-03   776   0.257E-01    0.125E-01
DAV:   9    -0.755689436515E+03   -0.61794E-04   -0.15654E-03   632   0.122E-01
   1 F= -.75568944E+03 E0= -.75568944E+03  d E =-.656721E-47

  free  energy   TOTEN  =      -755.68943652 eV
  energy  without entropy=     -755.68943652  energy(sigma->0) =     -755.68943652
```

At this charge every ion could keep its nominal one. It started from the perfect crystal's positions, slightly shaken. In 41 steps F fell by 9.07 eV, E0 ended at −755.6894 eV, and the largest force ended at 0.523 eV/Å. Its electrons are even in number, and this run had no unpaired spins. The relaxation and the second sampling of k took 97 min of wall time on 16 CPU cores.

Its atoms are O 1 to 56, S 57 to 71, Ti 72 to 75 and Sn 76 to 80. These are the relaxed atoms nearest to the defect, and any others that moved far.

| Atom | From the defect (Å) | Offset x, y, z (Å) | Moved (Å) |
|---|---|---|---|
| S64 (the defect's) | 0.00 | 0.00 0.00 0.00 | 0.63 |
| O25 | 1.46 | 0.26 1.11 0.91 | 0.32 |
| O9 | 1.65 | 1.30 −1.01 0.10 | 0.58 |
| O48 | 1.69 | −0.97 −1.11 0.83 | 0.39 |
| O8 | 2.88 | 1.91 0.62 −2.06 | 0.22 |
| S60 | 2.95 | 2.56 −0.97 1.09 | 0.43 |
| S68 | 2.95 | −2.49 −0.89 1.32 | 0.40 |
| O39 | 3.03 | −1.43 2.22 −1.48 | 0.28 |
| O24 | 3.14 | 2.40 0.14 2.02 | 0.31 |
| O52 | 3.25 | −2.41 0.31 2.15 | 0.29 |
| O3 | 3.37 | −1.93 −1.89 −2.01 | 0.24 |
| O37 | 3.39 | −3.31 −0.71 0.11 | 0.44 |
| O22 | 3.46 | 1.48 2.87 −1.25 | 0.26 |
| Ti72 | 3.47 | 1.37 1.76 2.65 | 0.31 |
| O20 | 3.78 | 3.70 −0.70 0.18 | 1.19 |
| O10 | 3.84 | 2.62 −2.26 1.66 | 0.73 |
| O38 | 4.02 | −2.77 −2.11 2.00 | 0.31 |
| O36 | 4.03 | −3.39 0.87 −2.00 | 0.42 |
| O44 | 4.14 | −2.22 3.05 1.70 | 0.33 |
| O11 | 4.53 | 3.75 2.09 −1.44 | 0.43 |
| O31 | 4.57 | 3.60 −2.04 −1.95 | 0.41 |
| Ti74 | 4.89 | −3.66 1.94 2.59 | 0.40 |
| O53 | 4.90 | −4.52 1.56 1.08 | 0.39 |
| Sn79 | 4.90 | −4.83 0.65 −0.57 | 0.80 |

VASP's levels round the last filled one were these, in eV.

```
 k-point     1 :       0.2300    0.3120    0.3330
  band No.  band energies     occupation
    261       0.2499      2.00000
    262       0.3078      2.00000
    263       0.3592      2.00000
    264       0.4375      2.00000
    265       0.9180      2.00000
    266       1.1062      2.00000
    267       3.1796      0.00000
    268       3.2963      0.00000
    269       3.4900      0.00000
    270       3.5611      0.00000
    271       3.7718      0.00000
    272       3.8700      0.00000
```

The mean potential at the atoms differs from the perfect cell's so that +0.371 eV is added to each, and the perfect cell's highest filled level, 1.586 eV, is taken away. The shares are from VASP's projections on the atoms.

| Band | Level (eV) | Filling | Atoms spanned | Largest shares |
|---|---|---|---|---|
| 266 | −0.11 | 1.00 | 5.8 | Sn80 37%, O28 10%, O29 10% |
| 267 | 1.96 | 0.00 | 4.4 | Sn79 45%, O36 8%, O11 7% |
| 268 | 2.08 | 0.00 | 1.4 | Ti72 84%, O15 3% |

VASP's potentials at the atoms were these, in eV.

```
       1 -76.8578       2 -77.1540       3 -76.2353       4 -77.3371       5 -76.7319
       6 -77.1110       7 -77.6745       8 -76.6540       9 -79.1565      10 -77.5939
      11 -78.1143      12 -76.6070      13 -77.8626      14 -77.4631      15 -77.6189
      16 -77.4185      17 -77.5527      18 -77.2931      19 -77.5285      20 -78.5159
      21 -77.2588      22 -77.4428      23 -77.8578      24 -78.3715      25 -78.3216
      26 -76.6060      27 -77.1382      28 -77.0443      29 -76.6452      30 -77.1253
      31 -76.4078      32 -77.5315      33 -76.9033      34 -77.0138      35 -77.3614
      36 -78.2671      37 -77.8908      38 -77.3045      39 -77.6336      40 -76.3407
      41 -77.3404      42 -77.3902      43 -77.3760      44 -77.3644      45 -77.4480
      46 -77.3583      47 -77.9012      48 -78.7331      49 -77.6149      50 -77.8441
      51 -77.0926      52 -77.6126      53 -76.7628      54 -76.5892      55 -76.8593
      56 -77.3781      57 -96.6890      58 -97.0162      59 -97.0479      60 -98.0115
      61 -97.0956      62 -97.0789      63 -94.6142      64 -96.6584      65 -96.8051
      66 -96.8805      67 -96.9180      68 -97.4826      69 -96.7411      70 -97.6643
      71 -94.9096      72 -61.8373      73 -60.9766      74 -61.2580      75 -60.8756
      76-110.5917      77-109.6018      78-110.6650      79-111.6540      80-109.3891
```

The point-charge model gives +3.124 eV for the images. Beyond 4.93 Å the 40 far atoms' potentials differ from the model's by +0.409 V, with a scatter of 0.262 V. So E_corr = 3.124 − (+4)(0.409) = +1.487 eV.

E_defect − E_perfect = −755.6894 − (−766.4444) = 10.755 eV.

With the second sampling of k the same atoms gave this.

```
   1 F= -.75567363E+03 E0= -.75567363E+03  d E =-.219931E-44
```

There the difference is −755.6736 − (−766.4153) = 10.742 eV. The error bar is √(0.013² + 1.048² + 0.006²), which is rounded to 1.05 eV.

Against the pure elements, with E_F = 0, E_f = 10.755 + (1.487) + (−24.338) − (−7.878) + (+4)(1.180) = 0.50 ± 1.05 eV. It becomes 0.50 + (−2.26) − (0.04) = −1.79 eV when fixed by the rival phases.

##### Charge +3

VASP printed this energy after each step of the relaxation, in eV, and then these last iterations.

```
   1 F= -.74521310E+03 E0= -.74521273E+03  d E =-.739153E-03  mag=     2.9747
   1 F= -.74823412E+03 E0= -.74822987E+03  d E =-.748234E+03  mag=    -1.0742
   1 F= -.74844265E+03 E0= -.74844237E+03  d E =-.567431E-03  mag=     1.0005
   1 F= -.75015553E+03 E0= -.75014993E+03  d E =-.112028E-01  mag=     1.9368
   1 F= -.75015047E+03 E0= -.75015047E+03  d E =-.331385E-05  mag=     1.0001
   1 F= -.75075035E+03 E0= -.75075035E+03  d E =-.411793E-33  mag=     1.0000
   1 F= -.75184368E+03 E0= -.75184368E+03  d E =-.592163E-20  mag=     1.0000
   1 F= -.75276514E+03 E0= -.75276514E+03  d E =-.452451E-26  mag=     1.0000
   1 F= -.75217568E+03 E0= -.75217568E+03  d E =-.287594E-12  mag=     0.9999
   1 F= -.75331578E+03 E0= -.75331578E+03  d E =-.105840E-38  mag=     1.0000
   1 F= -.75300786E+03 E0= -.75300786E+03  d E =-.167146E-16  mag=     1.0000
   1 F= -.75350380E+03 E0= -.75350380E+03  d E =-.593334E-26  mag=     1.0000
   1 F= -.75357010E+03 E0= -.75357010E+03  d E =-.759300E-17  mag=     0.9999
   1 F= -.75319303E+03 E0= -.75319303E+03  d E =-.818501E-50  mag=     0.9995
   1 F= -.75338611E+03 E0= -.75338611E+03  d E =-.795975E-13  mag=     1.0000
   1 F= -.75371043E+03 E0= -.75371043E+03  d E =-.755469E-37  mag=     0.9999
   1 F= -.75376857E+03 E0= -.75376857E+03  d E =-.293591E-20  mag=     1.0000
   1 F= -.75369908E+03 E0= -.75369908E+03  d E =-.246650E-49  mag=     0.9998
   1 F= -.75381726E+03 E0= -.75381726E+03  d E =-.131151E-35  mag=     1.0000
   1 F= -.75381201E+03 E0= -.75381201E+03  d E =-.676113E-46  mag=     1.0000
   1 F= -.75380035E+03 E0= -.75380035E+03  d E =-.271580E-27  mag=     1.0000
   1 F= -.75379633E+03 E0= -.75379633E+03  d E =-.237294E-43  mag=     1.0000
   1 F= -.75376147E+03 E0= -.75376147E+03  d E =-.915241E-13  mag=     1.0000
   1 F= -.75383800E+03 E0= -.75383800E+03  d E =-.360481E-11  mag=     1.0000
   1 F= -.75382930E+03 E0= -.75382930E+03  d E =-.131957E-25  mag=     1.0000
   1 F= -.75379937E+03 E0= -.75379937E+03  d E =-.255505E-27  mag=     1.0000
   1 F= -.75385788E+03 E0= -.75385788E+03  d E =-.193747E-41  mag=     1.0000
   1 F= -.75384961E+03 E0= -.75384961E+03  d E =-.453303E-11  mag=     1.0000
   1 F= -.75383874E+03 E0= -.75383874E+03  d E =-.104581E-38  mag=     1.0000
   1 F= -.75381113E+03 E0= -.75381113E+03  d E =-.439737E-37  mag=     1.0000
   1 F= -.75386673E+03 E0= -.75386673E+03  d E =-.318924E-37  mag=     1.0000
   1 F= -.75382476E+03 E0= -.75382476E+03  d E =-.844863E-47  mag=     1.0000
   1 F= -.75387735E+03 E0= -.75387735E+03  d E =-.214250E-41  mag=     1.0000
   1 F= -.75388152E+03 E0= -.75388152E+03  d E =-.222899E-36  mag=     1.0000
   1 F= -.75386777E+03 E0= -.75386777E+03  d E =-.171960E-40  mag=     1.0000
   1 F= -.75388127E+03 E0= -.75388127E+03  d E =-.181491E-40  mag=     1.0000
   1 F= -.75384224E+03 E0= -.75384224E+03  d E =-.152648E-40  mag=     1.0000
   1 F= -.75388700E+03 E0= -.75388700E+03  d E =-.234210E-39  mag=     1.0000
   1 F= -.75387594E+03 E0= -.75387594E+03  d E =-.112566E-34  mag=     1.0000
   1 F= -.75388600E+03 E0= -.75388600E+03  d E =-.349613E-42  mag=     1.0000
   1 F= -.75385946E+03 E0= -.75385946E+03  d E =-.619584E-38  mag=     1.0000
   1 F= -.75388695E+03 E0= -.75388695E+03  d E =-.360945E-45  mag=     1.0000

       N       E                     dE             d eps       ncg     rms          rms(c)
...
DAV:   5    -0.753898846892E+03    0.18820E-01   -0.15447E-01  1575   0.121E+00    0.797E-01
DAV:   6    -0.753892036849E+03    0.68100E-02   -0.38553E-02  1650   0.712E-01    0.480E-01
DAV:   7    -0.753889097406E+03    0.29394E-02   -0.88747E-03  1515   0.376E-01    0.272E-01
DAV:   8    -0.753887020560E+03    0.20768E-02   -0.57538E-03  1545   0.429E-01    0.130E-01
DAV:   9    -0.753887003138E+03    0.17422E-04   -0.40497E-03  1620   0.198E-01    0.104E-01
DAV:  10    -0.753886950877E+03    0.52261E-04   -0.47674E-04  1035   0.107E-01
   1 F= -.75388695E+03 E0= -.75388695E+03  d E =-.360945E-45  mag=     1.0000

  free  energy   TOTEN  =      -753.88695088 eV
  energy  without entropy=     -753.88695088  energy(sigma->0) =     -753.88695088
```

It has 1 electron more than the nominal charges would give. It started from the perfect crystal's positions, with the bonds round one or two ions bent to hold the extra charge, slightly shaken. In 42 steps F fell by 8.67 eV, E0 ended at −753.8869 eV, and the largest force ended at 0.530 eV/Å. The cell's moment is 1.00 μB. The last 40 of those steps, a run of their own, and the second sampling of k took 113 min of wall time on 60 CPU cores.

Its atoms are O 1 to 56, S 57 to 71, Ti 72 to 75 and Sn 76 to 80. These are the relaxed atoms nearest to the defect, and any others that moved far or hold much spin, with the moments that VASP found in their spheres.

| Atom | From the defect (Å) | Offset x, y, z (Å) | Moved (Å) | Moment (μB) |
|---|---|---|---|---|
| S64 (the defect's) | 0.00 | 0.00 0.00 0.00 | 0.63 | 0.00 |
| O25 | 1.46 | 0.17 1.15 0.88 | 0.31 | 0.00 |
| O9 | 1.61 | 1.33 −0.90 0.10 | 0.39 | 0.00 |
| O48 | 1.72 | −0.93 −1.12 0.91 | 0.22 | 0.00 |
| O8 | 2.78 | 1.74 0.96 −1.95 | 0.14 | 0.00 |
| S60 | 2.94 | 2.42 −1.02 1.33 | 0.13 | 0.00 |
| S68 | 2.96 | −2.46 −0.95 1.34 | 0.14 | 0.00 |
| O24 | 3.13 | 2.34 0.24 2.05 | 0.21 | 0.00 |
| O3 | 3.27 | −1.87 −1.72 −2.06 | 0.04 | 0.00 |
| O52 | 3.29 | −2.49 0.27 2.13 | 0.14 | 0.00 |
| O39 | 3.34 | −1.53 2.57 −1.50 | 0.07 | 0.01 |
| O37 | 3.35 | −3.24 −0.86 0.11 | 0.11 | 0.02 |
| Ti72 | 3.42 | 1.24 1.86 2.59 | 0.26 | 0.00 |
| O10 | 3.61 | 2.01 −2.18 2.05 | 0.14 | 0.02 |
| O20 | 3.91 | 3.68 −1.15 0.64 | 0.50 | 0.07 |
| Sn79 | 4.96 | −4.91 0.25 −0.67 | 0.30 | 0.45 |
| O27 | 6.09 | 4.67 0.10 −3.90 | 0.57 | 0.01 |
| S71 | 6.16 | −4.10 −0.63 −4.54 | 0.31 | 0.00 |
| O56 | 7.15 | −3.91 −0.38 −5.97 | 0.44 | 0.00 |

VASP's levels round the last filled one were these, in eV.

```
 spin component 1
 k-point     1 :       0.2300    0.3120    0.3330
  band No.  band energies     occupation
    262       0.3249      1.00000
    263       0.3655      1.00000
    264       0.4102      1.00000
    265       0.8673      1.00000
    266       0.9334      1.00000
    267       0.9980      1.00000
    268       3.2797      0.00000
    269       3.4743      0.00000
    270       3.5530      0.00000
    271       3.8249      0.00000
    272       3.8460      0.00000
    273       4.0156      0.00000
 spin component 2
 k-point     1 :       0.2300    0.3120    0.3330
  band No.  band energies     occupation
    261       0.2969      1.00000
    262       0.3298      1.00000
    263       0.3698      1.00000
    264       0.4285      1.00000
    265       0.8973      1.00000
    266       0.9874      1.00000
    267       2.1192      0.00000
    268       3.2799      0.00000
    269       3.4755      0.00000
    270       3.5536      0.00000
    271       3.8353      0.00000
    272       3.8518      0.00000
```

The mean potential at the atoms differs from the perfect cell's so that +0.295 eV is added to each, and the perfect cell's highest filled level, 1.586 eV, is taken away. The shares are from VASP's projections on the atoms.

| Spin | Band | Level (eV) | Filling | Atoms spanned | Largest shares |
|---|---|---|---|---|---|
| up | 267 | −0.29 | 1.00 | 8.9 | Sn80 29%, O29 8%, Sn79 7% |
| up | 268 | 1.99 | 0.00 | 1.4 | Ti72 85%, O15 3% |
| down | 266 | −0.30 | 1.00 | 7.1 | Sn80 34%, O29 9%, O28 7% |
| down | 267 | 0.83 | 0.00 | 3.2 | Sn79 53%, O36 8%, O20 7% |
| down | 268 | 1.99 | 0.00 | 1.4 | Ti72 85%, O15 3% |

But the nominal charges don't describe this state. The lowest empty orbital is led by Sn79, where an electron's potential energy has changed by −1.4 eV, so that ion has been oxidised.

VASP's potentials at the atoms were these, in eV.

```
       1 -76.8658       2 -77.0791       3 -76.2428       4 -77.1849       5 -76.6899
       6 -77.1911       7 -77.6443       8 -76.4605       9 -79.1596      10 -77.6552
      11 -77.2824      12 -76.6682      13 -77.8177      14 -77.3658      15 -77.6466
      16 -77.4281      17 -77.5268      18 -77.2874      19 -77.3182      20 -77.9696
      21 -77.2681      22 -77.2769      23 -77.8179      24 -78.2054      25 -78.3067
      26 -76.4592      27 -77.4305      28 -77.0879      29 -76.7500      30 -76.9679
      31 -76.3379      32 -77.1780      33 -76.8723      34 -77.0702      35 -77.3277
      36 -77.6412      37 -77.8203      38 -77.4579      39 -77.3863      40 -76.3044
      41 -77.3362      42 -77.2655      43 -77.3189      44 -77.3117      45 -77.4245
      46 -77.2707      47 -77.6574      48 -78.7299      49 -77.5716      50 -77.5744
      51 -76.9594      52 -77.6754      53 -76.6861      54 -76.5303      55 -76.9717
      56 -77.6176      57 -96.6694      58 -97.0572      59 -97.0139      60 -97.7728
      61 -97.1177      62 -96.7871      63 -94.7089      64 -96.6629      65 -96.6929
      66 -96.9335      67 -96.8671      68 -97.5499      69 -96.7091      70 -97.3276
      71 -95.1778      72 -61.8467      73 -60.7877      74 -61.1424      75 -60.8271
      76-110.5435      77-109.6728      78-110.6323      79-110.6924      80-109.5421
```

The point-charge model gives +1.757 eV for the images. Beyond 4.93 Å the 41 far atoms' potentials differ from the model's by +0.358 V, with a scatter of 0.337 V. So E_corr = 1.757 − (+3)(0.358) = +0.684 eV.

E_defect − E_perfect = −753.8869 − (−766.4444) = 12.557 eV.

With the second sampling of k the same atoms gave this.

```
   1 F= -.75387372E+03 E0= -.75387372E+03  d E =-.929768E-14  mag=     1.0000
```

There the difference is −753.8737 − (−766.4153) = 12.542 eV. The error bar is √(0.016² + 1.012² + 0.006²), which is rounded to 1.01 eV.

Against the pure elements, with E_F = 0, E_f = 12.557 + (0.684) + (−24.338) − (−7.878) + (+3)(1.180) = 0.32 ± 1.01 eV. It becomes 0.32 + (−2.26) − (0.04) = −1.97 eV when fixed by the rival phases.

##### Charge +2, started with one S reduced by two

VASP printed this energy after each step of the relaxation, in eV, and then these last iterations.

```
   1 F= -.74685600E+03 E0= -.74685544E+03  d E =-.112289E-02
   1 F= -.75109222E+03 E0= -.75109222E+03  d E =-.751092E+03
   2 F= -.75102476E+03 E0= -.75102476E+03  d E =-.751025E+03
   3 F= -.75148973E+03 E0= -.75148973E+03  d E =-.751490E+03
   4 F= -.75166807E+03 E0= -.75166807E+03  d E =-.751668E+03
   5 F= -.75120842E+03 E0= -.75120842E+03  d E =-.751208E+03
   6 F= -.75207159E+03 E0= -.75207159E+03  d E =-.752072E+03
   7 F= -.75178860E+03 E0= -.75178860E+03  d E =-.751789E+03
   8 F= -.75221392E+03 E0= -.75221392E+03  d E =-.752214E+03
   9 F= -.75178660E+03 E0= -.75178660E+03  d E =-.751787E+03
  10 F= -.75222671E+03 E0= -.75222671E+03  d E =-.752227E+03
  11 F= -.75213568E+03 E0= -.75213568E+03  d E =-.752136E+03
  12 F= -.75229898E+03 E0= -.75229898E+03  d E =-.752299E+03
  13 F= -.75222644E+03 E0= -.75222644E+03  d E =-.752226E+03
  14 F= -.75233059E+03 E0= -.75233059E+03  d E =-.752331E+03
  15 F= -.75231556E+03 E0= -.75231556E+03  d E =-.752316E+03
  16 F= -.75231721E+03 E0= -.75231721E+03  d E =-.752317E+03
  17 F= -.75230486E+03 E0= -.75230486E+03  d E =-.752305E+03
  18 F= -.75230493E+03 E0= -.75230493E+03  d E =-.752305E+03
  19 F= -.75227029E+03 E0= -.75227029E+03  d E =-.752270E+03
  20 F= -.75233745E+03 E0= -.75233745E+03  d E =-.752337E+03
  21 F= -.75226316E+03 E0= -.75226316E+03  d E =-.752263E+03
  22 F= -.75234066E+03 E0= -.75234066E+03  d E =-.752341E+03
  23 F= -.75231511E+03 E0= -.75231511E+03  d E =-.752315E+03
  24 F= -.75234314E+03 E0= -.75234314E+03  d E =-.752343E+03
  25 F= -.75232937E+03 E0= -.75232937E+03  d E =-.752329E+03
  26 F= -.75233371E+03 E0= -.75233371E+03  d E =-.752334E+03
  27 F= -.75231201E+03 E0= -.75231201E+03  d E =-.752312E+03
   1 F= -.75233372E+03 E0= -.75233372E+03  d E =-.106940E-17

       N       E                     dE             d eps       ncg     rms          rms(c)
...
DAV:   5    -0.752342223149E+03    0.76890E-02   -0.25058E-01   752   0.154E+00    0.150E+00
DAV:   6    -0.752337666035E+03    0.45571E-02   -0.79421E-02   784   0.857E-01    0.608E-01
DAV:   7    -0.752334457092E+03    0.32089E-02   -0.17451E-02   728   0.478E-01    0.386E-01
DAV:   8    -0.752333796992E+03    0.66010E-03   -0.55154E-03   800   0.288E-01    0.126E-01
DAV:   9    -0.752333787210E+03    0.97818E-05   -0.18526E-03   656   0.136E-01    0.915E-02
DAV:  10    -0.752333715803E+03    0.71407E-04   -0.36773E-04   320   0.723E-02
   1 F= -.75233372E+03 E0= -.75233372E+03  d E =-.106940E-17

  free  energy   TOTEN  =      -752.33371580 eV
  energy  without entropy=     -752.33371580  energy(sigma->0) =     -752.33371580
```

It has 2 electrons more than the nominal charges would give. It started from the atoms of charge +3, with that cation's neighbours pushed out. In 29 steps F fell by 5.48 eV, E0 ended at −752.3337 eV, and the largest force ended at 0.503 eV/Å. Its electrons are even in number, and this run had no unpaired spins. The relaxation and the second sampling of k took 29 min of wall time on 16 CPU cores.

Its atoms are O 1 to 56, S 57 to 71, Ti 72 to 75 and Sn 76 to 80. These are the relaxed atoms nearest to the defect, and any others that moved far.

| Atom | From the defect (Å) | Offset x, y, z (Å) | Moved (Å) |
|---|---|---|---|
| S64 (the defect's) | 0.00 | 0.00 0.00 0.00 | 0.71 |
| O25 | 1.47 | 0.19 1.20 0.83 | 0.31 |
| O9 | 1.59 | 1.34 −0.86 0.09 | 0.35 |
| O48 | 1.69 | −0.85 −1.06 1.00 | 0.23 |
| O8 | 2.78 | 1.54 1.12 −2.02 | 0.26 |
| S68 | 2.90 | −2.42 −0.87 1.33 | 0.11 |
| S60 | 2.94 | 2.38 −1.03 1.38 | 0.12 |
| O24 | 3.13 | 2.36 0.28 2.04 | 0.14 |
| O3 | 3.18 | −1.74 −1.65 −2.08 | 0.14 |
| O37 | 3.19 | −3.10 −0.74 0.07 | 0.19 |
| O52 | 3.29 | −2.46 0.33 2.16 | 0.11 |
| Ti72 | 3.37 | 1.24 1.89 2.50 | 0.22 |
| O10 | 3.50 | 1.79 −2.09 2.16 | 0.19 |
| O39 | 3.53 | −1.51 2.80 −1.54 | 0.11 |
| O20 | 3.93 | 3.63 −1.30 0.76 | 0.37 |
| O55 | 4.65 | −0.88 0.37 −4.55 | 0.31 |
| S71 | 6.18 | −4.02 −0.52 −4.67 | 0.44 |
| O27 | 6.28 | 4.72 0.21 −4.13 | 0.51 |
| O56 | 7.20 | −3.80 −0.39 −6.10 | 0.40 |

VASP's levels round the last filled one were these, in eV.

```
 k-point     1 :       0.2300    0.3120    0.3330
  band No.  band energies     occupation
    262       0.3220      2.00000
    263       0.3801      2.00000
    264       0.4090      2.00000
    265       0.8592      2.00000
    266       0.9467      2.00000
    267       1.1113      2.00000
    268       3.3045      0.00000
    269       3.4664      0.00000
    270       3.5638      0.00000
    271       3.8406      0.00000
    272       4.0037      0.00000
    273       4.0312      0.00000
```

The mean potential at the atoms differs from the perfect cell's so that +0.237 eV is added to each, and the perfect cell's highest filled level, 1.586 eV, is taken away. The shares are from VASP's projections on the atoms.

| Band | Level (eV) | Filling | Atoms spanned | Largest shares |
|---|---|---|---|---|
| 267 | −0.24 | 1.00 | 4.5 | Sn79 44%, O53 9%, O36 9% |
| 268 | 1.96 | 0.00 | 1.4 | Ti72 85%, O15 3% |
| 269 | 2.12 | 0.00 | 1.4 | Ti72 84%, O13 4%, O23 3% |

VASP's potentials at the atoms were these, in eV.

```
       1 -76.8290       2 -77.0127       3 -76.2908       4 -77.1328       5 -76.6503
       6 -77.2227       7 -77.6691       8 -76.5063       9 -79.0669      10 -77.5175
      11 -77.2930      12 -76.6744      13 -77.7570      14 -77.3317      15 -77.5781
      16 -77.4302      17 -77.6218      18 -77.2828      19 -77.4747      20 -77.4026
      21 -77.2497      22 -77.3442      23 -77.7748      24 -78.0562      25 -78.2163
      26 -76.5362      27 -77.4922      28 -77.0788      29 -76.8855      30 -76.9578
      31 -76.2594      32 -77.2014      33 -76.8153      34 -77.1519      35 -77.3484
      36 -76.9971      37 -77.4191      38 -77.5146      39 -77.3336      40 -76.2999
      41 -77.2336      42 -77.2454      43 -77.3314      44 -77.2212      45 -77.5060
      46 -77.3045      47 -77.5347      48 -78.7608      49 -77.5926      50 -77.5110
      51 -76.7572      52 -77.5957      53 -76.2919      54 -76.5150      55 -77.0144
      56 -77.6676      57 -96.6826      58 -97.0910      59 -96.9775      60 -97.5003
      61 -97.1498      62 -96.8697      63 -94.7994      64 -96.6116      65 -96.6812
      66 -97.0362      67 -96.8389      68 -97.4063      69 -96.6674      70 -97.1028
      71 -95.2405      72 -61.8308      73 -60.7853      74 -60.7051      75 -60.8234
      76-110.5811      77-109.7900      78-110.6173      79-109.3402      80-109.5831
```

The point-charge model gives +0.781 eV for the images. Beyond 4.93 Å the 41 far atoms' potentials differ from the model's by +0.261 V, with a scatter of 0.260 V. So E_corr = 0.781 − (+2)(0.261) = +0.259 eV.

E_defect − E_perfect = −752.3337 − (−766.4444) = 14.111 eV.

With the second sampling of k the same atoms gave this.

```
   1 F= -.75231527E+03 E0= -.75231527E+03  d E =-.615966E-13
```

There the difference is −752.3153 − (−766.4153) = 14.100 eV. The error bar is √(0.011² + 0.520² + 0.015²), which is rounded to 0.52 eV.

Against the pure elements, with E_F = 0, E_f = 14.111 + (0.259) + (−24.338) − (−7.878) + (+2)(1.180) = 0.27 ± 0.52 eV. It becomes 0.27 + (−2.26) − (0.04) = −2.03 eV when fixed by the rival phases.

##### Charge +2, another start

VASP printed this energy after each step of the relaxation, in eV, and then these last iterations.

```
   1 F= -.74502406E+03 E0= -.74501862E+03  d E =-.108933E-01  mag=     2.0023
   1 F= -.74748711E+03 E0= -.74748083E+03  d E =-.747487E+03  mag=     1.3716
   2 F= -.74863131E+03 E0= -.74862777E+03  d E =-.748631E+03  mag=     0.3342
   3 F= -.74896931E+03 E0= -.74896931E+03  d E =-.748969E+03  mag=    -0.0000
   4 F= -.74900773E+03 E0= -.74900773E+03  d E =-.749008E+03  mag=     0.0000
   5 F= -.74962960E+03 E0= -.74962960E+03  d E =-.749630E+03  mag=     0.0000
   6 F= -.75023071E+03 E0= -.75023071E+03  d E =-.750231E+03  mag=    -0.0000
   7 F= -.74924038E+03 E0= -.74924038E+03  d E =-.749240E+03  mag=    -0.0000
   8 F= -.75067997E+03 E0= -.75067997E+03  d E =-.750680E+03  mag=    -0.0000
   9 F= -.74984785E+03 E0= -.74984785E+03  d E =-.749848E+03  mag=     0.0000
  10 F= -.75083265E+03 E0= -.75083265E+03  d E =-.750833E+03  mag=     0.0000
  11 F= -.75050855E+03 E0= -.75050855E+03  d E =-.750509E+03  mag=     0.0000
  12 F= -.75094721E+03 E0= -.75094721E+03  d E =-.750947E+03  mag=     0.0000
  13 F= -.75092749E+03 E0= -.75092749E+03  d E =-.750927E+03  mag=     0.0000
  14 F= -.75095621E+03 E0= -.75095621E+03  d E =-.750956E+03  mag=     0.0000
  15 F= -.75082925E+03 E0= -.75082925E+03  d E =-.750829E+03  mag=     0.0000
  16 F= -.75102209E+03 E0= -.75102209E+03  d E =-.751022E+03  mag=     0.0000
  17 F= -.75097823E+03 E0= -.75097823E+03  d E =-.750978E+03  mag=     0.0000
  18 F= -.75104362E+03 E0= -.75104362E+03  d E =-.751044E+03  mag=     0.0000
  19 F= -.75102899E+03 E0= -.75102899E+03  d E =-.751029E+03  mag=     0.0000
  20 F= -.75103308E+03 E0= -.75103308E+03  d E =-.751033E+03  mag=     0.0000
  21 F= -.75101393E+03 E0= -.75101393E+03  d E =-.751014E+03  mag=     0.0000
  22 F= -.75102515E+03 E0= -.75102515E+03  d E =-.751025E+03  mag=     0.0000
  23 F= -.75097079E+03 E0= -.75097079E+03  d E =-.750971E+03  mag=     0.0000
  24 F= -.75105369E+03 E0= -.75105369E+03  d E =-.751054E+03  mag=     0.0000
  25 F= -.75104473E+03 E0= -.75104473E+03  d E =-.751045E+03  mag=     0.0000
  26 F= -.75103439E+03 E0= -.75103439E+03  d E =-.751034E+03  mag=     0.0000
  27 F= -.75102519E+03 E0= -.75102519E+03  d E =-.751025E+03  mag=    -0.0000
  28 F= -.75101272E+03 E0= -.75101272E+03  d E =-.751013E+03  mag=     0.0000
  29 F= -.75101603E+03 E0= -.75101603E+03  d E =-.751016E+03  mag=    -0.0000
  30 F= -.75095230E+03 E0= -.75095230E+03  d E =-.750952E+03  mag=     0.0000
  31 F= -.75104897E+03 E0= -.75104897E+03  d E =-.751049E+03  mag=     0.0000
   1 F= -.75104964E+03 E0= -.75104964E+03  d E =-.401833E-24  mag=     0.0000

       N       E                     dE             d eps       ncg     rms          rms(c)
DAV:   1    -0.751049640165E+03   -0.75105E+03   -0.18012E-05   608   0.983E-03    0.653E-03
DAV:   2    -0.751049640814E+03   -0.64894E-06   -0.44997E-06   608   0.560E-03    0.490E-03
DAV:   3    -0.751049640924E+03   -0.10963E-06   -0.17450E-06   608   0.293E-03
   1 F= -.75104964E+03 E0= -.75104964E+03  d E =-.401833E-24  mag=     0.0000

  free  energy   TOTEN  =      -751.04964092 eV
  energy  without entropy=     -751.04964092  energy(sigma->0) =     -751.04964092
```

It has 2 electrons more than the nominal charges would give. It started from the perfect crystal's positions, with the bonds round one or two ions bent to hold the extra charge, slightly shaken. In 33 steps F fell by 6.03 eV, E0 ended at −751.0496 eV, and the largest force ended at 0.524 eV/Å. The cell's moment is 0.00 μB. The relaxation and the second sampling of k took 112 min of wall time on 16 CPU cores.

Its atoms are O 1 to 56, S 57 to 71, Ti 72 to 75 and Sn 76 to 80. These are the relaxed atoms nearest to the defect, and any others that moved far or hold much spin, with the moments that VASP found in their spheres.

| Atom | From the defect (Å) | Offset x, y, z (Å) | Moved (Å) | Moment (μB) |
|---|---|---|---|---|
| S64 (the defect's) | 0.00 | 0.00 0.00 0.00 | 0.70 | 0.42 |
| O25 | 1.48 | 0.66 0.94 0.95 | 0.29 | 0.18 |
| O48 | 1.68 | −0.55 −1.30 0.91 | 0.32 | 0.02 |
| O9 | 2.49 | 2.11 −1.29 0.21 | 0.15 | 0.03 |
| S68 | 2.81 | −2.06 −1.24 1.45 | 0.15 | 0.01 |
| O39 | 2.93 | −1.10 2.31 −1.42 | 0.11 | −0.01 |
| O8 | 3.05 | 2.26 0.71 −1.93 | 0.06 | 0.00 |
| O52 | 3.10 | −2.09 −0.04 2.28 | 0.07 | 0.00 |
| O37 | 3.10 | −2.87 −1.15 0.24 | 0.14 | −0.01 |
| O3 | 3.14 | −1.47 −1.96 −1.96 | 0.11 | 0.00 |
| Ti72 | 3.49 | 1.78 1.47 2.61 | 0.20 | 0.00 |
| O36 | 3.49 | −2.90 0.76 −1.78 | 0.33 | −0.07 |
| S60 | 3.51 | 2.94 −1.35 1.37 | 0.15 | 0.01 |
| O24 | 3.56 | 2.78 −0.09 2.22 | 0.15 | 0.01 |
| Sn79 | 4.60 | −4.58 −0.07 −0.46 | 0.22 | −0.43 |
| O20 | 4.71 | 4.40 −1.35 1.01 | 0.23 | −0.11 |

VASP's levels round the last filled one were these, in eV.

```
 spin component 1
 k-point     1 :       0.2300    0.3120    0.3330
  band No.  band energies     occupation
    262       0.2880      1.00000
    263       0.3278      1.00000
    264       0.3654      1.00000
    265       0.8857      1.00000
    266       1.0368      1.00000
    267       1.5535      1.00000
    268       2.2355      0.00000
    269       3.3939      0.00000
    270       3.5928      0.00000
    271       3.7133      0.00000
    272       3.8719      0.00000
    273       3.8801      0.00000
 spin component 2
 k-point     1 :       0.2300    0.3120    0.3330
  band No.  band energies     occupation
    262       0.2828      1.00000
    263       0.3237      1.00000
    264       0.3559      1.00000
    265       0.8781      1.00000
    266       1.0248      1.00000
    267       1.0651      1.00000
    268       3.2457      0.00000
    269       3.4801      0.00000
    270       3.6350      0.00000
    271       3.7925      0.00000
    272       3.8706      0.00000
    273       3.9392      0.00000
```

The mean potential at the atoms differs from the perfect cell's so that +0.256 eV is added to each, and the perfect cell's highest filled level, 1.586 eV, is taken away. The shares are from VASP's projections on the atoms.

| Spin | Band | Level (eV) | Filling | Atoms spanned | Largest shares |
|---|---|---|---|---|---|
| up | 267 | 0.22 | 1.00 | 3.6 | S64 46%, O25 24%, O9 7% |
| up | 268 | 0.91 | 0.00 | 3.4 | Sn79 52%, O20 12%, O36 8% |
| up | 269 | 2.06 | 0.00 | 1.4 | Ti72 85%, O15 3% |
| down | 267 | −0.27 | 1.00 | 9.7 | Sn77 21%, Sn79 20%, O20 6% |
| down | 268 | 1.92 | 0.00 | 3 | Ti72 52%, S64 23%, O25 7% |

But the nominal charges don't describe this state. The lowest empty orbital is led by Sn79, where an electron's potential energy has changed by −1.3 eV, so that ion has been oxidised.

VASP's potentials at the atoms were these, in eV.

```
       1 -76.8398       2 -76.9882       3 -76.4293       4 -77.3861       5 -76.6606
       6 -77.1766       7 -77.7385       8 -76.4310       9 -76.4881      10 -77.0825
      11 -77.3778      12 -76.6894      13 -77.4897      14 -77.5422      15 -77.4997
      16 -77.4366      17 -77.5518      18 -77.4825      19 -77.4737      20 -77.4301
      21 -77.3655      22 -77.4622      23 -77.6730      24 -77.6207      25 -78.1799
      26 -76.5965      27 -77.1592      28 -77.2281      29 -76.8419      30 -77.0598
      31 -76.5581      32 -77.2342      33 -76.6953      34 -77.0438      35 -77.3447
      36 -77.5119      37 -77.9655      38 -77.5992      39 -77.4793      40 -76.3193
      41 -77.3498      42 -77.3507      43 -77.3302      44 -77.2631      45 -77.4403
      46 -77.3799      47 -77.7839      48 -78.8359      49 -77.6001      50 -77.6826
      51 -76.9903      52 -77.8051      53 -76.6518      54 -76.7433      55 -77.1143
      56 -77.2082      57 -96.8748      58 -97.0371      59 -96.8971      60 -96.7909
      61 -97.1486      62 -96.8803      63 -94.8640      64 -95.1611      65 -96.8307
      66 -96.9673      67 -96.9077      68 -97.6344      69 -96.7521      70 -97.3915
      71 -94.9237      72 -61.7020      73 -60.9356      74 -61.0811      75 -60.9595
      76-110.6515      77-109.4456      78-110.7700      79-110.5410      80-109.6679
```

The point-charge model gives +0.781 eV for the images. Beyond 4.93 Å the 39 far atoms' potentials differ from the model's by +0.271 V, with a scatter of 0.212 V. So E_corr = 0.781 − (+2)(0.271) = +0.239 eV.

E_defect − E_perfect = −751.0496 − (−766.4444) = 15.395 eV.

With the second sampling of k the same atoms gave this.

```
   1 F= -.75103623E+03 E0= -.75103623E+03  d E =-.146400E-13  mag=     0.0000
```

There the difference is −751.0362 − (−766.4153) = 15.379 eV. The error bar is √(0.016² + 0.423² + 0.010²), which is rounded to 0.43 eV.

Against the pure elements, with E_F = 0, E_f = 15.395 + (0.239) + (−24.338) − (−7.878) + (+2)(1.180) = 1.53 ± 0.43 eV. It becomes 1.53 + (−2.26) − (0.04) = −0.76 eV when fixed by the rival phases. The first start shown for this charge has a formation energy lower by 1.264 eV, and that one counts.

##### Charge +1

VASP printed this energy after each step of the relaxation, in eV, and then these last iterations.

```
   1 F= -.74210180E+03 E0= -.74209850E+03  d E =-.659408E-02  mag=     1.3253
   1 F= -.74613254E+03 E0= -.74613254E+03  d E =-.746133E+03  mag=     0.9999
   2 F= -.74718927E+03 E0= -.74718926E+03  d E =-.747189E+03  mag=     1.0003
   3 F= -.74735485E+03 E0= -.74735485E+03  d E =-.747355E+03  mag=     0.9999
   4 F= -.74789299E+03 E0= -.74789299E+03  d E =-.747893E+03  mag=     1.0000
   5 F= -.74834361E+03 E0= -.74834361E+03  d E =-.748344E+03  mag=     1.0000
   6 F= -.74861844E+03 E0= -.74861844E+03  d E =-.748618E+03  mag=     1.0000
   7 F= -.74654838E+03 E0= -.74654838E+03  d E =-.746548E+03  mag=     1.0000
   8 F= -.74892082E+03 E0= -.74892082E+03  d E =-.748921E+03  mag=     0.9999
   9 F= -.74908119E+03 E0= -.74908119E+03  d E =-.749081E+03  mag=     1.0000
  10 F= -.74875489E+03 E0= -.74875489E+03  d E =-.748755E+03  mag=     1.0000
  11 F= -.74923552E+03 E0= -.74923552E+03  d E =-.749236E+03  mag=     1.0000
  12 F= -.74910834E+03 E0= -.74910834E+03  d E =-.749108E+03  mag=     1.0000
  13 F= -.74930186E+03 E0= -.74930186E+03  d E =-.749302E+03  mag=     1.0000
  14 F= -.74917896E+03 E0= -.74917896E+03  d E =-.749179E+03  mag=     1.0000
  15 F= -.74931950E+03 E0= -.74931950E+03  d E =-.749320E+03  mag=     1.0000
  16 F= -.74924479E+03 E0= -.74924479E+03  d E =-.749245E+03  mag=     1.0000
  17 F= -.74931385E+03 E0= -.74931385E+03  d E =-.749314E+03  mag=     1.0000
  18 F= -.74929436E+03 E0= -.74929436E+03  d E =-.749294E+03  mag=     1.0000
  19 F= -.74928356E+03 E0= -.74928356E+03  d E =-.749284E+03  mag=     1.0000
  20 F= -.74924398E+03 E0= -.74924398E+03  d E =-.749244E+03  mag=     1.0000
  21 F= -.74932501E+03 E0= -.74932501E+03  d E =-.749325E+03  mag=     1.0000
  22 F= -.74925006E+03 E0= -.74925006E+03  d E =-.749250E+03  mag=     1.0000
   1 F= -.74932503E+03 E0= -.74932503E+03  d E =-.358822E-19  mag=     1.0000

       N       E                     dE             d eps       ncg     rms          rms(c)
...
DAV:   5    -0.749336365967E+03    0.20517E-01   -0.32144E-01  1536   0.181E+00    0.145E+00
DAV:   6    -0.749329790432E+03    0.65755E-02   -0.90997E-02  1592   0.103E+00    0.637E-01
DAV:   7    -0.749326190096E+03    0.36003E-02   -0.18246E-02  1536   0.485E-01    0.355E-01
DAV:   8    -0.749325309415E+03    0.88068E-03   -0.90389E-03  1560   0.334E-01    0.176E-01
DAV:   9    -0.749325118983E+03    0.19043E-03   -0.31458E-03  1568   0.192E-01    0.116E-01
DAV:  10    -0.749325026747E+03    0.92236E-04   -0.61836E-04   944   0.972E-02
   1 F= -.74932503E+03 E0= -.74932503E+03  d E =-.358822E-19  mag=     1.0000

  free  energy   TOTEN  =      -749.32502675 eV
  energy  without entropy=     -749.32502675  energy(sigma->0) =     -749.32502675
```

It has 3 electrons more than the nominal charges would give. It started from the perfect crystal's positions, with the bonds round one or two ions bent to hold the extra charge, slightly shaken. In 24 steps F fell by 7.22 eV, E0 ended at −749.3250 eV, and the largest force ended at 0.550 eV/Å. The cell's moment is 1.00 μB. The relaxation and the second sampling of k took 53 min of wall time on 16 CPU cores.

Its atoms are O 1 to 56, S 57 to 71, Ti 72 to 75 and Sn 76 to 80. These are the relaxed atoms nearest to the defect, and any others that moved far or hold much spin, with the moments that VASP found in their spheres.

| Atom | From the defect (Å) | Offset x, y, z (Å) | Moved (Å) | Moment (μB) |
|---|---|---|---|---|
| S64 (the defect's) | 0.00 | 0.00 0.00 0.00 | 0.68 | 0.42 |
| O25 | 1.49 | 0.65 0.97 0.92 | 0.27 | 0.17 |
| O48 | 1.66 | −0.52 −1.26 0.95 | 0.29 | 0.03 |
| O9 | 2.50 | 2.13 −1.27 0.25 | 0.13 | 0.03 |
| S68 | 2.79 | −2.07 −1.20 1.44 | 0.11 | 0.01 |
| O8 | 2.97 | 2.09 0.81 −1.96 | 0.15 | 0.00 |
| O39 | 3.05 | −1.08 2.46 −1.44 | 0.05 | 0.00 |
| O3 | 3.05 | −1.36 −1.93 −1.93 | 0.08 | 0.00 |
| O37 | 3.07 | −2.85 −1.11 0.24 | 0.07 | 0.00 |
| O52 | 3.10 | −2.09 −0.01 2.29 | 0.02 | 0.00 |
| O36 | 3.43 | −2.72 0.78 −1.94 | 0.08 | 0.00 |
| Ti72 | 3.45 | 1.74 1.50 2.58 | 0.20 | 0.01 |
| S60 | 3.54 | 2.93 −1.36 1.43 | 0.10 | 0.00 |
| O24 | 3.55 | 2.74 −0.06 2.25 | 0.12 | 0.01 |

VASP's levels round the last filled one were these, in eV.

```
 spin component 1
 k-point     1 :       0.2300    0.3120    0.3330
  band No.  band energies     occupation
    263       0.3346      1.00000
    264       0.3835      1.00000
    265       0.7916      1.00000
    266       0.9984      1.00000
    267       1.2908      1.00000
    268       1.6301      1.00000
    269       3.3785      0.00000
    270       3.6029      0.00000
    271       3.7312      0.00000
    272       3.8942      0.00000
    273       4.0339      0.00000
    274       4.0590      0.00000
 spin component 2
 k-point     1 :       0.2300    0.3120    0.3330
  band No.  band energies     occupation
    262       0.3205      1.00000
    263       0.3546      1.00000
    264       0.4219      1.00000
    265       0.7932      1.00000
    266       1.0068      1.00000
    267       1.3219      1.00000
    268       3.2333      0.00000
    269       3.4749      0.00000
    270       3.6604      0.00000
    271       3.8699      0.00000
    272       3.9068      0.00000
    273       4.0430      0.00000
```

The mean potential at the atoms differs from the perfect cell's so that +0.200 eV is added to each, and the perfect cell's highest filled level, 1.586 eV, is taken away. The shares are from VASP's projections on the atoms.

| Spin | Band | Level (eV) | Filling | Atoms spanned | Largest shares |
|---|---|---|---|---|---|
| up | 268 | 0.24 | 1.00 | 4.3 | S64 42%, O25 20%, O9 9% |
| up | 269 | 1.99 | 0.00 | 1.4 | Ti72 85%, O15 3% |
| down | 267 | −0.06 | 1.00 | 4.2 | Sn79 45%, O20 13%, O53 7% |
| down | 268 | 1.85 | 0.00 | 2.8 | Ti72 56%, S64 21%, O25 6% |
| down | 269 | 2.09 | 0.00 | 1.7 | Ti72 76%, S64 6%, O25 3% |

VASP's potentials at the atoms were these, in eV.

```
       1 -77.0182       2 -77.0342       3 -76.4220       4 -77.2795       5 -76.6855
       6 -77.3143       7 -77.7705       8 -76.5233       9 -76.2469      10 -76.9850
      11 -77.3799      12 -76.7827      13 -77.4909      14 -77.4483      15 -77.6190
      16 -77.4440      17 -77.6389      18 -77.3956      19 -77.5441      20 -76.7208
      21 -77.3584      22 -77.4800      23 -77.7336      24 -77.5197      25 -78.1755
      26 -76.4536      27 -77.2067      28 -77.2535      29 -76.8980      30 -77.0242
      31 -76.4012      32 -77.2774      33 -76.6625      34 -77.2567      35 -77.2797
      36 -76.8194      37 -77.4765      38 -77.6256      39 -77.3369      40 -76.3502
      41 -77.3082      42 -77.3532      43 -77.2982      44 -77.1881      45 -77.5673
      46 -77.4241      47 -77.5858      48 -78.7987      49 -77.7133      50 -77.5428
      51 -76.8940      52 -77.6960      53 -76.3241      54 -76.6762      55 -77.1570
      56 -77.3022      57 -96.8326      58 -97.1923      59 -96.9070      60 -96.5343
      61 -97.2498      62 -96.9430      63 -94.9236      64 -95.1329      65 -96.8077
      66 -97.0795      67 -96.9123      68 -97.4521      69 -96.7317      70 -97.0676
      71 -94.9786      72 -61.6894      73 -60.8743      74 -60.6566      75 -60.9469
      76-110.6898      77-109.5728      78-110.7063      79-109.2024      80-109.8043
```

The point-charge model gives +0.195 eV for the images. Beyond 4.93 Å the 39 far atoms' potentials differ from the model's by +0.225 V, with a scatter of 0.223 V. So E_corr = 0.195 − (+1)(0.225) = −0.030 eV.

E_defect − E_perfect = −749.3250 − (−766.4444) = 17.119 eV.

With the second sampling of k the same atoms gave this.

```
   1 F= -.74930529E+03 E0= -.74930529E+03  d E =-.407329E-27  mag=     1.0000
```

There the difference is −749.3053 − (−766.4153) = 17.110 eV. The error bar is √(0.009² + 0.223² + 0.006²), which is rounded to 0.23 eV.

Against the pure elements, with E_F = 0, E_f = 17.119 + (−0.030) + (−24.338) − (−7.878) + (+1)(1.180) = 1.81 ± 0.23 eV. It becomes 1.81 + (−2.26) − (0.04) = −0.49 eV when fixed by the rival phases.

##### Charge 0

VASP printed this energy after each step of the relaxation, in eV, and then these last iterations.

```
   1 F= -.74008728E+03 E0= -.74008728E+03  d E =-.348527E-12  mag=     0.0032
   1 F= -.74542298E+03 E0= -.74542298E+03  d E =-.745423E+03  mag=    -0.0001
   2 F= -.74351762E+03 E0= -.74351762E+03  d E =-.743518E+03  mag=    -0.0001
   3 F= -.74595625E+03 E0= -.74595625E+03  d E =-.745956E+03  mag=    -0.0000
   4 F= -.74517854E+03 E0= -.74517854E+03  d E =-.745179E+03  mag=     0.0000
   5 F= -.74622743E+03 E0= -.74622743E+03  d E =-.746227E+03  mag=    -0.0001
   6 F= -.74638370E+03 E0= -.74638370E+03  d E =-.746384E+03  mag=    -0.0003
   7 F= -.74593520E+03 E0= -.74593520E+03  d E =-.745935E+03  mag=    -0.0001
   8 F= -.74649560E+03 E0= -.74649560E+03  d E =-.746496E+03  mag=    -0.0001
   9 F= -.74632364E+03 E0= -.74632364E+03  d E =-.746324E+03  mag=    -0.0001
  10 F= -.74653259E+03 E0= -.74653259E+03  d E =-.746533E+03  mag=     0.0001
  11 F= -.74640538E+03 E0= -.74640538E+03  d E =-.746405E+03  mag=     0.0001
  12 F= -.74654401E+03 E0= -.74654401E+03  d E =-.746544E+03  mag=     0.0000
  13 F= -.74650448E+03 E0= -.74650448E+03  d E =-.746504E+03  mag=     0.0000
  14 F= -.74654639E+03 E0= -.74654639E+03  d E =-.746546E+03  mag=     0.0001
  15 F= -.74652261E+03 E0= -.74652261E+03  d E =-.746523E+03  mag=    -0.0000
  16 F= -.74654722E+03 E0= -.74654722E+03  d E =-.746547E+03  mag=    -0.0000
  17 F= -.74653520E+03 E0= -.74653520E+03  d E =-.746535E+03  mag=    -0.0000
  18 F= -.74653512E+03 E0= -.74653512E+03  d E =-.746535E+03  mag=     0.0000
  19 F= -.74649985E+03 E0= -.74649985E+03  d E =-.746500E+03  mag=    -0.0000
   1 F= -.74653518E+03 E0= -.74653518E+03  d E =-.799240E-11  mag=    -0.0000

       N       E                     dE             d eps       ncg     rms          rms(c)
...
DAV:   4    -0.746591766580E+03    0.61291E-01   -0.10573E+00  1648   0.332E+00    0.234E+00
DAV:   5    -0.746538723112E+03    0.53043E-01   -0.23417E-01  1600   0.162E+00    0.115E+00
DAV:   6    -0.746536612101E+03    0.21110E-02   -0.71960E-02  1376   0.753E-01    0.531E-01
DAV:   7    -0.746535607913E+03    0.10042E-02   -0.12175E-02  1536   0.391E-01    0.285E-01
DAV:   8    -0.746535322046E+03    0.28587E-03   -0.65260E-03  1528   0.254E-01    0.169E-01
DAV:   9    -0.746535183124E+03    0.13892E-03   -0.12212E-03  1296   0.122E-01
   1 F= -.74653518E+03 E0= -.74653518E+03  d E =-.799240E-11  mag=    -0.0000

  free  energy   TOTEN  =      -746.53518312 eV
  energy  without entropy=     -746.53518312  energy(sigma->0) =     -746.53518312
```

It has 4 electrons more than the nominal charges would give. It started from PET-MAD's structure, with the bonds round one or two ions bent to hold the extra charge, slightly shaken. In 21 steps F fell by 6.45 eV, E0 ended at −746.5352 eV, and the largest force ended at 0.561 eV/Å. The cell's moment is 0.00 μB. The relaxation and the second sampling of k took 37 min of wall time on 16 CPU cores.

Its atoms are O 1 to 56, S 57 to 71, Ti 72 to 75 and Sn 76 to 80. These are the relaxed atoms nearest to the defect, and any others that moved far or hold much spin, with the moments that VASP found in their spheres.

| Atom | From the defect (Å) | Offset x, y, z (Å) | Moved (Å) | Moment (μB) |
|---|---|---|---|---|
| S64 (the defect's) | 0.00 | 0.00 0.00 0.00 | 0.82 | 0.00 |
| O25 | 1.56 | 0.90 0.81 0.99 | 0.25 | 0.00 |
| O48 | 1.71 | −0.37 −1.39 0.92 | 0.30 | 0.00 |
| S68 | 2.72 | −1.88 −1.35 1.42 | 0.09 | 0.00 |
| O9 | 2.74 | 2.41 −1.27 0.27 | 0.11 | 0.00 |
| O39 | 2.92 | −0.93 2.32 −1.50 | 0.05 | 0.00 |
| O37 | 3.01 | −2.71 −1.27 0.25 | 0.08 | 0.00 |
| O52 | 3.02 | −1.95 −0.17 2.30 | 0.02 | 0.00 |
| O3 | 3.08 | −1.22 −2.06 −1.93 | 0.07 | 0.00 |
| O8 | 3.15 | 2.30 0.64 −2.06 | 0.10 | 0.00 |
| O36 | 3.32 | −2.58 0.65 −1.99 | 0.05 | 0.00 |
| Ti72 | 3.35 | 1.85 1.33 2.46 | 0.13 | 0.00 |
| O44 | 3.47 | −1.67 2.58 1.61 | 0.02 | 0.00 |
| O22 | 3.57 | 1.71 2.86 −1.28 | 0.04 | 0.00 |
| O38 | 3.94 | −2.05 −2.59 2.14 | 0.31 | 0.00 |

These pairs are much closer than any of their kind in the perfect crystal: S–S at 2.72 Å.

VASP's levels round the last filled one were these, in eV. The second spin's were the same.

```
 spin component 1
 k-point     1 :       0.2300    0.3120    0.3330
  band No.  band energies     occupation
    263       0.4192      1.00000
    264       0.6109      1.00000
    265       0.8204      1.00000
    266       1.0508      1.00000
    267       1.3554      1.00000
    268       2.4730      1.00000
    269       3.7717      0.00000
    270       3.9102      0.00000
    271       3.9586      0.00000
    272       4.0088      0.00000
    273       4.0380      0.00000
    274       4.0876      0.00000
```

The mean potential at the atoms differs from the perfect cell's so that +0.178 eV is added to each, and the perfect cell's highest filled level, 1.586 eV, is taken away. The shares are from VASP's projections on the atoms.

| Band | Level (eV) | Filling | Atoms spanned | Largest shares |
|---|---|---|---|---|
| 268 | 1.07 | 1.00 | 3.1 | S64 52%, Ti72 18%, O25 12% |
| 269 | 2.36 | 0.00 | 2.3 | Ti75 57%, Ti73 33% |

E_defect − E_perfect = −746.5352 − (−766.4444) = 19.909 eV.

With the second sampling of k the same atoms gave this.

```
   1 F= -.74651544E+03 E0= -.74651544E+03  d E =-.482721E-11  mag=    -0.0000
```

There the difference is −746.5154 − (−766.4153) = 19.900 eV. The error bar is √(0.009² + 0.018²), which is rounded to 0.02 eV.

Against the pure elements, with E_F = 0, E_f = 19.909 + (−24.338) − (−7.878) = 3.45 ± 0.02 eV. It becomes 3.45 + (−2.26) − (0.04) = 1.15 eV when fixed by the rival phases.

##### Its transition levels

Its lowest states cross where E_F = (1.81 − (0.27))/1 = 1.54 eV, from +2 to +1 and E_F = (3.45 − (1.81))/1 = 1.64 eV, from +1 to 0.

#### The O vacancy, on site O3

##### Charge +2

VASP printed this energy after each step of the relaxation, in eV, and then these last iterations.

```
   1 F= -.76058805E+03 E0= -.76058475E+03  d E =-.659739E-02
   1 F= -.76014776E+03 E0= -.76014776E+03  d E =-.760148E+03
   2 F= -.76109125E+03 E0= -.76108992E+03  d E =-.761091E+03
   3 F= -.76088613E+03 E0= -.76088612E+03  d E =-.760886E+03
   4 F= -.76137282E+03 E0= -.76137280E+03  d E =-.761373E+03
   5 F= -.76165073E+03 E0= -.76165073E+03  d E =-.761651E+03
   6 F= -.76145556E+03 E0= -.76145556E+03  d E =-.761456E+03
   7 F= -.76181903E+03 E0= -.76181903E+03  d E =-.761819E+03
   8 F= -.76169737E+03 E0= -.76169737E+03  d E =-.761697E+03
   9 F= -.76192003E+03 E0= -.76192003E+03  d E =-.761920E+03
  10 F= -.76160608E+03 E0= -.76160608E+03  d E =-.761606E+03
  11 F= -.76199566E+03 E0= -.76199566E+03  d E =-.761996E+03
  12 F= -.76162301E+03 E0= -.76162301E+03  d E =-.761623E+03
  13 F= -.76206158E+03 E0= -.76206158E+03  d E =-.762062E+03
  14 F= -.76188602E+03 E0= -.76188602E+03  d E =-.761886E+03
  15 F= -.76208671E+03 E0= -.76208671E+03  d E =-.762087E+03
  16 F= -.76193543E+03 E0= -.76193543E+03  d E =-.761935E+03
  17 F= -.76212701E+03 E0= -.76212701E+03  d E =-.762127E+03
  18 F= -.76200450E+03 E0= -.76200450E+03  d E =-.762004E+03
  19 F= -.76215655E+03 E0= -.76215655E+03  d E =-.762157E+03
  20 F= -.76209031E+03 E0= -.76209031E+03  d E =-.762090E+03
  21 F= -.76217351E+03 E0= -.76217351E+03  d E =-.762174E+03
  22 F= -.76213807E+03 E0= -.76213807E+03  d E =-.762138E+03
  23 F= -.76218062E+03 E0= -.76218062E+03  d E =-.762181E+03
  24 F= -.76216858E+03 E0= -.76216858E+03  d E =-.762169E+03
  25 F= -.76217684E+03 E0= -.76217684E+03  d E =-.762177E+03
  26 F= -.76215815E+03 E0= -.76215815E+03  d E =-.762158E+03
  27 F= -.76217460E+03 E0= -.76217460E+03  d E =-.762175E+03
  28 F= -.76210160E+03 E0= -.76210160E+03  d E =-.762102E+03
  29 F= -.76218137E+03 E0= -.76218137E+03  d E =-.762181E+03
  30 F= -.76215677E+03 E0= -.76215677E+03  d E =-.762157E+03
   1 F= -.76218131E+03 E0= -.76218131E+03  d E =-.696928E-14

       N       E                     dE             d eps       ncg     rms          rms(c)
...
DAV:   4    -0.762189627913E+03    0.41444E-02   -0.52725E-01   720   0.214E+00    0.167E+00
DAV:   5    -0.762185459051E+03    0.41689E-02   -0.10798E-01   760   0.102E+00    0.972E-01
DAV:   6    -0.762183188806E+03    0.22702E-02   -0.41417E-02   784   0.597E-01    0.446E-01
DAV:   7    -0.762181528041E+03    0.16608E-02   -0.75238E-03   736   0.291E-01    0.251E-01
DAV:   8    -0.762181301558E+03    0.22648E-03   -0.33477E-03   728   0.183E-01    0.102E-01
DAV:   9    -0.762181308148E+03   -0.65909E-05   -0.83955E-04   544   0.882E-02
   1 F= -.76218131E+03 E0= -.76218131E+03  d E =-.696928E-14

  free  energy   TOTEN  =      -762.18130815 eV
  energy  without entropy=     -762.18130815  energy(sigma->0) =     -762.18130815
```

At this charge every ion could keep its nominal one. It started from the perfect crystal's positions, slightly shaken. In 32 steps F fell by 1.59 eV, E0 ended at −762.1813 eV, and the largest force ended at 0.298 eV/Å. Its electrons are even in number, and this run had no unpaired spins. The relaxation and the second sampling of k took 63 min of wall time on 16 CPU cores.

Its atoms are O 1 to 55, S 56 to 69, Ti 70 to 73 and Sn 74 to 79. These are the relaxed atoms nearest to the defect, and any others that moved far.

| Atom | From the defect (Å) | Offset x, y, z (Å) | Moved (Å) |
|---|---|---|---|
| S56 | 1.38 | −0.51 −1.28 −0.03 | 0.20 |
| O13 | 2.28 | 0.57 −2.09 0.71 | 0.18 |
| O17 | 2.36 | −0.49 −1.79 −1.46 | 0.11 |
| O36 | 2.56 | −1.22 0.84 2.10 | 0.20 |
| O3 | 2.64 | −1.78 −1.84 0.63 | 0.23 |
| Sn75 | 2.88 | 1.80 1.81 1.33 | 0.12 |
| O54 | 3.16 | 1.45 1.83 −2.13 | 0.33 |
| O47 | 3.29 | 0.90 0.56 3.12 | 0.08 |
| O35 | 3.31 | −1.89 2.72 0.12 | 0.64 |
| S66 | 3.58 | −0.50 0.73 3.47 | 0.07 |
| O31 | 3.75 | 3.35 −1.56 0.63 | 0.12 |
| S62 | 3.80 | 2.62 1.09 −2.52 | 0.27 |
| S69 | 3.81 | −2.58 1.12 −2.56 | 0.17 |
| Ti73 | 3.84 | 2.12 −3.14 0.61 | 0.24 |
| Sn78 | 3.86 | −2.85 1.92 1.74 | 0.49 |
| O38 | 4.12 | 0.11 4.08 0.53 | 0.40 |
| S68 | 4.31 | −1.25 4.12 0.02 | 0.32 |
| O55 | 4.57 | −2.03 1.31 −3.88 | 0.38 |
| O30 | 4.61 | −4.61 −0.11 0.07 | 0.34 |
| O46 | 4.84 | −1.27 4.46 −1.41 | 0.38 |
| O19 | 4.87 | −3.99 0.61 2.71 | 0.42 |
| O27 | 5.09 | 3.03 1.26 −3.90 | 0.33 |
| O9 | 5.83 | 4.20 −0.49 4.01 | 0.42 |

VASP's levels round the last filled one were these, in eV.

```
 k-point     1 :       0.2300    0.3120    0.3330
  band No.  band energies     occupation
    263       0.4774      2.00000
    264       0.5220      2.00000
    265       0.6081      2.00000
    266       1.0872      2.00000
    267       1.1812      2.00000
    268       1.2198      2.00000
    269       2.4816      0.00000
    270       3.8870      0.00000
    271       3.9633      0.00000
    272       4.0363      0.00000
    273       4.0654      0.00000
    274       4.1486      0.00000
```

The mean potential at the atoms differs from the perfect cell's so that +0.101 eV is added to each, and the perfect cell's highest filled level, 1.586 eV, is taken away. The shares are from VASP's projections on the atoms.

| Band | Level (eV) | Filling | Atoms spanned | Largest shares |
|---|---|---|---|---|
| 268 | −0.26 | 1.00 | 12.7 | Sn79 18%, Sn76 17%, O1 6% |
| 269 | 1.00 | 0.00 | 3.7 | Sn78 48%, O19 13%, O35 10% |

But the nominal charges don't describe this state. The lowest empty orbital is led by Sn78, where an electron's potential energy has changed by −2.6 eV, so that ion has been oxidised.

VASP's potentials at the atoms were these, in eV.

```
       1 -76.5527       2 -76.8285       3 -77.2780       4 -76.5334       5 -76.8052
       6 -77.2024       7 -76.8395       8 -77.2263       9 -77.2211      10 -77.3404
      11 -76.1352      12 -77.0117      13 -77.4226      14 -76.9794      15 -76.9391
      16 -77.2340      17 -77.2721      18 -77.5042      19 -78.2169      20 -77.2755
      21 -77.5290      22 -76.6359      23 -77.3061      24 -76.1254      25 -76.5054
      26 -77.1301      27 -77.2417      28 -76.5501      29 -76.8082      30 -76.6011
      31 -77.2540      32 -76.4514      33 -76.9101      34 -77.3725      35 -78.5260
      36 -77.8937      37 -77.0228      38 -77.6892      39 -76.3815      40 -77.1380
      41 -77.3777      42 -77.2235      43 -77.1266      44 -77.3819      45 -77.3124
      46 -77.9601      47 -76.9403      48 -77.1946      49 -77.7222      50 -77.0862
      51 -77.3070      52 -76.7275      53 -76.4694      54 -77.1766      55 -77.2877
      56 -95.5002      57 -96.7048      58 -96.6496      59 -97.1633      60 -96.5244
      61 -97.0381      62 -94.9132      63 -96.8491      64 -96.8036      65 -96.6779
      66 -97.0076      67 -96.7773      68 -97.7346      69 -94.9358      70 -60.5221
      71 -60.8239      72 -61.2140      73 -60.8146      74-110.4901      75-109.1844
      76-109.3579      77-110.6669      78-111.6335      79-109.3292
```

Sn78, 3.9 Å away, lies 2.4 V from the far atoms' median. So the alignment leaves out O52.

The point-charge model gives +0.781 eV for the images. Beyond 4.93 Å the 40 remaining far atoms' potentials differ from the model's by +0.176 V, with a scatter of 0.227 V. So E_corr = 0.781 − (+2)(0.176) = +0.429 eV.

E_defect − E_perfect = −762.1813 − (−766.4444) = 4.263 eV.

With the second sampling of k the same atoms gave this.

```
   1 F= -.76216951E+03 E0= -.76216951E+03  d E =-.146248E-42
```

There the difference is −762.1695 − (−766.4153) = 4.246 eV. The error bar is √(0.017² + 0.455² + 0.006²), which is rounded to 0.46 eV.

Against the pure elements, with E_F = 0, E_f = 4.263 + (0.429) + (−5.676) + (+2)(1.180) = 1.38 ± 0.46 eV. It becomes 1.38 + (−1.80) = −0.43 eV when fixed by the rival phases.

##### Charge +1

VASP printed this energy after each step of the relaxation, in eV, and then these last iterations.

```
   1 F= -.75755021E+03 E0= -.75754508E+03  d E =-.102561E-01  mag=    -0.3999
   1 F= -.75951011E+03 E0= -.75951011E+03  d E =-.759510E+03  mag=     0.9997
   2 F= -.75913480E+03 E0= -.75913480E+03  d E =-.759135E+03  mag=     0.9990
   3 F= -.75994409E+03 E0= -.75994409E+03  d E =-.759944E+03  mag=     0.9996
   4 F= -.75894179E+03 E0= -.75894179E+03  d E =-.758942E+03  mag=    -0.5719
   5 F= -.76034985E+03 E0= -.76034985E+03  d E =-.760350E+03  mag=     0.9203
   6 F= -.75942357E+03 E0= -.75942357E+03  d E =-.759424E+03  mag=     0.9978
   7 F= -.76038920E+03 E0= -.76038920E+03  d E =-.760389E+03  mag=     0.9988
   8 F= -.76016911E+03 E0= -.76016911E+03  d E =-.760169E+03  mag=     1.0004
   9 F= -.76049952E+03 E0= -.76049952E+03  d E =-.760500E+03  mag=     1.0025
  10 F= -.76052034E+03 E0= -.76052034E+03  d E =-.760520E+03  mag=     1.0032
  11 F= -.76035023E+03 E0= -.76035023E+03  d E =-.760350E+03  mag=     0.9995
  12 F= -.76056885E+03 E0= -.76056885E+03  d E =-.760569E+03  mag=     1.0011
  13 F= -.76056703E+03 E0= -.76056703E+03  d E =-.760567E+03  mag=     0.9994
  14 F= -.76055160E+03 E0= -.76055160E+03  d E =-.760552E+03  mag=     0.9990
  15 F= -.76052940E+03 E0= -.76052940E+03  d E =-.760529E+03  mag=     0.9979
  16 F= -.76058330E+03 E0= -.76058330E+03  d E =-.760583E+03  mag=     1.0010
  17 F= -.76055505E+03 E0= -.76055505E+03  d E =-.760555E+03  mag=     1.0007
  18 F= -.76058925E+03 E0= -.76058925E+03  d E =-.760589E+03  mag=     1.0000
  19 F= -.76056664E+03 E0= -.76056664E+03  d E =-.760567E+03  mag=     1.0014
  20 F= -.76058172E+03 E0= -.76058172E+03  d E =-.760582E+03  mag=     0.9998
  21 F= -.76056743E+03 E0= -.76056743E+03  d E =-.760567E+03  mag=     0.9995
  22 F= -.76055112E+03 E0= -.76055112E+03  d E =-.760551E+03  mag=     0.9996
  23 F= -.76050144E+03 E0= -.76050144E+03  d E =-.760501E+03  mag=     1.0004
   1 F= -.76055111E+03 E0= -.76055111E+03  d E =-.100123E-13  mag=     1.0000
   1 F= -.76058916E+03 E0= -.76058916E+03  d E =-.501075E-23  mag=     1.0000

       N       E                     dE             d eps       ncg     rms          rms(c)
...
DAV:   4    -0.760599835913E+03    0.24117E-01   -0.58444E-01  1520   0.223E+00    0.163E+00
DAV:   5    -0.760591293023E+03    0.85429E-02   -0.12374E-01  1512   0.109E+00    0.868E-01
DAV:   6    -0.760590457816E+03    0.83521E-03   -0.46357E-02  1440   0.629E-01    0.375E-01
DAV:   7    -0.760589201739E+03    0.12561E-02   -0.93290E-03  1320   0.326E-01    0.234E-01
DAV:   8    -0.760589127380E+03    0.74359E-04   -0.22917E-03  1344   0.171E-01    0.931E-02
DAV:   9    -0.760589158484E+03   -0.31105E-04   -0.78491E-04  1072   0.943E-02
   1 F= -.76058916E+03 E0= -.76058916E+03  d E =-.501075E-23  mag=     1.0000

  free  energy   TOTEN  =      -760.58915848 eV
  energy  without entropy=     -760.58915848  energy(sigma->0) =     -760.58915848
```

It has 1 electron more than the nominal charges would give. It started from the perfect crystal's positions, with the bonds round one or two ions bent to hold the extra charge, slightly shaken. In 26 steps F fell by 3.04 eV, E0 ended at −760.5892 eV, and the largest force ended at 0.332 eV/Å. The cell's moment is 1.00 μB. The relaxation and the second sampling of k took 49 min of wall time on 16 CPU cores.

Its atoms are O 1 to 55, S 56 to 69, Ti 70 to 73 and Sn 74 to 79. These are the relaxed atoms nearest to the defect, and any others that moved far or hold much spin, with the moments that VASP found in their spheres.

| Atom | From the defect (Å) | Offset x, y, z (Å) | Moved (Å) | Moment (μB) |
|---|---|---|---|---|
| S56 | 1.34 | −0.43 −1.27 −0.01 | 0.15 | 0.00 |
| O17 | 2.30 | −0.48 −1.70 −1.47 | 0.12 | 0.00 |
| O13 | 2.36 | 0.61 −2.19 0.66 | 0.07 | 0.00 |
| O3 | 2.54 | −1.72 −1.76 0.66 | 0.13 | 0.00 |
| O36 | 2.63 | −1.32 0.80 2.12 | 0.12 | 0.03 |
| Sn75 | 2.86 | 1.79 1.76 1.37 | 0.08 | 0.00 |
| O35 | 3.15 | −1.55 2.74 0.12 | 0.31 | 0.07 |
| O54 | 3.17 | 1.28 1.90 −2.19 | 0.18 | 0.00 |
| O47 | 3.22 | 0.83 0.49 3.07 | 0.04 | 0.01 |
| S66 | 3.53 | −0.57 0.67 3.42 | 0.04 | 0.00 |
| S62 | 3.65 | 2.46 1.11 −2.46 | 0.11 | 0.00 |
| S69 | 3.72 | −2.55 1.13 −2.45 | 0.06 | 0.00 |
| O31 | 3.73 | 3.32 −1.58 0.61 | 0.10 | 0.00 |
| Sn78 | 3.87 | −3.06 1.79 1.56 | 0.20 | 0.44 |

VASP's levels round the last filled one were these, in eV.

```
 spin component 1
 k-point     1 :       0.2300    0.3120    0.3330
  band No.  band energies     occupation
    264       0.4870      1.00000
    265       0.5623      1.00000
    266       1.0533      1.00000
    267       1.0823      1.00000
    268       1.1380      1.00000
    269       1.2148      1.00000
    270       3.9442      0.00000
    271       4.0046      0.00000
    272       4.0173      0.00000
    273       4.1184      0.00000
    274       4.1897      0.00000
    275       4.2002      0.00000
 spin component 2
 k-point     1 :       0.2300    0.3120    0.3330
  band No.  band energies     occupation
    263       0.4703      1.00000
    264       0.4896      1.00000
    265       0.5659      1.00000
    266       1.0846      1.00000
    267       1.1300      1.00000
    268       1.1800      1.00000
    269       2.4052      0.00000
    270       3.9454      0.00000
    271       4.0077      0.00000
    272       4.0299      0.00000
    273       4.1232      0.00000
    274       4.1915      0.00000
```

The mean potential at the atoms differs from the perfect cell's so that +0.055 eV is added to each, and the perfect cell's highest filled level, 1.586 eV, is taken away. The shares are from VASP's projections on the atoms.

| Spin | Band | Level (eV) | Filling | Atoms spanned | Largest shares |
|---|---|---|---|---|---|
| up | 269 | −0.32 | 1.00 | 11 | Sn75 24%, Sn78 12%, O47 8% |
| up | 270 | 2.41 | 0.00 | 2.1 | Ti73 63%, Ti71 26%, O13 3% |
| down | 268 | −0.35 | 1.00 | 7.7 | Sn75 32%, Sn76 9%, O47 8% |
| down | 269 | 0.87 | 0.00 | 3.2 | Sn78 53%, O19 10%, O35 7% |

But the nominal charges don't describe this state. The lowest empty orbital is led by Sn78, where an electron's potential energy has changed by −1.4 eV, so that ion has been oxidised.

VASP's potentials at the atoms were these, in eV.

```
       1 -76.6507       2 -76.7766       3 -77.2241       4 -76.4318       5 -76.9108
       6 -77.2946       7 -76.9377       8 -77.0882       9 -77.0427      10 -77.3296
      11 -76.3132      12 -76.9295      13 -77.4089      14 -77.0486      15 -76.9197
      16 -77.3278      17 -77.3138      18 -77.4868      19 -77.3883      20 -77.3109
      21 -77.4797      22 -76.7314      23 -77.1799      24 -76.1582      25 -76.5008
      26 -77.2276      27 -77.2916      28 -76.6567      29 -76.7988      30 -76.7077
      31 -77.4312      32 -76.4298      33 -76.9508      34 -77.3674      35 -77.5660
      36 -77.5329      37 -76.9944      38 -77.4837      39 -76.3802      40 -77.0261
      41 -77.5043      42 -77.1470      43 -77.0416      44 -77.3865      45 -77.5162
      46 -77.7232      47 -76.8507      48 -77.2473      49 -77.5736      50 -76.9220
      51 -77.1764      52 -76.5310      53 -76.5295      54 -77.2059      55 -77.3050
      56 -95.4995      57 -96.8125      58 -96.6106      59 -96.9477      60 -96.6563
      61 -97.0635      62 -94.9908      63 -97.0184      64 -96.8543      65 -96.6280
      66 -96.9120      67 -96.7621      68 -97.3827      69 -95.0175      70 -60.5502
      71 -60.8305      72 -60.9534      73 -60.8795      74-110.5726      75-109.2143
      76-109.4205      77-110.6835      78-110.4313      79-109.4358
```

The point-charge model gives +0.195 eV for the images. Beyond 4.93 Å the 42 far atoms' potentials differ from the model's by +0.117 V, with a scatter of 0.174 V. So E_corr = 0.195 − (+1)(0.117) = +0.078 eV.

E_defect − E_perfect = −760.5892 − (−766.4444) = 5.855 eV.

With the second sampling of k the same atoms gave this.

```
   1 F= -.76057409E+03 E0= -.76057409E+03  d E =-.183540E-23  mag=     1.0000
```

There the difference is −760.5741 − (−766.4153) = 5.841 eV. The error bar is √(0.014² + 0.174² + 0.006²), which is rounded to 0.18 eV.

Against the pure elements, with E_F = 0, E_f = 5.855 + (0.078) + (−5.676) + (+1)(1.180) = 1.44 ± 0.18 eV. It becomes 1.44 + (−1.80) = −0.36 eV when fixed by the rival phases.

##### Charge 0

VASP printed this energy after each step of the relaxation, in eV, and then these last iterations.

```
   1 F= -.75451296E+03 E0= -.75451296E+03  d E =-.874657E-21  mag=    -0.0001
   1 F= -.75768154E+03 E0= -.75768154E+03  d E =-.757682E+03  mag=    -0.0000
   2 F= -.75735448E+03 E0= -.75735448E+03  d E =-.757354E+03  mag=     0.0000
   3 F= -.75809070E+03 E0= -.75809070E+03  d E =-.758091E+03  mag=     0.0000
   4 F= -.75686051E+03 E0= -.75686051E+03  d E =-.756861E+03  mag=     0.0000
   5 F= -.75840450E+03 E0= -.75840450E+03  d E =-.758405E+03  mag=     0.0000
   6 F= -.75777246E+03 E0= -.75777246E+03  d E =-.757772E+03  mag=    -0.0000
   7 F= -.75859066E+03 E0= -.75859066E+03  d E =-.758591E+03  mag=    -0.0000
   8 F= -.75823155E+03 E0= -.75823155E+03  d E =-.758232E+03  mag=    -0.0000
   9 F= -.75859771E+03 E0= -.75859771E+03  d E =-.758598E+03  mag=     0.0000
  10 F= -.75845267E+03 E0= -.75845267E+03  d E =-.758453E+03  mag=     0.0000
  11 F= -.75869116E+03 E0= -.75869116E+03  d E =-.758691E+03  mag=     0.0000
  12 F= -.75844436E+03 E0= -.75844436E+03  d E =-.758444E+03  mag=     0.0000
  13 F= -.75871583E+03 E0= -.75871583E+03  d E =-.758716E+03  mag=    -0.0000
  14 F= -.75867043E+03 E0= -.75867043E+03  d E =-.758670E+03  mag=    -0.0000
  15 F= -.75871964E+03 E0= -.75871964E+03  d E =-.758720E+03  mag=     0.0000
  16 F= -.75871428E+03 E0= -.75871428E+03  d E =-.758714E+03  mag=    -0.0000
  17 F= -.75870223E+03 E0= -.75870223E+03  d E =-.758702E+03  mag=     0.0000
  18 F= -.75869751E+03 E0= -.75869751E+03  d E =-.758698E+03  mag=    -0.0000
  19 F= -.75866522E+03 E0= -.75866522E+03  d E =-.758665E+03  mag=     0.0000
  20 F= -.75873064E+03 E0= -.75873064E+03  d E =-.758731E+03  mag=    -0.0000
  21 F= -.75866966E+03 E0= -.75866966E+03  d E =-.758670E+03  mag=     0.0000
  22 F= -.75872497E+03 E0= -.75872497E+03  d E =-.758725E+03  mag=    -0.0000
  23 F= -.75871690E+03 E0= -.75871690E+03  d E =-.758717E+03  mag=     0.0000
  24 F= -.75871346E+03 E0= -.75871346E+03  d E =-.758713E+03  mag=    -0.0000
  25 F= -.75869432E+03 E0= -.75869432E+03  d E =-.758694E+03  mag=    -0.0000
  26 F= -.75868727E+03 E0= -.75868727E+03  d E =-.758687E+03  mag=     0.0000
  27 F= -.75867348E+03 E0= -.75867348E+03  d E =-.758673E+03  mag=    -0.0000
   1 F= -.75867338E+03 E0= -.75867338E+03  d E =-.672277E-23  mag=    -0.0000
   1 F= -.75873070E+03 E0= -.75873070E+03  d E =-.870748E-46  mag=    -0.0000

       N       E                     dE             d eps       ncg     rms          rms(c)
...
DAV:   5    -0.758748152562E+03    0.14218E-01   -0.35793E-01  1568   0.190E+00    0.135E+00
DAV:   6    -0.758736825705E+03    0.11327E-01   -0.87456E-02  1616   0.108E+00    0.633E-01
DAV:   7    -0.758732896776E+03    0.39289E-02   -0.22720E-02  1392   0.574E-01    0.404E-01
DAV:   8    -0.758731139791E+03    0.17570E-02   -0.72591E-03  1616   0.362E-01    0.173E-01
DAV:   9    -0.758730734444E+03    0.40535E-03   -0.37407E-03  1552   0.226E-01    0.124E-01
DAV:  10    -0.758730695811E+03    0.38632E-04   -0.11640E-03  1168   0.108E-01
   1 F= -.75873070E+03 E0= -.75873070E+03  d E =-.870748E-46  mag=    -0.0000

  free  energy   TOTEN  =      -758.73069581 eV
  energy  without entropy=     -758.73069581  energy(sigma->0) =     -758.73069581
```

It has 2 electrons more than the nominal charges would give. It started from PET-MAD's structure, with the bonds round one or two ions bent to hold the extra charge, slightly shaken. In 30 steps F fell by 4.22 eV, E0 ended at −758.7307 eV, and the largest force ended at 0.315 eV/Å. The cell's moment is 0.00 μB. The relaxation and the second sampling of k took 55 min of wall time on 16 CPU cores.

Its atoms are O 1 to 55, S 56 to 69, Ti 70 to 73 and Sn 74 to 79. These are the relaxed atoms nearest to the defect, and any others that moved far or hold much spin, with the moments that VASP found in their spheres.

| Atom | From the defect (Å) | Offset x, y, z (Å) | Moved (Å) | Moment (μB) |
|---|---|---|---|---|
| S56 | 1.32 | −0.36 −1.27 0.02 | 0.13 | 0.00 |
| O17 | 2.24 | −0.46 −1.64 −1.46 | 0.17 | 0.00 |
| O13 | 2.45 | 0.62 −2.28 0.62 | 0.03 | 0.00 |
| O3 | 2.47 | −1.67 −1.69 0.69 | 0.10 | 0.00 |
| O36 | 2.66 | −1.26 0.83 2.19 | 0.13 | 0.00 |
| Sn75 | 2.85 | 1.80 1.69 1.42 | 0.08 | 0.00 |
| O35 | 2.99 | −1.27 2.71 −0.04 | 0.03 | 0.00 |
| O54 | 3.18 | 1.27 1.91 −2.21 | 0.16 | 0.00 |
| O47 | 3.31 | 0.89 0.48 3.15 | 0.07 | 0.00 |
| S66 | 3.56 | −0.53 0.68 3.46 | 0.05 | 0.00 |
| S62 | 3.60 | 2.43 1.09 −2.42 | 0.09 | 0.00 |
| O31 | 3.70 | 3.25 −1.67 0.58 | 0.03 | 0.00 |
| S69 | 3.73 | −2.60 1.16 −2.41 | 0.05 | 0.00 |
| Sn78 | 3.86 | −3.15 1.72 1.41 | 0.04 | 0.00 |

VASP's levels round the last filled one were these, in eV. The second spin's were the same.

```
 spin component 1
 k-point     1 :       0.2300    0.3120    0.3330
  band No.  band energies     occupation
    264       0.4984      1.00000
    265       0.5699      1.00000
    266       1.0701      1.00000
    267       1.1024      1.00000
    268       1.2263      1.00000
    269       1.4340      1.00000
    270       3.9148      0.00000
    271       3.9895      0.00000
    272       4.1503      0.00000
    273       4.1802      0.00000
    274       4.1969      0.00000
    275       4.2253      0.00000
```

The mean potential at the atoms differs from the perfect cell's so that +0.009 eV is added to each, and the perfect cell's highest filled level, 1.586 eV, is taken away. The shares are from VASP's projections on the atoms.

| Band | Level (eV) | Filling | Atoms spanned | Largest shares |
|---|---|---|---|---|
| 269 | −0.14 | 1.00 | 5.1 | Sn78 41%, O19 10%, O52 7% |
| 270 | 2.34 | 0.00 | 2.3 | Ti73 58%, Ti71 32% |

E_defect − E_perfect = −758.7307 − (−766.4444) = 7.714 eV.

With the second sampling of k the same atoms gave this.

```
   1 F= -.75871185E+03 E0= -.75871185E+03  d E =-.211190E-41  mag=    -0.0000
```

There the difference is −758.7119 − (−766.4153) = 7.703 eV. The error bar is √(0.010² + 0.006²), which is rounded to 0.01 eV.

Against the pure elements, with E_F = 0, E_f = 7.714 + (−5.676) = 2.04 ± 0.01 eV. It becomes 2.04 + (−1.80) = 0.24 eV when fixed by the rival phases.

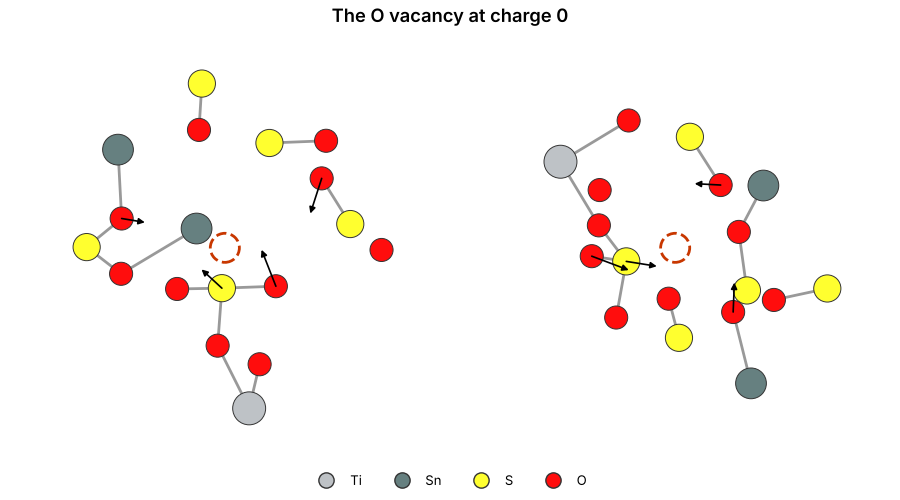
The relaxed atoms within 4.3 Å of the O vacancy at charge 0, in two views. The dashed ring is the site that was emptied. An arrow starts at an atom's new place and shows the move that brought it there, 6 times enlarged, where that is over 0.1 Å.

##### Its transition levels

Its lowest states cross where E_F = (1.44 − (1.38))/1 = 0.06 eV, from +2 to +1 and E_F = (2.04 − (1.44))/1 = 0.60 eV, from +1 to 0.

#### The O interstitial, from void 1

##### Charge 0

VASP printed this energy after each step of the relaxation, in eV, and then these last iterations.

```
   1 F= -.77214164E+03 E0= -.77214164E+03  d E =-.162979E-13  mag=     0.0000
   1 F= -.77286122E+03 E0= -.77286122E+03  d E =-.772861E+03  mag=    -0.0000
   2 F= -.77273303E+03 E0= -.77273303E+03  d E =-.772733E+03  mag=     0.0000
   3 F= -.77327802E+03 E0= -.77327802E+03  d E =-.773278E+03  mag=    -0.0000
   4 F= -.77313042E+03 E0= -.77313042E+03  d E =-.773130E+03  mag=     0.0000
   5 F= -.77342219E+03 E0= -.77342219E+03  d E =-.773422E+03  mag=    -0.0000
   6 F= -.77316502E+03 E0= -.77316502E+03  d E =-.773165E+03  mag=    -0.0000
   7 F= -.77349579E+03 E0= -.77349579E+03  d E =-.773496E+03  mag=    -0.0000
   8 F= -.77322336E+03 E0= -.77322336E+03  d E =-.773223E+03  mag=    -0.0000
   9 F= -.77350472E+03 E0= -.77350472E+03  d E =-.773505E+03  mag=     0.0000
  10 F= -.77346992E+03 E0= -.77346992E+03  d E =-.773470E+03  mag=     0.0000
  11 F= -.77352033E+03 E0= -.77352033E+03  d E =-.773520E+03  mag=    -0.0000
  12 F= -.77349719E+03 E0= -.77349719E+03  d E =-.773497E+03  mag=    -0.0000
  13 F= -.77352660E+03 E0= -.77352660E+03  d E =-.773527E+03  mag=     0.0000
  14 F= -.77351330E+03 E0= -.77351330E+03  d E =-.773513E+03  mag=    -0.0000
  15 F= -.77352602E+03 E0= -.77352602E+03  d E =-.773526E+03  mag=    -0.0000
  16 F= -.77349233E+03 E0= -.77349233E+03  d E =-.773492E+03  mag=     0.0000
  17 F= -.77352705E+03 E0= -.77352705E+03  d E =-.773527E+03  mag=     0.0000
  18 F= -.77351834E+03 E0= -.77351834E+03  d E =-.773518E+03  mag=    -0.0000
  19 F= -.77352714E+03 E0= -.77352714E+03  d E =-.773527E+03  mag=    -0.0000
  20 F= -.77350160E+03 E0= -.77350160E+03  d E =-.773502E+03  mag=    -0.0000
   1 F= -.77352713E+03 E0= -.77352713E+03  d E =-.248470E-17  mag=     0.0000

       N       E                     dE             d eps       ncg     rms          rms(c)
...
DAV:   4    -0.773533204500E+03    0.46504E-01   -0.51968E-01  1568   0.224E+00    0.128E+00
DAV:   5    -0.773529064089E+03    0.41404E-02   -0.12609E-01  1440   0.110E+00    0.824E-01
DAV:   6    -0.773528462287E+03    0.60180E-03   -0.42887E-02  1392   0.604E-01    0.326E-01
DAV:   7    -0.773527405568E+03    0.10567E-02   -0.73338E-03  1328   0.306E-01    0.216E-01
DAV:   8    -0.773527277237E+03    0.12833E-03   -0.35556E-03  1600   0.195E-01    0.131E-01
DAV:   9    -0.773527125962E+03    0.15128E-03   -0.73492E-04  1040   0.979E-02
   1 F= -.77352713E+03 E0= -.77352713E+03  d E =-.248470E-17  mag=     0.0000

  free  energy   TOTEN  =      -773.52712596 eV
  energy  without entropy=     -773.52712596  energy(sigma->0) =     -773.52712596
```

It has 2 holes more than the nominal charges would give. It started from PET-MAD's structure, with the bonds round one or two ions bent to hold the extra charge, slightly shaken. In 22 steps F fell by 1.39 eV, E0 ended at −773.5271 eV, and the largest force ended at 0.226 eV/Å. The cell's moment is 0.00 μB. The relaxation and the second sampling of k took 53 min of wall time on 16 CPU cores.

Its atoms are O 1 to 57, S 58 to 71, Ti 72 to 75 and Sn 76 to 81. These are the relaxed atoms nearest to the defect, and any others that moved far or hold much spin, with the moments that VASP found in their spheres.

| Atom | From the defect (Å) | Offset x, y, z (Å) | Moved (Å) | Moment (μB) |
|---|---|---|---|---|
| O57 (the defect's) | 0.00 | 0.00 0.00 0.00 |  | 0.00 |
| S71 | 1.42 | −0.37 0.84 −1.08 | 0.49 | 0.00 |
| O56 | 2.46 | 0.54 1.05 −2.16 | 0.28 | 0.00 |
| O27 | 2.47 | −1.46 1.74 −0.96 | 0.47 | 0.00 |
| O40 | 2.73 | −1.56 −0.65 −2.14 | 0.13 | 0.00 |
| O4 | 2.90 | 0.87 −1.71 2.18 | 0.07 | 0.00 |
| O18 | 2.92 | 2.21 −1.90 0.14 | 0.19 | 0.00 |
| O31 | 3.00 | −2.54 0.01 1.60 | 0.09 | 0.00 |
| O3 | 3.04 | 2.58 −0.08 1.61 | 0.14 | 0.00 |
| S58 | 3.05 | 2.20 −1.44 1.55 | 0.12 | 0.00 |
| O21 | 3.10 | 0.35 −2.09 −2.26 | 0.05 | 0.00 |
| O36 | 3.31 | 1.22 2.71 1.46 | 0.09 | 0.00 |
| O46 | 3.40 | −2.91 −1.75 0.07 | 0.06 | 0.00 |
| O26 | 3.45 | −0.10 −3.43 0.33 | 0.03 | 0.00 |

VASP's levels round the last filled one were these, in eV. The second spin's were the same.

```
 spin component 1
 k-point     1 :       0.2300    0.3120    0.3330
  band No.  band energies     occupation
    270       0.5291      1.00000
    271       0.5874      1.00000
    272       1.1206      1.00000
    273       1.1659      1.00000
    274       1.5061      1.00000
    275       1.6434      1.00000
    276       3.8664      0.00000
    277       4.0555      0.00000
    278       4.1717      0.00000
    279       4.3008      0.00000
    280       4.3324      0.00000
    281       4.3627      0.00000
```

The mean potential at the atoms differs from the perfect cell's so that −0.015 eV is added to each, and the perfect cell's highest filled level, 1.586 eV, is taken away. The shares are from VASP's projections on the atoms.

| Band | Level (eV) | Filling | Atoms spanned | Largest shares |
|---|---|---|---|---|
| 275 | 0.04 | 1.00 | 6.6 | Sn77 34%, Sn80 13%, O48 9% |
| 276 | 2.26 | 0.00 | 1.8 | Ti73 73%, Ti75 18% |

E_defect − E_perfect = −773.5271 − (−766.4444) = −7.083 eV.

With the second sampling of k the same atoms gave this.

```
   1 F= -.77349836E+03 E0= -.77349836E+03  d E =-.279252E-14  mag=    -0.0000
```

There the difference is −773.4984 − (−766.4153) = −7.083 eV. The error bar is √(0.000² + 0.006²), which is rounded to 0.01 eV.

Against the pure elements, with E_F = 0, E_f = −7.083 − (−5.676) = −1.41 ± 0.01 eV. It becomes −1.41 − (−1.80) = 0.39 eV when fixed by the rival phases.

Another start, started with one Sn oxidised by two, ended at nearly the same energy, in 52 min of wall time on 16 CPU cores.

```
1 F= -.77352528E+03 E0= -.77352528E+03  d E =-.221209E-12
```

##### Charge −1

VASP printed this energy after each step of the relaxation, in eV, and then these last iterations.

```
   1 F= -.76840467E+03 E0= -.76839961E+03  d E =-.101165E-01  mag=     0.4915
   1 F= -.76862950E+03 E0= -.76862801E+03  d E =-.768629E+03  mag=     0.8984
   2 F= -.76841416E+03 E0= -.76841375E+03  d E =-.768414E+03  mag=     1.0000
   3 F= -.76917718E+03 E0= -.76917617E+03  d E =-.769177E+03  mag=     0.9761
   4 F= -.76737575E+03 E0= -.76737558E+03  d E =-.767376E+03  mag=     1.0000
   5 F= -.76929905E+03 E0= -.76929904E+03  d E =-.769299E+03  mag=     1.0000
   6 F= -.76853861E+03 E0= -.76853838E+03  d E =-.768539E+03  mag=     1.0000
   7 F= -.76942794E+03 E0= -.76942766E+03  d E =-.769428E+03  mag=     1.0000
   8 F= -.76918620E+03 E0= -.76918544E+03  d E =-.769186E+03  mag=     0.9990
   9 F= -.76950148E+03 E0= -.76950115E+03  d E =-.769501E+03  mag=     1.0000
  10 F= -.76931267E+03 E0= -.76931229E+03  d E =-.769313E+03  mag=     0.9974
  11 F= -.76954175E+03 E0= -.76954147E+03  d E =-.769542E+03  mag=     1.0000
  12 F= -.76937487E+03 E0= -.76937486E+03  d E =-.769375E+03  mag=     1.0000
  13 F= -.76956178E+03 E0= -.76956162E+03  d E =-.769562E+03  mag=     1.0000
  14 F= -.76953274E+03 E0= -.76953261E+03  d E =-.769533E+03  mag=     1.0000
  15 F= -.76957607E+03 E0= -.76957598E+03  d E =-.769576E+03  mag=     1.0000
  16 F= -.76953312E+03 E0= -.76953304E+03  d E =-.769533E+03  mag=     1.0000
  17 F= -.76958105E+03 E0= -.76958097E+03  d E =-.769581E+03  mag=     1.0000
  18 F= -.76956911E+03 E0= -.76956909E+03  d E =-.769569E+03  mag=     1.0000
  19 F= -.76953948E+03 E0= -.76953948E+03  d E =-.769539E+03  mag=     1.0000
  20 F= -.76958230E+03 E0= -.76958229E+03  d E =-.769582E+03  mag=     1.0000
  21 F= -.76952357E+03 E0= -.76952357E+03  d E =-.769524E+03  mag=     1.0000
  22 F= -.76957812E+03 E0= -.76957812E+03  d E =-.769578E+03  mag=     1.0000
  23 F= -.76956405E+03 E0= -.76956404E+03  d E =-.769564E+03  mag=     1.0000
  24 F= -.76956043E+03 E0= -.76956039E+03  d E =-.769560E+03  mag=     1.0000
   1 F= -.76956297E+03 E0= -.76956296E+03  d E =-.989640E-05  mag=     1.0000
   1 F= -.76958367E+03 E0= -.76958364E+03  d E =-.572031E-04  mag=     1.0000

       N       E                     dE             d eps       ncg     rms          rms(c)
DAV:   1    -0.769583719016E+03   -0.76958E+03   -0.18211E-03   664   0.695E-02    0.255E-01
DAV:   2    -0.769583675936E+03    0.43080E-04   -0.26303E-04   624   0.414E-02    0.174E-01
DAV:   3    -0.769583668578E+03    0.73579E-05   -0.94562E-05   600   0.230E-02
   1 F= -.76958367E+03 E0= -.76958364E+03  d E =-.572031E-04  mag=     1.0000

  free  energy   TOTEN  =      -769.58366858 eV
  energy  without entropy=     -769.58361138  energy(sigma->0) =     -769.58363998
```

It has 1 hole more than the nominal charges would give. It started from PET-MAD's structure, with the bonds round one or two ions bent to hold the extra charge, slightly shaken. In 27 steps F fell by 1.18 eV, E0 ended at −769.5836 eV, and the largest force ended at 0.173 eV/Å. The cell's moment is 1.00 μB. The relaxation and the second sampling of k took 159 min of wall time on 16 CPU cores.

Its atoms are O 1 to 57, S 58 to 71, Ti 72 to 75 and Sn 76 to 81. These are the relaxed atoms nearest to the defect, and any others that moved far or hold much spin, with the moments that VASP found in their spheres.

| Atom | From the defect (Å) | Offset x, y, z (Å) | Moved (Å) | Moment (μB) |
|---|---|---|---|---|
| O57 (the defect's) | 0.00 | 0.00 0.00 0.00 |  | 0.00 |
| S71 | 1.42 | −0.38 0.78 −1.12 | 0.55 | 0.00 |
| O27 | 2.46 | −1.46 1.71 −1.01 | 0.52 | 0.00 |
| O56 | 2.46 | 0.55 0.98 −2.19 | 0.34 | 0.00 |
| O40 | 2.71 | −1.55 −0.68 −2.12 | 0.13 | 0.00 |
| O4 | 2.85 | 0.87 −1.63 2.17 | 0.09 | 0.00 |
| O18 | 2.95 | 2.25 −1.91 0.17 | 0.20 | 0.00 |
| O31 | 3.06 | −2.65 0.07 1.52 | 0.23 | 0.00 |
| S58 | 3.07 | 2.21 −1.43 1.59 | 0.10 | 0.00 |
| O3 | 3.10 | 2.65 −0.08 1.61 | 0.17 | 0.00 |
| O21 | 3.12 | 0.36 −2.13 −2.25 | 0.06 | 0.00 |
| O36 | 3.30 | 1.18 2.67 1.53 | 0.05 | 0.00 |
| O46 | 3.39 | −2.86 −1.80 0.10 | 0.03 | 0.00 |
| Sn80 | 3.41 | −0.66 1.65 2.91 | 0.12 | 0.00 |
| Ti73 | 3.97 | −0.25 −3.35 2.12 | 0.04 | 0.68 |
| Ti75 | 6.20 | 4.71 −3.41 2.16 | 0.03 | 0.27 |

VASP's levels round the last filled one were these, in eV.

```
 spin component 1
 k-point     1 :       0.2300    0.3120    0.3330
  band No.  band energies     occupation
    271       0.5688      1.00000
    272       1.0304      1.00000
    273       1.0695      1.00000
    274       1.4701      1.00000
    275       1.6461      1.00000
    276       4.0880      0.99943
    277       4.1799      0.00057
    278       4.2406      0.00000
    279       4.2901      0.00000
    280       4.3306      0.00000
    281       4.6522      0.00000
    282       4.9143      0.00000
 spin component 2
 k-point     1 :       0.2300    0.3120    0.3330
  band No.  band energies     occupation
    270       0.5377      1.00000
    271       0.5685      1.00000
    272       1.0307      1.00000
    273       1.0696      1.00000
    274       1.4718      1.00000
    275       1.6480      1.00000
    276       4.2383      0.00000
    277       4.2912      0.00000
    278       4.3316      0.00000
    279       4.8095      0.00000
    280       4.9187      0.00000
    281       4.9653      0.00000
```

The mean potential at the atoms differs from the perfect cell's so that −0.100 eV is added to each, and the perfect cell's highest filled level, 1.586 eV, is taken away. The shares are from VASP's projections on the atoms.

| Spin | Band | Level (eV) | Filling | Atoms spanned | Largest shares |
|---|---|---|---|---|---|
| up | 276 | 2.40 | 1.00 | 2 | Ti73 66%, Ti75 24% |
| up | 277 | 2.49 | 0.00 | 3.9 | S64 39%, O55 21%, O28 19% |
| down | 275 | −0.04 | 1.00 | 5.6 | Sn77 39%, O48 9%, Sn80 7% |
| down | 276 | 2.55 | 0.00 | 3 | S64 47%, O55 25%, O28 23% |

But the nominal charges don't describe this state. The highest filled orbital is led by Ti73, where an electron's potential energy has changed by +1.9 eV, so that ion has been reduced.

VASP's potentials at the atoms were these, in eV.

```
       1 -76.7840       2 -76.7278       3 -76.1248       4 -76.7413       5 -76.5072
       6 -77.0941       7 -77.3421       8 -76.6642       9 -76.7915      10 -76.9336
      11 -77.1151      12 -76.3455      13 -76.9045      14 -76.9737      15 -77.1233
      16 -77.0213      17 -77.3949      18 -77.0660      19 -77.2937      20 -76.6115
      21 -77.5200      22 -77.0104      23 -76.8320      24 -77.0400      25 -76.1216
      26 -75.7758      27 -77.0742      28 -77.2393      29 -76.7836      30 -76.8019
      31 -76.1464      32 -77.0018      33 -76.4274      34 -77.0979      35 -77.6006
      36 -76.6952      37 -76.8192      38 -76.9541      39 -77.0406      40 -77.2386
      41 -76.9664      42 -76.9106      43 -77.1542      44 -76.9713      45 -77.4496
      46 -77.2287      47 -77.3719      48 -76.5891      49 -77.3375      50 -77.2213
      51 -77.0260      52 -77.0229      53 -76.1598      54 -76.1063      55 -77.1559
      56 -77.1114      57 -77.0652      58 -96.4636      59 -96.9577      60 -96.6298
      61 -96.6471      62 -96.7524      63 -96.8057      64 -94.9472      65 -96.5488
      66 -96.9768      67 -96.6890      68 -96.6554      69 -97.1710      70 -96.8587
      71 -96.4617      72 -60.4217      73 -58.9781      74 -60.3932      75 -59.9768
      76-110.4415      77-108.9607      78-109.5362      79-110.5823      80-109.0785
      81-109.5873
```

Ti73, 4.0 Å away, lies 1.9 V from the far atoms' median, and its moment has gone from 0.00 to 0.68 μB, so it holds a carrier. So the alignment leaves out O2, O22 and O39.

The point-charge model gives +0.195 eV for the images. Beyond 4.93 Å the 47 remaining far atoms' potentials differ from the model's by −0.115 V, with a scatter of 0.181 V. So E_corr = 0.195 − (−1)(−0.115) = +0.080 eV.

E_defect − E_perfect = −769.5836 − (−766.4444) = −3.139 eV.

With the second sampling of k the same atoms gave this.

```
   1 F= -.76956654E+03 E0= -.76956654E+03  d E =-.114090E-04  mag=     1.0000
```

There the difference is −769.5665 − (−766.4153) = −3.151 eV. The error bar is √(0.012² + 0.181² + 0.006²), which is rounded to 0.18 eV.

Against the pure elements, with E_F = 0, E_f = −3.139 + (0.080) − (−5.676) + (−1)(1.180) = 1.44 ± 0.18 eV. It becomes 1.44 − (−1.80) = 3.24 eV when fixed by the rival phases.

##### Charge −2

VASP printed this energy after each step of the relaxation, in eV, and then these last iterations.

```
   1 F= -.76422666E+03 E0= -.76421334E+03  d E =-.266408E-01
   1 F= -.76041821E+03 E0= -.76040575E+03  d E =-.760418E+03
   2 F= -.76438277E+03 E0= -.76436870E+03  d E =-.764383E+03
   3 F= -.76297381E+03 E0= -.76296106E+03  d E =-.762974E+03
   4 F= -.76430851E+03 E0= -.76429620E+03  d E =-.764309E+03
   5 F= -.76452284E+03 E0= -.76450936E+03  d E =-.764523E+03
   6 F= -.76454566E+03 E0= -.76453241E+03  d E =-.764546E+03
   7 F= -.76353904E+03 E0= -.76352611E+03  d E =-.763539E+03
   8 F= -.75685666E+03 E0= -.75684478E+03  d E =-.756857E+03
   9 F= -.76294904E+03 E0= -.76293680E+03  d E =-.762949E+03
  10 F= -.76285734E+03 E0= -.76284420E+03  d E =-.762857E+03
  11 F= -.76371075E+03 E0= -.76369875E+03  d E =-.763711E+03
  12 F= -.76388524E+03 E0= -.76387308E+03  d E =-.763885E+03
  13 F= -.76353558E+03 E0= -.76352436E+03  d E =-.763536E+03
   1 F= -.76391105E+03 E0= -.76389904E+03  d E =-.240292E-01
   1 F= -.76348918E+03 E0= -.76347559E+03  d E =-.271738E-01
   1 F= -.76436028E+03 E0= -.76434727E+03  d E =-.260150E-01
   1 F= -.76389435E+03 E0= -.76388050E+03  d E =-.276993E-01
   1 F= -.76462063E+03 E0= -.76460701E+03  d E =-.272332E-01
   1 F= -.76468970E+03 E0= -.76467552E+03  d E =-.283513E-01
   1 F= -.76447856E+03 E0= -.76446668E+03  d E =-.237602E-01
   1 F= -.76479539E+03 E0= -.76478240E+03  d E =-.259920E-01
   1 F= -.76473321E+03 E0= -.76471962E+03  d E =-.271614E-01
   1 F= -.76483314E+03 E0= -.76481977E+03  d E =-.267442E-01
   1 F= -.76486519E+03 E0= -.76485193E+03  d E =-.265199E-01
   1 F= -.76479573E+03 E0= -.76478260E+03  d E =-.262652E-01
   1 F= -.76487249E+03 E0= -.76485923E+03  d E =-.265221E-01
   1 F= -.76485875E+03 E0= -.76484551E+03  d E =-.264770E-01
   1 F= -.76487036E+03 E0= -.76485698E+03  d E =-.267604E-01
   1 F= -.76483149E+03 E0= -.76481765E+03  d E =-.276747E-01
   1 F= -.76487239E+03 E0= -.76485934E+03  d E =-.261028E-01

       N       E                     dE             d eps       ncg     rms          rms(c)
...
DAV:  40    -0.764871602768E+03    0.90031E-03   -0.46078E-04   376   0.522E-02    0.103E+00
DAV:  41    -0.764870640794E+03    0.96197E-03   -0.36933E-04   296   0.300E-02    0.881E-01
DAV:  42    -0.764870492790E+03    0.14800E-03   -0.24071E-03   288   0.245E-02    0.374E-01
DAV:  43    -0.764871862919E+03   -0.13701E-02   -0.20599E-03   424   0.594E-02    0.324E-01
DAV:  44    -0.764872499875E+03   -0.63696E-03   -0.87213E-04   416   0.577E-02    0.381E-01
DAV:  45    -0.764872390148E+03    0.10973E-03   -0.21016E-04   304   0.320E-02
   1 F= -.76487239E+03 E0= -.76485934E+03  d E =-.261028E-01

  free  energy   TOTEN  =      -764.87239015 eV
  energy  without entropy=     -764.84628739  energy(sigma->0) =     -764.85933877
```

At this charge every ion could keep its nominal one. It started from PET-MAD's structure, slightly shaken. In 31 steps F fell by 0.65 eV, E0 ended at −764.8593 eV, and the largest force ended at 0.208 eV/Å. Its electrons are even in number, and this run had no unpaired spins. The last 17 of those steps, a run of their own, and the second sampling of k took 411 min of wall time on 16 CPU cores.

Its atoms are O 1 to 57, S 58 to 71, Ti 72 to 75 and Sn 76 to 81. These are the relaxed atoms nearest to the defect, and any others that moved far.

| Atom | From the defect (Å) | Offset x, y, z (Å) | Moved (Å) |
|---|---|---|---|
| O57 (the defect's) | 0.00 | 0.00 0.00 0.00 |  |
| S71 | 1.42 | −0.34 0.81 −1.11 | 0.51 |
| O27 | 2.46 | −1.41 1.74 −1.00 | 0.48 |
| O56 | 2.46 | 0.60 1.01 −2.16 | 0.30 |
| O40 | 2.72 | −1.54 −0.65 −2.14 | 0.13 |
| O4 | 2.85 | 0.86 −1.66 2.15 | 0.05 |
| O18 | 2.96 | 2.24 −1.92 0.16 | 0.21 |
| O31 | 2.99 | −2.57 0.08 1.52 | 0.15 |
| O3 | 2.99 | 2.56 −0.03 1.55 | 0.08 |
| S58 | 3.04 | 2.20 −1.41 1.56 | 0.08 |
| O21 | 3.10 | 0.36 −2.12 −2.23 | 0.06 |
| O36 | 3.31 | 1.22 2.70 1.47 | 0.08 |
| O46 | 3.36 | −2.87 −1.76 0.06 | 0.05 |
| S69 | 3.44 | −1.07 −1.96 −2.62 | 0.06 |
| S64 | 5.03 | −4.76 1.28 −1.03 | 0.34 |
| O28 | 5.35 | −4.54 1.25 −2.53 | 0.59 |

VASP's levels round the last filled one were these, in eV.

```
 k-point     1 :       0.2300    0.3120    0.3330
  band No.  band energies     occupation
    271       0.6440      2.00000
    272       1.1115      2.00000
    273       1.4509      2.00000
    274       1.5576      2.00000
    275       1.7261      2.00000
    276       4.5654      1.24167
    277       4.5793      0.49786
    278       4.5862      0.24326
    279       4.6034      0.01721
    280       4.6664      0.00000
    281       4.7212      0.00000
    282       4.8469      0.00000
```

The mean potential at the atoms differs from the perfect cell's so that −0.131 eV is added to each, and the perfect cell's highest filled level, 1.586 eV, is taken away. The shares are from VASP's projections on the atoms.

| Band | Level (eV) | Filling | Atoms spanned | Largest shares |
|---|---|---|---|---|
| 276 | 2.85 | 0.62 | 4.8 | Ti73 33%, Ti75 25%, S64 15% |
| 277 | 2.86 | 0.25 | 6.9 | Ti74 22%, Ti75 21%, S64 13% |

Some of these orbitals are only partly filled, so a further distortion or another spin state could lower the energy.

VASP's potentials at the atoms were these, in eV.

```
       1 -76.8281       2 -76.7553       3 -76.2362       4 -77.0308       5 -76.5793
       6 -76.9743       7 -77.4602       8 -76.7390       9 -76.7819      10 -76.9497
      11 -77.2467      12 -76.3702      13 -76.8203      14 -77.0983      15 -77.1027
      16 -76.8981      17 -77.4387      18 -77.2730      19 -77.4974      20 -76.6460
      21 -77.6256      22 -77.3067      23 -76.8516      24 -76.9558      25 -75.8905
      26 -76.0991      27 -77.2615      28 -76.3187      29 -76.4991      30 -76.7782
      31 -76.2714      32 -77.0536      33 -76.3748      34 -76.9962      35 -77.6877
      36 -76.7402      37 -76.7312      38 -76.4588      39 -77.1923      40 -77.3074
      41 -76.8323      42 -77.1373      43 -77.0229      44 -76.8416      45 -77.4418
      46 -77.3038      47 -77.4473      48 -76.4328      49 -77.4119      50 -77.2258
      51 -77.1163      52 -76.8691      53 -75.9912      54 -76.1115      55 -75.9664
      56 -77.2843      57 -77.2358      58 -96.6458      59 -96.9448      60 -96.5842
      61 -96.6575      62 -96.8078      63 -96.9776      64 -93.4439      65 -96.6765
      66 -96.8275      67 -96.6659      68 -96.4415      69 -97.2707      70 -96.9406
      71 -96.6219      72 -59.8698      73 -59.7641      74 -59.9577      75 -59.8132
      76-110.6502      77-108.9101      78-109.5415      79-110.6520      80-109.0132
      81-109.3669
```

The point-charge model gives +0.781 eV for the images. Beyond 4.93 Å the 50 far atoms' potentials differ from the model's by −0.310 V, with a scatter of 0.283 V. So E_corr = 0.781 − (−2)(−0.310) = +0.162 eV.

E_defect − E_perfect = −764.8593 − (−766.4444) = 1.585 eV.

With the second sampling of k the same atoms gave this.

```
   1 F= -.76485741E+03 E0= -.76484505E+03  d E =-.247167E-01
```

There the difference is −764.8451 − (−766.4153) = 1.570 eV. The error bar is √(0.015² + 0.566² + 0.014²), which is rounded to 0.57 eV.

Against the pure elements, with E_F = 0, E_f = 1.585 + (0.162) − (−5.676) + (−2)(1.180) = 5.06 ± 0.57 eV. It becomes 5.06 − (−1.80) = 6.86 eV when fixed by the rival phases.

##### Its transition levels

Its lowest states cross where E_F = (1.44 − (−1.41))/1 = 2.84 eV, from 0 to −1.

### Self-trapping

A carrier can trap itself in the perfect crystal, if the ions' relaxation pays for its confinement. To test that, it's added to the perfect supercell and started on one ion of the kind that makes up its band's edge, which needn't be the best site.

#### An added hole

VASP printed this energy after each step of the relaxation, in eV, and then these last iterations.

```
   1 F= -.76733005E+03 E0= -.76732828E+03  d E =-.353073E-02  mag=     1.0000
   1 F= -.76690158E+03 E0= -.76690158E+03  d E =-.766902E+03  mag=    -1.0000
   1 F= -.76783886E+03 E0= -.76783886E+03  d E =-.640459E-05  mag=     1.0000
   1 F= -.76724346E+03 E0= -.76724346E+03  d E =-.196217E-05  mag=     1.0000
   1 F= -.76803820E+03 E0= -.76803820E+03  d E =-.660332E-06  mag=     1.0000
   1 F= -.76776995E+03 E0= -.76776995E+03  d E =-.793056E-07  mag=     1.0000
   1 F= -.76812382E+03 E0= -.76812382E+03  d E =-.824095E-08  mag=     1.0000
   1 F= -.76820734E+03 E0= -.76820734E+03  d E =-.666232E-32  mag=     1.0000
   1 F= -.76811533E+03 E0= -.76811533E+03  d E =-.124183E-35  mag=     1.0000
   1 F= -.76828777E+03 E0= -.76828777E+03  d E =-.107972E-11  mag=     1.0000
   1 F= -.76828297E+03 E0= -.76828297E+03  d E =-.997758E-50  mag=     1.0001
   1 F= -.76816605E+03 E0= -.76816605E+03  d E =-.456977E-19  mag=     1.0000
   1 F= -.76834374E+03 E0= -.76834374E+03  d E =-.698137E-47  mag=     1.0000
   1 F= -.76823762E+03 E0= -.76823762E+03  d E =-.319158E-16  mag=     1.0000
   1 F= -.76836377E+03 E0= -.76836377E+03  d E =-.351222E-23  mag=     1.0000
   1 F= -.76832508E+03 E0= -.76832508E+03  d E =-.168603E-20  mag=     1.0000
   1 F= -.76837551E+03 E0= -.76837551E+03  d E =-.241132E-14  mag=     1.0000
   1 F= -.76835562E+03 E0= -.76835562E+03  d E =-.463484E-22  mag=     1.0000
   1 F= -.76837520E+03 E0= -.76837520E+03  d E =-.102922E-11  mag=     1.0000
   1 F= -.76832245E+03 E0= -.76832245E+03  d E =-.481101E-31  mag=     1.0000
   1 F= -.76837578E+03 E0= -.76837578E+03  d E =-.156353E-11  mag=     1.0000
   1 F= -.76836499E+03 E0= -.76836499E+03  d E =-.130282E-43  mag=     1.0000
   1 F= -.76836844E+03 E0= -.76836844E+03  d E =-.328167E-12  mag=     1.0000
   1 F= -.76833551E+03 E0= -.76833551E+03  d E =-.802706E-12  mag=     1.0000
   1 F= -.76837557E+03 E0= -.76837557E+03  d E =-.175647E-12  mag=     1.0000

       N       E                     dE             d eps       ncg     rms          rms(c)
...
DAV:   4    -0.768382856310E+03    0.51938E-01   -0.64196E-01  1560   0.242E+00    0.173E+00
DAV:   5    -0.768377957847E+03    0.48985E-02   -0.15862E-01  1485   0.120E+00    0.943E-01
DAV:   6    -0.768376677302E+03    0.12805E-02   -0.39936E-02  1335   0.558E-01    0.355E-01
DAV:   7    -0.768375620943E+03    0.10564E-02   -0.67664E-03  1305   0.294E-01    0.232E-01
DAV:   8    -0.768375566149E+03    0.54794E-04   -0.19784E-03  1395   0.142E-01    0.747E-02
DAV:   9    -0.768375569064E+03   -0.29151E-05   -0.57754E-04   975   0.837E-02
   1 F= -.76837557E+03 E0= -.76837557E+03  d E =-.175647E-12  mag=     1.0000

  free  energy   TOTEN  =      -768.37556906 eV
  energy  without entropy=     -768.37556906  energy(sigma->0) =     -768.37556906
```

It started from the perfect crystal's positions, with the bonds round one or two ions bent to hold the extra charge, slightly shaken. In 25 steps F fell by 1.05 eV, E0 ended at −768.3756 eV, and the largest force ended at 0.235 eV/Å. The cell's moment is 1.00 μB. The relaxation and the second sampling of k took 61 min of wall time on 60 CPU cores.

Its atoms are O 1 to 56, S 57 to 70, Ti 71 to 74 and Sn 75 to 80. These are the relaxed atoms nearest to the carrier, which is placed at the centre of the change in the moments, and any others that moved far or hold much spin, with the moments that VASP found in their spheres.

| Atom | From the carrier (Å) | Offset x, y, z (Å) | Moved (Å) | Moment (μB) |
|---|---|---|---|---|
| Sn79 | 0.07 | 0.01 0.02 −0.06 | 0.19 | 0.44 |
| O53 | 1.97 | 0.38 1.40 1.33 | 0.08 | 0.06 |
| O37 | 2.04 | 1.69 −1.00 0.57 | 0.06 | 0.03 |
| O20 | 2.07 | −0.98 −1.23 1.34 | 0.15 | 0.10 |
| O36 | 2.37 | 1.56 0.99 −1.48 | 0.32 | 0.07 |
| O31 | 2.89 | −1.62 −1.81 −1.57 | 0.22 | 0.03 |
| S60 | 3.17 | −2.41 −1.07 1.76 | 0.07 | 0.00 |
| O11 | 3.18 | −1.42 2.63 −1.09 | 0.08 | 0.01 |
| S67 | 3.28 | 2.50 −1.09 1.82 | 0.03 | 0.00 |
| O9 | 3.41 | −3.23 −0.96 0.56 | 0.05 | 0.00 |
| S69 | 3.51 | 2.01 2.38 −1.62 | 0.16 | 0.01 |
| O8 | 3.51 | −2.99 0.91 −1.61 | 0.14 | 0.01 |
| O52 | 3.53 | 2.38 0.16 2.61 | 0.07 | 0.00 |
| Ti73 | 3.56 | 1.22 1.79 2.83 | 0.09 | 0.02 |

VASP's levels round the last filled one were these, in eV.

```
 spin component 1
 k-point     1 :       0.2300    0.3120    0.3330
  band No.  band energies     occupation
    267       0.5000      1.00000
    268       0.5490      1.00000
    269       1.0974      1.00000
    270       1.1554      1.00000
    271       1.2061      1.00000
    272       1.4185      1.00000
    273       3.8343      0.00000
    274       3.9562      0.00000
    275       4.0723      0.00000
    276       4.1522      0.00000
    277       4.2245      0.00000
    278       4.2706      0.00000
 spin component 2
 k-point     1 :       0.2300    0.3120    0.3330
  band No.  band energies     occupation
    266       0.4779      1.00000
    267       0.5034      1.00000
    268       0.5502      1.00000
    269       1.1460      1.00000
    270       1.2012      1.00000
    271       1.4125      1.00000
    272       2.4185      0.00000
    273       3.8359      0.00000
    274       3.9584      0.00000
    275       4.0851      0.00000
    276       4.1555      0.00000
    277       4.2276      0.00000
```

The mean potential at the atoms differs from the perfect cell's so that +0.046 eV is added to each, and the perfect cell's highest filled level, 1.586 eV, is taken away. The shares are from VASP's projections on the atoms.

| Spin | Band | Level (eV) | Filling | Atoms spanned | Largest shares |
|---|---|---|---|---|---|
| up | 272 | −0.12 | 1.00 | 4.4 | Sn76 45%, O48 10%, O25 8% |
| up | 273 | 2.29 | 0.00 | 2.4 | Ti74 46%, Ti72 45% |
| down | 271 | −0.13 | 1.00 | 4 | Sn76 48%, O48 10%, O25 8% |
| down | 272 | 0.88 | 0.00 | 3.2 | Sn79 53%, O20 11%, O36 7% |

VASP's potentials at the atoms were these, in eV.

```
       1 -76.6742       2 -76.7758       3 -76.4711       4 -77.3436       5 -76.4140
       6 -76.9264       7 -77.2546       8 -76.8758       9 -77.0311      10 -77.0142
      11 -77.4295      12 -76.1774      13 -76.8995      14 -77.4985      15 -77.0848
      16 -76.9309      17 -77.3933      18 -77.4168      19 -77.5107      20 -77.3480
      21 -77.3200      22 -77.5392      23 -76.6737      24 -77.1450      25 -76.1016
      26 -76.5577      27 -77.1164      28 -77.1633      29 -76.6120      30 -76.8070
      31 -76.6908      32 -77.3531      33 -76.4075      34 -76.9226      35 -77.3899
      36 -77.4948      37 -77.3192      38 -76.9435      39 -77.5949      40 -76.3498
      41 -76.9845      42 -77.4858      43 -77.1194      44 -76.9908      45 -77.3505
      46 -77.4381      47 -77.7211      48 -76.7808      49 -77.2261      50 -77.6701
      51 -76.9132      52 -77.1758      53 -76.4565      54 -76.5453      55 -77.0753
      56 -77.2030      57 -96.8751      58 -96.8349      59 -96.5974      60 -96.8985
      61 -96.5865      62 -97.0905      63 -94.8599      64 -96.9690      65 -96.8174
      66 -96.6218      67 -96.8376      68 -96.7504      69 -97.4101      70 -94.9012
      71 -60.4506      72 -60.9323      73 -60.8777      74 -60.9390      75-110.5917
      76-109.0190      77-109.3783      78-110.6816      79-110.3879      80-109.3502
```

The point-charge model gives +0.195 eV for the images. Beyond 4.93 Å the 40 far atoms' potentials differ from the model's by +0.031 V, with a scatter of 0.059 V. So E_corr = 0.195 − (+1)(0.031) = +0.164 eV.

E_defect − E_perfect = −768.3756 − (−766.4444) = −1.931 eV.

With the second sampling of k the same atoms gave this.

```
   1 F= -.76835680E+03 E0= -.76835680E+03  d E =-.253861E-49  mag=     1.0000
```

There the difference is −768.3568 − (−766.4153) = −1.942 eV. The error bar is √(0.010² + 0.059² + 0.006²), which is rounded to 0.06 eV.

Against a free hole at the band's edge its energy is −1.931 + 0.164 + (+1)(1.180) = −0.59 ± 0.06 eV, or −0.16 eV with the edge of r²SCAN+rVV10. A negative value means that it traps itself.

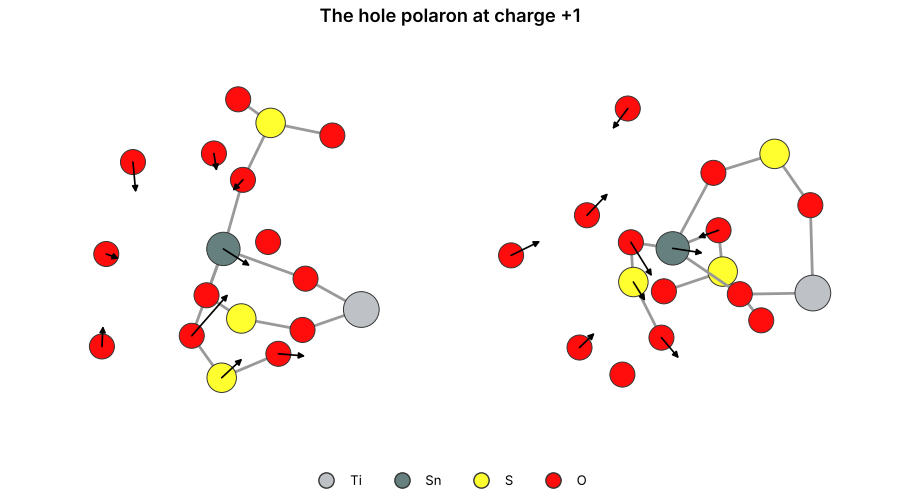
The relaxed atoms within 3.9 Å of the hole polaron at charge +1, in two views. An arrow starts at an atom's new place and shows the move that brought it there, 4 times enlarged, where that is over 0.1 Å.

#### An added electron

VASP printed this energy after each step of the relaxation, in eV, and then these last iterations.

```
   1 F= -.76165213E+03 E0= -.76164662E+03  d E =-.110375E-01  mag=     0.2068
   1 F= -.75914191E+03 E0= -.75914191E+03  d E =-.759142E+03  mag=    -0.9998
   1 F= -.76202256E+03 E0= -.76201522E+03  d E =-.146825E-01  mag=     0.2831
   1 F= -.76130319E+03 E0= -.76129755E+03  d E =-.112707E-01  mag=     0.0349
   1 F= -.76230322E+03 E0= -.76230034E+03  d E =-.575815E-02  mag=    -0.7969
   1 F= -.76095832E+03 E0= -.76095829E+03  d E =-.680723E-04  mag=    -1.0001
   1 F= -.76240321E+03 E0= -.76240107E+03  d E =-.427871E-02  mag=    -0.8118
   1 F= -.76233810E+03 E0= -.76233806E+03  d E =-.721172E-04  mag=    -1.0008
   1 F= -.76250892E+03 E0= -.76250884E+03  d E =-.162323E-03  mag=    -0.9999
   1 F= -.76223708E+03 E0= -.76223707E+03  d E =-.139284E-04  mag=    -1.0000
   1 F= -.76255149E+03 E0= -.76255148E+03  d E =-.261030E-04  mag=    -0.9998
   1 F= -.76249520E+03 E0= -.76249503E+03  d E =-.335986E-03  mag=    -1.0001
   1 F= -.76257084E+03 E0= -.76257083E+03  d E =-.184697E-04  mag=    -1.0000
   1 F= -.76250684E+03 E0= -.76250682E+03  d E =-.406878E-04  mag=    -1.0001
   1 F= -.76256778E+03 E0= -.76256776E+03  d E =-.346172E-04  mag=    -1.0000
   1 F= -.76255731E+03 E0= -.76255729E+03  d E =-.402301E-04  mag=    -1.0000
   1 F= -.76255990E+03 E0= -.76255989E+03  d E =-.147788E-04  mag=    -1.0001
   1 F= -.76254891E+03 E0= -.76254890E+03  d E =-.163974E-04  mag=    -1.0000
   1 F= -.76255024E+03 E0= -.76255021E+03  d E =-.467722E-04  mag=    -0.9990
   1 F= -.76251422E+03 E0= -.76251420E+03  d E =-.247830E-04  mag=    -1.0000
   1 F= -.76257083E+03 E0= -.76257082E+03  d E =-.175906E-04  mag=    -1.0000

       N       E                     dE             d eps       ncg     rms          rms(c)
...
DAV:  11    -0.762570615488E+03    0.55513E-03   -0.83704E-03  1264   0.195E-01    0.735E-01
DAV:  12    -0.762570995591E+03   -0.38010E-03   -0.49694E-04   792   0.470E-02    0.851E-01
DAV:  13    -0.762570602826E+03    0.39276E-03   -0.10131E-02   872   0.100E-01    0.412E-01
DAV:  14    -0.762570887984E+03   -0.28516E-03   -0.12228E-03  1072   0.128E-01    0.466E-01
DAV:  15    -0.762570677425E+03    0.21056E-03   -0.75356E-04   672   0.637E-02    0.218E-01
DAV:  16    -0.762570827508E+03   -0.15008E-03   -0.24383E-04   664   0.475E-02
   1 F= -.76257083E+03 E0= -.76257082E+03  d E =-.175906E-04  mag=    -1.0000

  free  energy   TOTEN  =      -762.57082751 eV
  energy  without entropy=     -762.57080992  energy(sigma->0) =     -762.57081871
```

It started from the perfect crystal's positions, with the bonds round one or two ions bent to hold the extra charge, slightly shaken. In 21 steps F fell by 0.92 eV, E0 ended at −762.5708 eV, and the largest force ended at 0.416 eV/Å. The cell's moment is −1.00 μB. The relaxation and the second sampling of k took 190 min of wall time on 16 CPU cores.

Its atoms are O 1 to 56, S 57 to 70, Ti 71 to 74 and Sn 75 to 80. These are the relaxed atoms nearest to the carrier, which is placed at the centre of the change in the moments, and any others that moved far or hold much spin, with the moments that VASP found in their spheres.

| Atom | From the carrier (Å) | Offset x, y, z (Å) | Moved (Å) | Moment (μB) |
|---|---|---|---|---|
| O50 | 1.30 | −0.50 −1.18 0.20 | 0.01 | 0.00 |
| O42 | 1.69 | 1.22 1.15 0.15 | 0.10 | 0.00 |
| O32 | 2.04 | −1.07 1.74 0.01 | 0.11 | 0.00 |
| S64 | 2.10 | 0.26 2.00 −0.59 | 0.05 | 0.00 |
| Ti74 | 2.11 | −2.11 0.00 0.00 | 0.04 | −0.52 |
| S69 | 2.12 | 0.44 −1.99 −0.58 | 0.01 | 0.00 |
| O39 | 2.52 | 1.78 −1.78 0.00 | 0.04 | 0.00 |
| O46 | 2.56 | 0.25 1.55 −2.02 | 0.03 | 0.00 |
| O47 | 2.57 | 0.46 −1.54 −2.01 | 0.03 | 0.00 |
| O54 | 2.68 | −2.00 −0.10 −1.78 | 0.05 | 0.03 |
| Ti72 | 2.81 | 2.81 0.00 0.01 | 0.04 | −0.46 |
| O30 | 3.06 | −2.22 −0.08 2.10 | 0.04 | 0.00 |
| Sn78 | 3.11 | −0.53 −0.03 −3.07 | 0.05 | 0.00 |
| O2 | 3.42 | 2.70 −0.08 2.10 | 0.04 | 0.00 |

VASP's levels round the last filled one were these, in eV.

```
 spin component 1
 k-point     1 :       0.2300    0.3120    0.3330
  band No.  band energies     occupation
    267       0.4580      1.00000
    268       0.4949      1.00000
    269       1.0183      1.00000
    270       1.0386      1.00000
    271       1.4560      1.00000
    272       1.5868      1.00000
    273       4.1371      0.00000
    274       4.1794      0.00000
    275       4.2203      0.00000
    276       4.2607      0.00000
    277       4.8303      0.00000
    278       4.8963      0.00000
 spin component 2
 k-point     1 :       0.2300    0.3120    0.3330
  band No.  band energies     occupation
    268       0.4964      1.00000
    269       1.0183      1.00000
    270       1.0388      1.00000
    271       1.4544      1.00000
    272       1.5855      1.00000
    273       3.9507      0.99984
    274       4.0524      0.00016
    275       4.1416      0.00000
    276       4.1727      0.00000
    277       4.2193      0.00000
    278       4.2596      0.00000
    279       4.6921      0.00000
```

The mean potential at the atoms differs from the perfect cell's so that −0.085 eV is added to each, and the perfect cell's highest filled level, 1.586 eV, is taken away. The shares are from VASP's projections on the atoms.

| Spin | Band | Level (eV) | Filling | Atoms spanned | Largest shares |
|---|---|---|---|---|---|
| up | 272 | −0.08 | 1.00 | 8.4 | Sn76 25%, Sn79 20%, O48 7% |
| up | 273 | 2.47 | 0.00 | 4.7 | S63 35%, O55 19%, O28 17% |
| down | 273 | 2.28 | 1.00 | 2.4 | Ti74 49%, Ti72 42% |
| down | 274 | 2.38 | 0.00 | 3.2 | Ti72 42%, Ti74 36%, S63 3% |

VASP's potentials at the atoms were these, in eV.

```
       1 -76.8236       2 -76.7820       3 -76.2260       4 -76.9859       5 -76.5040
       6 -77.0979       7 -77.3626       8 -76.7387       9 -76.8964      10 -77.0128
      11 -77.1534      12 -76.4130      13 -77.0142      14 -77.0764      15 -77.1854
      16 -77.0732      17 -77.4493      18 -77.2533      19 -77.4383      20 -76.6582
      21 -77.2688      22 -77.2235      23 -76.8729      24 -77.0772      25 -76.1271
      26 -76.0236      27 -77.2510      28 -77.3161      29 -76.7987      30 -76.8068
      31 -76.2366      32 -76.9899      33 -76.4758      34 -77.1461      35 -77.2730
      36 -76.7168      37 -76.8871      38 -76.9820      39 -77.1376      40 -76.3732
      41 -76.9571      42 -77.0702      43 -77.1503      44 -77.0177      45 -77.3899
      46 -77.2715      47 -77.4088      48 -76.6731      49 -77.2923      50 -77.1962
      51 -76.8546      52 -77.0866      53 -76.1872      54 -76.0194      55 -77.2606
      56 -77.3113      57 -96.6172      58 -96.9947      59 -96.6892      60 -96.7225
      61 -96.7837      62 -96.9157      63 -95.0692      64 -96.6251      65 -96.9793
      66 -96.7014      67 -96.7184      68 -96.7436      69 -96.8931      70 -95.0515
      71 -60.5155      72 -59.6157      73 -60.4703      74 -59.5551      75-110.5110
      76-109.0501      77-109.6055      78-110.4932      79-109.0677      80-109.6233
```

The point-charge model gives +0.195 eV for the images. Beyond 4.93 Å the 45 far atoms' potentials differ from the model's by −0.040 V, with a scatter of 0.109 V. So E_corr = 0.195 − (−1)(−0.040) = +0.155 eV.

E_defect − E_perfect = −762.5708 − (−766.4444) = 3.874 eV.

With the second sampling of k the same atoms gave this.

```
   1 F= -.76255413E+03 E0= -.76255413E+03  d E =-.241115E-06  mag=    -1.0000
```

There the difference is −762.5541 − (−766.4153) = 3.861 eV. The error bar is √(0.012² + 0.109² + 0.006²), which is rounded to 0.11 eV.

Against a free electron at the band's edge its energy is 3.874 + 0.155 + (−1)(4.244) = −0.22 ± 0.11 eV, or +0.26 eV with the edge of r²SCAN+rVV10. A negative value means that it traps itself.

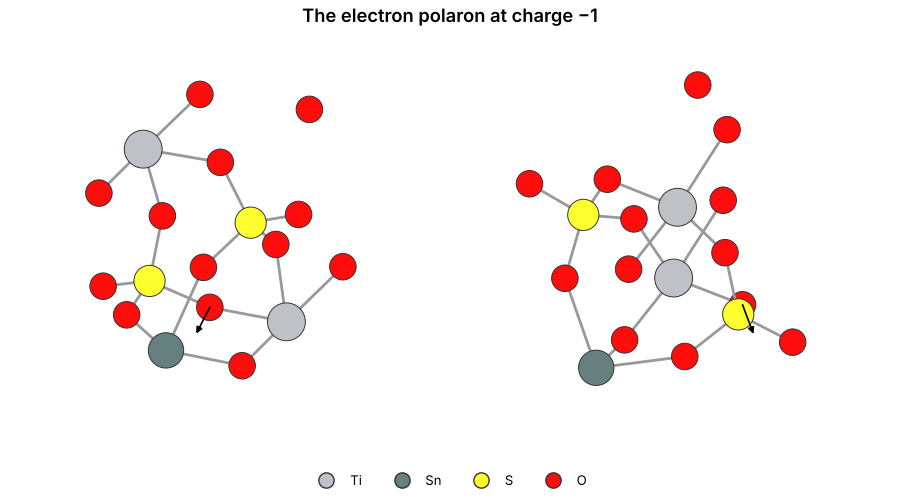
The relaxed atoms within 3.6 Å of the electron polaron at charge −1, in two views. An arrow starts at an atom's new place and shows the move that brought it there, 6 times enlarged, where that is over 0.1 Å.

### All the formation energies

| Defect | Charge | fixed by the rival phases (eV) | Error bar (eV) |
|---|---|---|---|
| Ti vacancy | 0 | 4.21 | 0.11 |
| Ti vacancy | −1 | 7.37 | 0.31 |
| Ti vacancy | −2 | 8.36 | 0.36 |
| Ti vacancy | −3 | 10.55 | 0.33 |
| Ti interstitial | +4 | −1.39 | 0.66 |
| Ti interstitial | +3 | −0.91 | 0.41 |
| Ti interstitial | +2 | 0.83 | 0.18 |
| Ti-on-Sn antisite | +2 | −0.87 | 0.47 |
| Ti-on-Sn antisite | +1 | −0.73 | 0.29 |
| Ti-on-Sn antisite | 0 | 0.01 | 0.01 |
| Ti-on-S antisite | 0 | 2.36 | 0.02 |
| Ti-on-S antisite | −1 | 4.93 | 0.21 |
| Ti-on-S antisite | −2 | 7.26 | 0.41 |
| Sn vacancy | 0 | 2.88 | 0.03 |
| Sn vacancy | −1 | 3.89 | 0.24 |
| Sn vacancy | −2 | 5.04 | 0.17 |
| Sn interstitial | +2 | −0.97 | 0.22 |
| Sn interstitial | +1 | 0.83 | 0.14 |
| Sn interstitial | 0 | 3.36 | 0.02 |
| Sn-on-Ti antisite | 0 | 0.35 | 0.01 |
| Sn-on-Ti antisite | −1 | 3.26 | 0.09 |
| Sn-on-S antisite | 0 | 2.93 | 0.02 |
| Sn-on-S antisite | −1 | 5.53 | 0.21 |
| Sn-on-S antisite | −2 | 7.92 | 0.43 |
| Sn-on-S antisite | −3 | 10.69 | 0.86 |
| S vacancy | −2 | 9.18 | 0.74 |
| S vacancy | −3 | 10.14 | 1.49 |
| S vacancy | −4 | 12.77 | 1.77 |
| S vacancy | −5 | 16.71 | 2.13 |
| S interstitial | +6 | −1.47 | 3.48 |
| S interstitial | +5 | −0.48 | 2.30 |
| S interstitial | +4 | −0.51 | 1.43 |
| S-on-Ti antisite | +1 | 1.24 | 0.29 |
| S-on-Ti antisite | 0 | 2.00 | 0.02 |
| S-on-Sn antisite | +4 | −1.79 | 1.05 |
| S-on-Sn antisite | +3 | −1.97 | 1.01 |
| S-on-Sn antisite | +2 | −2.03 | 0.52 |
| S-on-Sn antisite | +1 | −0.49 | 0.23 |
| S-on-Sn antisite | 0 | 1.15 | 0.02 |
| O vacancy | +2 | −0.43 | 0.46 |
| O vacancy | +1 | −0.36 | 0.18 |
| O vacancy | 0 | 0.24 | 0.01 |
| O interstitial | 0 | 0.39 | 0.01 |
| O interstitial | −1 | 3.24 | 0.18 |
| O interstitial | −2 | 6.86 | 0.57 |

These are for a Fermi level at the valence band's top, and each grows by its charge times the Fermi level.

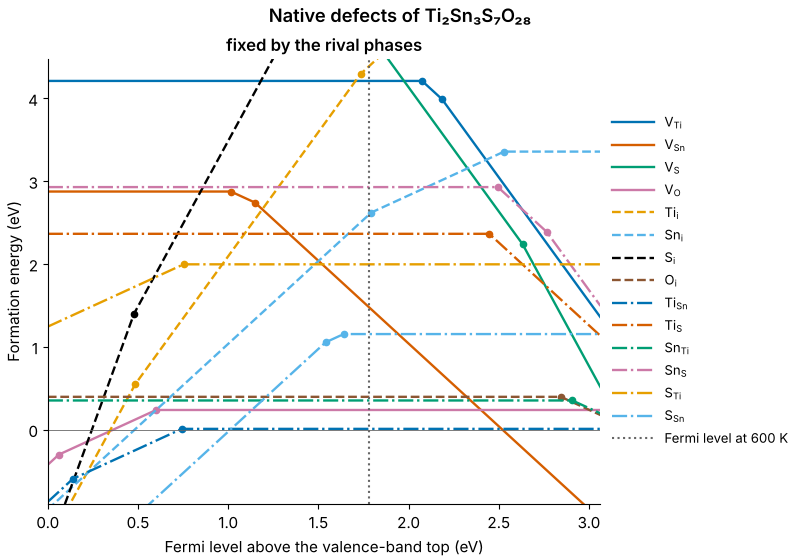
Each defect's formation energy against the Fermi level, in the lowest of the charge states that gave an energy, at the chemical potentials that the neighbouring phases fix. A line's slope is the charge, and a dot is a transition level. Vacancies (V) are solid, interstitials (i) dashed and antisites dash-dotted. The dotted line is the Fermi level at which the undoped crystal is neutral at 600 K. Lines above 4.5 eV or below −0.9 eV are cut off.

| Defect | Transition levels (eV above the valence band's top) |
|---|---|
| Ti vacancy | (0/−2) at 2.07 ± 0.19; (−2/−3) at 2.19 ± 0.49 (no energy for charge −4) |
| Ti interstitial | (+4/+3) at 0.49 ± 0.77; (+3/+2) at 1.73 ± 0.44 |
| Ti-on-Sn antisite | (+2/+1) at 0.14 ± 0.55; (+1/0) at 0.74 ± 0.29 (at +2 a hole is on a host Sn 7.0 Å away) (at +1 a hole is on a host Sn 6.9 Å away) |
| Ti-on-S antisite | (0/−2) at 2.45 ± 0.20 |
| Sn vacancy | (0/−1) at 1.02 ± 0.24; (−1/−2) at 1.15 ± 0.29 (at 0 a hole is on a host Sn 6.1 Å away) (at −1 the hole is on a host Sn 5.9 Å away) |
| Sn interstitial | (+2/+1) at 1.79 ± 0.26; (+1/0) at 2.53 ± 0.14 (doubtful: partly filled orbitals at 0) (at +1 the electron is on a host S 3.2 Å away) (at 0 an electron is on a host Ti 6.4 Å away) |
| Sn-on-Ti antisite | (0/−1) at 2.91 ± 0.09 (at −1 an electron is on a host Ti 4.9 Å away) (no energy for charge −2) |
| Sn-on-S antisite | (0/−2) at 2.50 ± 0.22; (−2/−3) at 2.77 ± 0.96 (at −3 an electron is on a host S 4.4 Å away) (no energy for charge −4) |
| S vacancy | (−2/−3) at 0.96 ± 1.66; (−3/−4) at 2.63 ± 2.31 (at −4 an electron is on a host Ti 5.9 Å away) (no energy for charge −6) |
| S interstitial | (+6/+4) at 0.48 ± 1.88 (at +4 a hole is on a host Sn 6.5 Å away) |
| S-on-Ti antisite | (+1/0) at 0.75 ± 0.29 (at +1 a hole is on a host Sn 5.3 Å away) (no energy for charge +2) |
| S-on-Sn antisite | (+2/+1) at 1.54 ± 0.57; (+1/0) at 1.64 ± 0.22 |
| O vacancy | (+2/+1) at 0.06 ± 0.49; (+1/0) at 0.60 ± 0.17 (at +2 a hole is on a host Sn 3.9 Å away) (at +1 a hole is on a host Sn 3.9 Å away) |
| O interstitial | (0/−1) at 2.84 ± 0.18 (at −1 an electron is on a host Ti 4.0 Å away) |

The conduction bottom is a level of single Ti ions, on which electrons trap themselves by 0.22 eV. So where a host Ti holds a defect's carrier, a transition level no more than 0.1 eV deeper than that is that of the host's own electrons, which the defect hardly binds. Each charge's carriers may have ended on other ions, so such a level that skips a charge is no sign of a negative U.

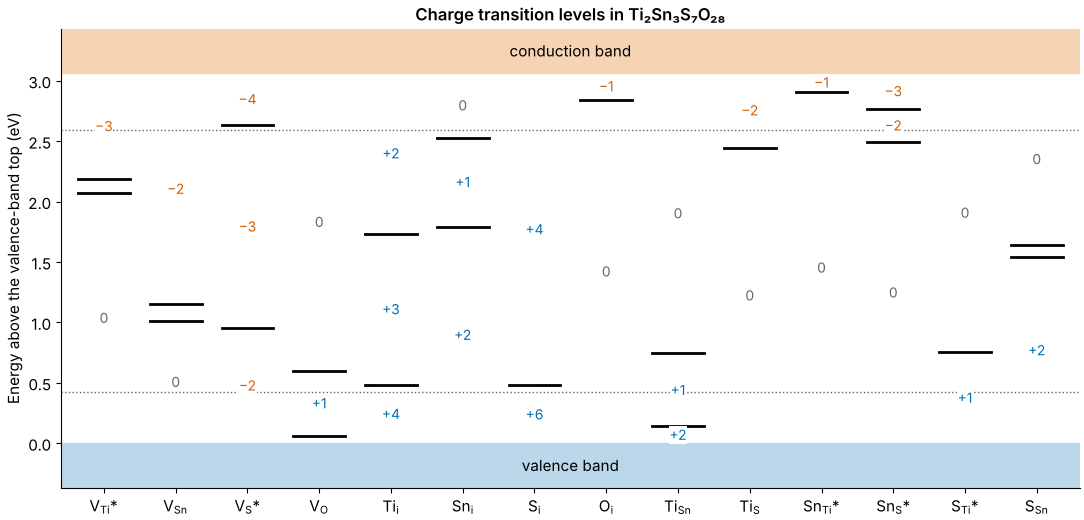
Each defect's transition levels in the gap, as black bars, with the charge that it takes for a Fermi level between them. Only some charges were tried, so a level can be missing, most of all for a dear defect. A defect without a bar keeps one of those charges across the gap, and a range too narrow for a label has none. A star marks one for which some charge gave no energy, so that its levels may be incomplete or misplaced. No error bars are drawn, though for 3 of these levels they exceed 1 eV. The band edges are HSE06's, and the dotted lines are those of r²SCAN+rVV10.

### Disorder that keeps the composition

A set of defects that changes neither the composition nor the charge has an energy that depends on no chemical potential or band edge. Its members are far apart, and take the cheapest of their calculated charges that cancel, one for each kind. Where a charge gave no energy, that can force unlikely ones, and the sum is only an upper bound. In its error bar their changes with k add with their signs.

| Set | Defects | Their E_f against the pure elements (eV) | Sum (eV) | For each defect (eV) |
|---|---|---|---|---|
| Ti–Sn exchange | Ti-on-Sn antisite at 0, Sn-on-Ti antisite at 0 | (−4.64) + (5.00) | 0.36 ± 0.02 | 0.18 |
| O Frenkel pair | O vacancy at 0, O interstitial at 0 | (2.04) + (−1.41) | 0.63 ± 0.02 | 0.32 |
| Sn Frenkel pair | Sn vacancy at −2, Sn interstitial at +2 | (7.29) + (−3.22) | 4.07 ± 0.28 | 2.04 |
| Sn–S exchange | Sn-on-S antisite at 0, S-on-Sn antisite at 0 | (0.63) + (3.45) | 4.08 ± 0.04 | 2.04 |
| Ti–S exchange | Ti-on-S antisite at 0, S-on-Ti antisite at 0 | (−4.58) + (8.94) | 4.36 ± 0.03 | 2.18 |
| Schottky set | 28 × O vacancy at +1, 7 × S vacancy at −3, 3 × Sn vacancy at −1, 2 × Ti vacancy at −2 | 28 × (1.44) + 7 × (10.09) + 3 × (6.15) + 2 × (15.26), with 40 atoms returned to the crystal at −1.768 each | 89.14 ± 11.59 | 2.23 |
| Ti Frenkel pair | Ti vacancy at −2, Ti interstitial at +2 | (15.26) + (−6.08) | 9.19 ± 0.40 | 4.59 |
| S Frenkel pair | S vacancy at −4, S interstitial at +4 | (12.73) + (−0.47) | 12.25 ± 2.28 | 6.13 |

### A larger supercell

The error bars leave out the supercell's size, so the leading defects were relaxed again in 160 atoms, a cell with edges of 13.09, 13.55 and 14.23 Å. Only the directions in which it grew are tested. Each started from the smaller cell's displacements, with the k-point (0.230, −0.230, 0.208).

The perfect supercell's runs took 39 min of wall time on 16 CPU cores. VASP's last iterations for it, and its energy in eV, were these.

```
       N       E                     dE             d eps       ncg     rms          rms(c)
DAV:   1    -0.153293319128E+04   -0.15329E+04   -0.25889E-03   976   0.135E-01    0.883E-02
DAV:   2    -0.153293303383E+04    0.15744E-03   -0.13244E-03   896   0.842E-02    0.466E-02
DAV:   3    -0.153293301924E+04    0.14589E-04   -0.35380E-04   584   0.428E-02    0.212E-02
DAV:   4    -0.153293301932E+04   -0.79701E-07   -0.16778E-04   568   0.287E-02
   1 F= -.15329330E+04 E0= -.15329330E+04  d E =-.267512E-37

  free  energy   TOTEN  =     -1532.93301932 eV
  energy  without entropy=    -1532.93301932  energy(sigma->0) =    -1532.93301932
```

It printed this electrostatic potential at each atom, as an electron's energy in eV. Its atoms are O 1 to 112, S 113 to 140, Ti 141 to 148 and Sn 149 to 160.

```
       1 -76.7255       2 -76.8154       3 -76.5824       4 -77.4278       5 -76.3919
       6 -77.0211       7 -77.3834       8 -76.9179       9 -76.8163      10 -76.9064
      11 -77.4924      12 -76.3505      13 -76.8621      14 -77.5447      15 -77.0760
      16 -76.9229      17 -77.4413      18 -77.5178      19 -77.6345      20 -76.6538
      21 -77.3437      22 -77.5849      23 -76.8089      24 -76.9997      25 -76.0891
      26 -76.5533      27 -77.1437      28 -77.2042      29 -76.7207      30 -76.8167
      31 -76.5897      32 -77.4188      33 -76.3905      34 -77.0147      35 -77.3866
      36 -76.9209      37 -76.8196      38 -76.9072      39 -77.4912      40 -76.3494
      41 -76.8605      42 -77.5380      43 -77.0786      44 -76.9228      45 -77.4380
      46 -77.5139      47 -77.6287      48 -76.6577      49 -77.3490      50 -77.5735
      51 -76.8084      52 -77.0021      53 -76.0885      54 -76.5487      55 -77.1471
      56 -77.2011      57 -76.7249      58 -76.8165      59 -76.5840      60 -77.4272
      61 -76.3908      62 -77.0213      63 -77.3854      64 -76.9176      65 -76.8168
      66 -76.9055      67 -77.4916      68 -76.3523      69 -76.8610      70 -77.5435
      71 -77.0756      72 -76.9215      73 -77.4415      74 -77.5180      75 -77.6341
      76 -76.6535      77 -77.3438      78 -77.5835      79 -76.8079      80 -76.9985
      81 -76.0890      82 -76.5533      83 -77.1437      84 -77.2042      85 -76.7206
      86 -76.8158      87 -76.5888      88 -77.4182      89 -76.3901      90 -77.0157
      91 -77.3871      92 -76.9207      93 -76.8192      94 -76.9070      95 -77.4908
      96 -76.3498      97 -76.8606      98 -77.5371      99 -77.0777     100 -76.9222
     101 -77.4397     102 -77.5143     103 -77.6294     104 -76.6581     105 -77.3500
     106 -77.5718     107 -76.8075     108 -77.0014     109 -76.0893     110 -76.5456
     111 -77.1472     112 -77.2012     113 -96.9757     114 -96.8971     115 -96.5977
     116 -96.6422     117 -96.7395     118 -97.1606     119 -94.9415     120 -96.9740
     121 -96.8943     122 -96.5978     123 -96.6450     124 -96.7386     125 -97.1582
     126 -94.9387     127 -96.9759     128 -96.8969     129 -96.5978     130 -96.6417
     131 -96.7410     132 -97.1601     133 -94.9413     134 -96.9737     135 -96.8939
     136 -96.5970     137 -96.6448     138 -96.7390     139 -97.1581     140 -94.9386
     141 -60.4068     142 -60.9450     143 -60.4099     144 -60.9448     145 -60.4053
     146 -60.9461     147 -60.4095     148 -60.9431     149-110.6696     150-108.9671
     151-109.4411     152-110.6679     153-108.9669     154-109.4419     155-110.6698
     156-108.9675     157-109.4414     158-110.6685     159-108.9667     160-109.4427
```

#### The Ti-on-Sn antisite at 0

VASP's energies, step by step, were these.

```
   1 F= -.15256710E+04 E0= -.15256710E+04  d E =-.110869E-51  mag=     0.0000
   1 F= -.15223229E+04 E0= -.15223229E+04  d E =-.152232E+04  mag=     0.0000
   2 F= -.15256539E+04 E0= -.15256539E+04  d E =-.152565E+04  mag=    -0.0000
   3 F= -.15256225E+04 E0= -.15256225E+04  d E =-.152562E+04  mag=    -0.0000
   4 F= -.15258261E+04 E0= -.15258261E+04  d E =-.152583E+04  mag=     0.0000
   5 F= -.15256015E+04 E0= -.15256015E+04  d E =-.152560E+04  mag=    -0.0000
   6 F= -.15258925E+04 E0= -.15258925E+04  d E =-.152589E+04  mag=    -0.0000
   7 F= -.15258330E+04 E0= -.15258330E+04  d E =-.152583E+04  mag=    -0.0000
   8 F= -.15259209E+04 E0= -.15259209E+04  d E =-.152592E+04  mag=    -0.0000
   9 F= -.15258735E+04 E0= -.15258735E+04  d E =-.152587E+04  mag=     0.0000
  10 F= -.15259278E+04 E0= -.15259278E+04  d E =-.152593E+04  mag=    -0.0000
  11 F= -.15259154E+04 E0= -.15259154E+04  d E =-.152592E+04  mag=    -0.0000
  12 F= -.15259168E+04 E0= -.15259168E+04  d E =-.152592E+04  mag=     0.0000
  13 F= -.15258922E+04 E0= -.15258922E+04  d E =-.152589E+04  mag=     0.0000
  14 F= -.15259208E+04 E0= -.15259208E+04  d E =-.152592E+04  mag=    -0.0000
  15 F= -.15259083E+04 E0= -.15259083E+04  d E =-.152591E+04  mag=    -0.0000
  16 F= -.15259093E+04 E0= -.15259093E+04  d E =-.152591E+04  mag=    -0.0000
  17 F= -.15258917E+04 E0= -.15258917E+04  d E =-.152589E+04  mag=     0.0000
   1 F= -.15258915E+04 E0= -.15258915E+04  d E =-.143118E-13  mag=     0.0000
   1 F= -.15259281E+04 E0= -.15259281E+04  d E =-.113254E-12  mag=     0.0000

  free  energy   TOTEN  =     -1525.92808932 eV
  energy  without entropy=    -1525.92808932  energy(sigma->0) =    -1525.92808932
```

The difference from the perfect cell is −1525.9281 − (−1532.9330) = 7.005 eV. So the formation energy changes by (7.005) − (7.002) = 0.00 eV. The relaxation took 64 min of wall time on 16 CPU cores.

#### The O vacancy at 0

VASP's energies, step by step, were these.

```
   1 F= -.15249632E+04 E0= -.15249632E+04  d E =-.160098E-34  mag=    -0.0000
   1 F= -.15225506E+04 E0= -.15225506E+04  d E =-.152255E+04  mag=     0.0000
   2 F= -.15249364E+04 E0= -.15249364E+04  d E =-.152494E+04  mag=     0.0000
   3 F= -.15251081E+04 E0= -.15251081E+04  d E =-.152511E+04  mag=     0.0000
   4 F= -.15251838E+04 E0= -.15251838E+04  d E =-.152518E+04  mag=    -0.0000
   5 F= -.15249319E+04 E0= -.15249319E+04  d E =-.152493E+04  mag=    -0.0000
   6 F= -.15252053E+04 E0= -.15252053E+04  d E =-.152521E+04  mag=     0.0000
   7 F= -.15251564E+04 E0= -.15251564E+04  d E =-.152516E+04  mag=     0.0000
   8 F= -.15251938E+04 E0= -.15251938E+04  d E =-.152519E+04  mag=     0.0000
   9 F= -.15251915E+04 E0= -.15251915E+04  d E =-.152519E+04  mag=     0.0000
  10 F= -.15251770E+04 E0= -.15251770E+04  d E =-.152518E+04  mag=     0.0000
  11 F= -.15251726E+04 E0= -.15251726E+04  d E =-.152517E+04  mag=    -0.0000
  12 F= -.15251444E+04 E0= -.15251444E+04  d E =-.152514E+04  mag=     0.0000
  13 F= -.15252064E+04 E0= -.15252064E+04  d E =-.152521E+04  mag=    -0.0000
   1 F= -.15252062E+04 E0= -.15252062E+04  d E =-.507695E-13  mag=     0.0000

  free  energy   TOTEN  =     -1525.20622598 eV
  energy  without entropy=    -1525.20622598  energy(sigma->0) =    -1525.20622598
```

The difference from the perfect cell is −1525.2062 − (−1532.9330) = 7.727 eV. So the formation energy changes by (7.727) − (7.714) = +0.01 eV. The relaxation took 120 min of wall time on 16 CPU cores.

The tables and diagrams keep the smaller cell's energies, so that all the defects are treated alike.

### Equilibrium

A charge state's concentration is its sites per cm³ times exp(−E_f/kT), held below the number of sites, which a defect's charges share, and the Fermi level is where all charges cancel. Different defects don't compete for a site. Only the chosen site and its equivalents are counted. The entropy of vibrations and of spins is left out, as are clusters of defects. Free carriers follow Boltzmann's statistics in one parabolic valley, whose mass comes from the curvatures along x, y and z at the band's very edge. Those are taken from the calculation that relaxed the crystal. In a band this undercounts the states, and so the carriers, if there are several valleys, other bands near the edge, or a heavy direction between the axes. For holes the inverse masses along x, y and z are 0.220, 0.100 and 0.026, so the mass is (1² × 4.55 × 10.00 × 38.46)^(1/3) = 12.05, where the first factor is the edge's degeneracy. For electrons the inverse masses along x, y and z are 0.525, 0.005 and 0.000, of which any under 0.02 in size counts as that, so the mass is (1² × 1.90 × 50.00 × 50.00)^(1/3) = 16.82, where the first factor is the edge's degeneracy. A band then offers 2(2πmkT/h²)^(3/2) states, but a level of single ions no more than one for each ion on its site and the equivalent ones. At 600 K that is 3.0×10²¹ cm⁻³ for holes and 1.8×10²¹ cm⁻³ for electrons. Self-trapped carriers count towards the neutrality too, with one site on each ion of the kind that holds them, within that same limit. The temperatures are chosen to show the trend, and aren't a recipe for growth. The crystal may not survive the higher ones.

#### fixed by the rival phases

|  | 450 K | 600 K | 750 K | 900 K | E_f at 600 K (eV) |
|---|---|---|---|---|---|
| Fermi level (eV) | 1.78 | 1.78 | 1.79 | 1.79 |  |
| Ti-on-Sn antisite at 0 (cm⁻³) | 8.2×10²⁰ | 8.4×10²⁰ | 8.6×10²⁰ | 8.6×10²⁰ | 0.01 |
| O vacancy at 0 (cm⁻³) | 4.1×10¹⁸ | 1.9×10¹⁹ | 4.6×10¹⁹ | 8.3×10¹⁹ | 0.24 |
| Sn-on-Ti antisite at 0 (cm⁻³) | 2.1×10¹⁷ | 2.1×10¹⁸ | 8.0×10¹⁸ | 2.0×10¹⁹ | 0.35 |
| O interstitial at 0 (cm⁻³) | 6.9×10¹⁶ | 8.8×10¹⁷ | 4.0×10¹⁸ | 1.1×10¹⁹ | 0.39 |
| Ti-on-Sn antisite at +1 (cm⁻³) | 1.9×10⁹ | 1.5×10¹² | 8.4×10¹³ | 1.2×10¹⁵ | 1.05 |
| S-on-Sn antisite at 0 (cm⁻³) | 2.2×10⁸ | 3.7×10¹¹ | 3.2×10¹³ | 6.3×10¹⁴ | 1.15 |
| S-on-Sn antisite at +1 (cm⁻³) | 5.6×10⁶ | 2.4×10¹⁰ | 3.4×10¹² | 9.2×10¹³ | 1.30 |
| O vacancy at +1 (cm⁻³) | 2.4×10⁵ | 2.2×10⁹ | 5.0×10¹¹ | 1.8×10¹³ | 1.42 |
| O interstitial at −1 (cm⁻³) | 8.8×10⁴ | 1.1×10⁹ | 3.1×10¹¹ | 1.4×10¹³ | 1.46 |
| Sn vacancy at −2 (cm⁻³) | 5.6×10⁴ | 7.6×10⁸ | 2.5×10¹¹ | 1.2×10¹³ | 1.47 |
| Sn-on-Ti antisite at −1 (cm⁻³) | 5.3×10⁴ | 7.2×10⁸ | 2.3×10¹¹ | 1.1×10¹³ | 1.48 |
| S-on-Sn antisite at +2 (cm⁻³) | 1.1×10⁴ | 2.2×10⁸ | 7.6×10¹⁰ | 3.7×10¹² | 1.54 |
| S-on-Ti antisite at 0 (cm⁻³) | under 1 | 3.1×10⁴ | 7.1×10⁷ | 1.2×10¹⁰ | 2.00 |
| Sn vacancy at −1 (cm⁻³) | under 1 | 3.6×10³ | 1.3×10⁷ | 3.1×10⁹ | 2.11 |
| Free holes (cm⁻³) | 2.1×10¹ | 3.2×10⁶ | 4.2×10⁹ | 5.2×10¹¹ |  |
| Free electrons (cm⁻³) | 8.1×10⁶ | 3.2×10¹⁰ | 4.7×10¹² | 1.3×10¹⁴ |  |
| Fermi level after cooling to 300 K (eV) | 1.83 | 1.78 | 1.75 | 1.73 |  |
| Free holes after cooling (cm⁻³) | under 1 | under 1 | under 1 | under 1 |  |
| Free electrons after cooling (cm⁻³) | 3.7×10⁰ | under 1 | under 1 | under 1 |  |
| Self-trapped holes (cm⁻³) | 2.2×10⁸ | 4.9×10¹¹ | 4.8×10¹³ | 1.0×10¹⁵ |  |
| Self-trapped holes after cooling (cm⁻³) | 6.2×10⁰ | 4.2×10¹ | 1.5×10² | 3.8×10² |  |
| Self-trapped electrons (cm⁻³) | 2.1×10⁹ | 2.0×10¹² | 1.3×10¹⁴ | 2.1×10¹⁵ |  |
| Self-trapped electrons after cooling (cm⁻³) | 1.6×10⁴ | 2.4×10³ | 6.5×10² | 2.7×10² |  |

The neutrality was solved again 300 times, with each formation and trapping energy drawn independently from its error bar. The middle 68% of those put the Fermi level at 600 K at 1.74 to 1.92 eV and the Ti-on-Sn antisite at 0 at 7.6×10²⁰ to 9.3×10²⁰ cm⁻³, and after cooling gave under 1 free holes and under 1 to 1.3×10⁴ free electrons per cm³, with under 1 to 7.0×10⁴ self-trapped holes, with under 1 to 3.7×10⁸ self-trapped electrons.

When fixed by the rival phases, the Ti-on-Sn antisite at 0 fills 46% of the sites equivalent to its own at 600 K, which is beyond the dilute limit, so the figures only show that such disorder is easy.

In cooling, each kind of defect keeps the number that it had when hot, and only its charge changes.

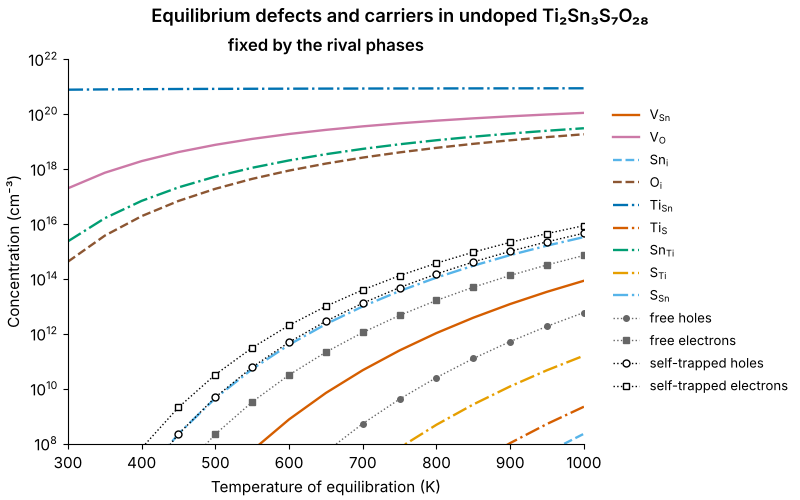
The concentrations of defects, summed over their charge states, and of carriers, if the crystal reaches equilibrium at each temperature. The formation energies and chemical potentials are those at 0 K. Two defects that compensate each other have nearly the same curve, so one can hide the other. What stays below the axis is left out.

#### With the masses of the whole bands

The calculation of the carriers' transport fitted the whole of its own r²SCAN bands, and gave density-of-states masses at 300 K of 7.93 for holes and 8.16 for electrons. Such masses change with the temperature, but held at those values they make 2(2πmkT/h²)^(3/2) at 600 K 1.6×10²¹ and 1.7×10²¹ cm⁻³. Solving the neutrality again with them shows how much the masses matter.

| Condition | Fermi level at 600 K (eV) | Free holes (cm⁻³) | Free electrons (cm⁻³) | Holes after cooling (cm⁻³) | Electrons after cooling (cm⁻³) |
|---|---|---|---|---|---|
| fixed by the rival phases | 1.78 | 1.7×10⁶ | 2.9×10¹⁰ | under 1 | under 1 |

Everything else here keeps the masses at the edges.

### Limits on doping

Doping moves the Fermi level towards a band, which makes the defects of opposite sign cheaper, and it stops where one of them costs nothing. Each limit is taken at the point of the chemical potentials' region that favours it most, which a linear programme finds, and which can lie between corners. For p-type doping that is Δμ = −6.90 eV for Ti, −2.26 eV for Sn, 0.04 eV for S and −1.80 eV for O. For n-type doping that is Δμ = −6.90 eV for Ti, −2.26 eV for Sn, 0.04 eV for S and −1.80 eV for O. Even under the best conditions for p-type doping, the S-on-Sn antisite at +2 costs nothing once the Fermi level falls to 1.01 eV, which is 1.01 eV short of the valence band. Even under the best conditions for n-type doping, the Sn vacancy at −2 costs nothing once the Fermi level rises to 2.52 eV, which is 0.54 eV short of the conduction band. This says nothing of whether a suitable dopant exists.

### Limits

The supercell has 80 atoms. In 160 atoms the energy changed by 0.00 eV for the Ti-on-Sn antisite at 0 and +0.01 eV for the O vacancy at 0. Each kind was calculated on one site, from one start for each charge, except for the few that were started again, where the lowest corrected formation energy counts. Clusters and impurities are left out, so the commonest defect is only that among defects of single atoms. The crystal has covalent S–O bonds, so a defect of a whole bonded group, which wasn't tried, could be cheaper. The diagrams, the sets and the equilibrium lack the Ti vacancy at −4, Sn-on-Ti antisite at −2, Sn-on-S antisite at −4, S vacancy at −6 and S-on-Ti antisite at +2, for which no run reached a usable energy. Of the 45 states that count, 3 hadn't finished relaxing. In 42 of the others the energy had nearly stopped falling, but a force of over 0.1 eV/Å was left. The error bars cover the k-points, the charge correction and the unfinished relaxation, and leave out the cell's size, the functional and any lower minimum that no start found. The two functionals put the valence and conduction edges 0.42 and 0.47 eV apart. A level's distance from an edge depends on the functional by at least that much, and by more for any that gives a wider gap than HSE06. A level outside the semilocal gap is in the gap only by that shift, and may really be shallow. Charges beyond those listed weren't tried. Semilocal DFT tends to bind holes too weakly. Only one of the polymorph's orderings was used, and it stands for orderings with 59% of the weight at 300 K.

### A later check

A carrier on only one or two ions was counted as bound, but in this small supercell a narrow band's own orbital looks the same; so these cells don't establish the levels of the Sn-on-Ti antisite that involve such a carrier, or the electron's self-trapping energy, and the Fermi level and carriers that follow, though another start may well trap it.

